# Simulated properties of Cs3K4Hg9Au2Cl27, polymorph F1 (part 2 of 5)

The nominal charges in Cs3K4Hg9Au2Cl27 are Cs +1, K +1, Hg +2, Au +1 and Cl -1. A structure search gave the polymorphs and their orderings their names. Our DFT code, like VASP, is a plane-wave DFT code. These logs supplement a report on the compound, whose other calculations supply the inputs that aren't derived here.

F1-1, one ordering of polymorph F1, as relaxed in r²SCAN+rVV10 with no U, in fractional coordinates:
P1; a 9.210, b 9.327, c 15.559, α 101.5, β 97.2, γ 92.1
Cs 0.130 0.401 0.781
Cs 0.596 0.719 0.344
Cs 0.442 0.281 0.484
K 0.711 0.122 0.194
K 0.784 0.490 0.050
K 0.017 0.995 0.929
K 0.269 0.828 0.635
Hg 0.645 0.421 0.783
Hg 0.228 0.994 0.203
Hg 0.409 0.745 0.025
Hg 0.312 0.389 0.099
Hg 0.877 0.062 0.563
Hg 0.095 0.718 0.337
Hg 0.952 0.433 0.477
Hg 0.487 0.120 0.912
Hg 0.775 0.700 0.644
Au 0.653 0.929 0.781
Au 0.073 0.206 0.335
Cl 0.921 0.739 0.496
Cl 0.357 0.065 0.058
Cl 0.220 0.388 0.306
Cl 0.734 0.364 0.378
Cl 0.990 0.963 0.125
Cl 0.814 0.116 0.769
Cl 0.459 0.046 0.292
Cl 0.833 0.569 0.874
Cl 0.289 0.848 0.434
Cl 0.448 0.275 0.701
Cl 0.896 0.587 0.246
Cl 0.809 0.387 0.623
Cl 0.539 0.646 0.563
Cl 0.628 0.997 0.534
Cl 0.079 0.338 0.015
Cl 0.127 0.120 0.595
Cl 0.550 0.411 0.178
Cl 0.000 0.767 0.736
Cl 0.272 0.690 0.181
Cl 0.496 0.745 0.800
Cl 0.463 0.426 0.942
Cl 0.178 0.710 0.941
Cl 0.261 0.061 0.818
Cl 0.923 0.019 0.359
Cl 0.726 0.144 0.996
Cl 0.181 0.491 0.566
Cl 0.644 0.786 0.103
Cs has 9 or 11 Cl at 3.36–3.99 Å; K has 7 or 8 Cl at 3.03–3.61 Å; Hg has 2 or 4 Cl at 2.30–2.83 Å (uncounted ones from 2.84); Au has 2 Cl at 2.29–2.30 Å.
By those neighbours, the Cs polyhedra share corners, edges and faces with one another and form sheets; the K polyhedra share corners and edges with one another and form sheets; no two Hg share an anion; no two Au share an anion. All the bonds between cations and anions together form a three-dimensional network.

F1-2, an ordering of polymorph F1, as relaxed in r²SCAN+rVV10 with no U, in fractional coordinates:
P1; a 9.213, b 9.313, c 15.596, α 101.4, β 97.3, γ 92.3
Cs 0.286 0.844 0.635
Cs 0.135 0.408 0.777
Cs 0.599 0.722 0.341
K 0.712 0.127 0.197
K 0.785 0.496 0.051
K 0.018 0.996 0.933
K 0.456 0.294 0.485
Hg 0.641 0.407 0.776
Hg 0.233 0.001 0.210
Hg 0.410 0.749 0.025
Hg 0.313 0.392 0.096
Hg 0.855 0.063 0.556
Hg 0.094 0.697 0.329
Hg 0.950 0.429 0.475
Hg 0.491 0.125 0.918
Hg 0.776 0.696 0.643
Au 0.655 0.924 0.787
Au 0.075 0.203 0.340
Cl 0.919 0.739 0.497
Cl 0.362 0.066 0.063
Cl 0.235 0.384 0.319
Cl 0.722 0.360 0.385
Cl 0.996 0.964 0.128
Cl 0.806 0.112 0.765
Cl 0.461 0.063 0.301
Cl 0.834 0.545 0.871
Cl 0.279 0.850 0.418
Cl 0.439 0.277 0.686
Cl 0.894 0.552 0.247
Cl 0.809 0.387 0.624
Cl 0.546 0.632 0.555
Cl 0.604 0.005 0.526
Cl 0.079 0.340 0.015
Cl 0.103 0.129 0.589
Cl 0.550 0.413 0.177
Cl 0.994 0.766 0.742
Cl 0.272 0.692 0.181
Cl 0.507 0.740 0.814
Cl 0.466 0.430 0.941
Cl 0.178 0.710 0.942
Cl 0.262 0.076 0.828
Cl 0.915 0.017 0.356
Cl 0.732 0.147 0.999
Cl 0.187 0.479 0.555
Cl 0.645 0.790 0.106
Cs has 9 or 11 Cl at 3.35–3.98 Å; K has 7 or 8 Cl at 3.02–3.63 Å; Hg has 2 or 4 Cl at 2.30–2.82 Å (uncounted ones from 2.85); Au has 2 Cl at 2.29–2.30 Å.
By those neighbours, the Cs polyhedra share corners, edges and faces with one another and form sheets; the K polyhedra share corners and edges with one another and form sheets; no two Hg share an anion; no two Au share an anion. All the bonds between cations and anions together form a three-dimensional network.

F1-4, an ordering of polymorph F1, as relaxed in r²SCAN+rVV10 with no U, in fractional coordinates:
P1; a 9.207, b 9.306, c 15.663, α 101.4, β 96.8, γ 92.8
Cs 0.730 0.143 0.199
Cs 0.129 0.401 0.780
Cs 0.603 0.728 0.344
K 0.786 0.498 0.049
K 0.014 0.987 0.925
K 0.266 0.823 0.632
K 0.461 0.304 0.493
Hg 0.632 0.429 0.781
Hg 0.232 0.998 0.209
Hg 0.403 0.746 0.025
Hg 0.310 0.390 0.093
Hg 0.865 0.064 0.563
Hg 0.100 0.693 0.335
Hg 0.954 0.432 0.482
Hg 0.487 0.118 0.909
Hg 0.779 0.698 0.644
Au 0.644 0.916 0.777
Au 0.091 0.209 0.347
Cl 0.922 0.738 0.499
Cl 0.364 0.068 0.060
Cl 0.243 0.395 0.323
Cl 0.724 0.373 0.394
Cl 0.003 0.950 0.121
Cl 0.804 0.101 0.760
Cl 0.448 0.064 0.308
Cl 0.828 0.567 0.872
Cl 0.288 0.830 0.433
Cl 0.442 0.283 0.690
Cl 0.897 0.562 0.246
Cl 0.811 0.389 0.627
Cl 0.542 0.648 0.563
Cl 0.614 0.016 0.523
Cl 0.075 0.332 0.015
Cl 0.117 0.112 0.600
Cl 0.544 0.433 0.174
Cl 0.004 0.761 0.736
Cl 0.272 0.694 0.185
Cl 0.484 0.734 0.799
Cl 0.460 0.426 0.938
Cl 0.173 0.704 0.944
Cl 0.262 0.059 0.817
Cl 0.942 0.016 0.366
Cl 0.730 0.152 0.984
Cl 0.190 0.479 0.562
Cl 0.642 0.787 0.098
Cs has 8 or 11 Cl at 3.33–4.06 Å (uncounted ones from 4.01); K has 7 or 8 Cl at 3.03–3.60 Å; Hg has 2 or 3 Cl at 2.31–2.83 Å (uncounted ones from 2.83); Au has 2 Cl at 2.29 Å.
By those neighbours, the Cs polyhedra share edges and faces with one another and form isolated groups and chains; the K polyhedra share edges with one another and form isolated groups; no two Hg share an anion; no two Au share an anion. All the bonds between cations and anions together form a three-dimensional network.

A calculation below may use another cell or other axes, or relax the structure again.

## Permittivity and Born charges: polymorph F1 of Cs3K4Hg9Au2Cl27

Polymorph F1 of Cs3K4Hg9Au2Cl27 has several orderings, and each that is calculated stands for those nearest to it. At 300 K, ordering F1-1 (P1) stands for 51%, ordering F1-2 (P1) stands for 38% and ordering F1-4 (P1) stands for 10% of the polymorph.

### Ordering F1-1 (P1)

#### The electrons' response

A steady field polarises the electrons while the nuclei stay where they are. Density-functional perturbation theory gives that response, local fields included, here in r²SCAN in our DFT code, starting from a mesh of 2×2×2 k-points. The cell is the one that was relaxed for the vibrations, in r²SCAN+rVV10, and the axes are its Cartesian ones. The gap in this run is 2.71 eV.

It printed the following, with the sites numbered from 0 in the order Cl1, Cl2, Cl3, Cl4, Cl5, Cl6, Cl7, Cl8, Cl9, Cl10, Cl11, Cl12, Cl13, Cl14, Cl15, Cl16, Cl17, Cl18, Cl19, Cl20, Cl21, Cl22, Cl23, Cl24, Cl25, Cl26, Cl27, K1, K2, K3, K4, Cs1, Cs2, Cs3, Au1, Au2, Hg1, Hg2, Hg3, Hg4, Hg5, Hg6, Hg7, Hg8, Hg9.

```
  ε∞ (high-frequency dielectric tensor):
        3.422236     0.088131     0.059447
        0.088131     3.206650     0.153800
        0.059447     0.153800     3.205236
  Born effective charges Z* (e; rows j = field, columns β = displacement):
    site 0:
        -1.15658    0.10399    0.54628
         0.08934   -1.90320   -0.03826
         0.55443   -0.04431   -1.51264
    site 1:
        -1.10865   -0.17167    0.63913
        -0.03082   -1.88341    0.22269
         0.64724    0.25121   -1.60251
    site 2:
        -0.77173   -0.21622    0.20912
        -0.27289   -1.30427    0.07278
         0.21902    0.14740   -0.70068
    site 3:
        -1.25852   -0.01972   -0.20945
         0.06739   -0.73777   -0.12134
        -0.20055   -0.16632   -0.95244
    site 4:
        -1.21210    0.11153   -0.19611
         0.04933   -0.61019   -0.09666
        -0.21891   -0.06629   -1.08010
    site 5:
        -0.88872   -0.27085    0.17522
        -0.32780   -1.23276    0.05724
         0.20728    0.07732   -0.78883
    site 6:
        -1.22988    0.00669   -0.19995
        -0.01192   -0.74050   -0.10460
        -0.29229   -0.10225   -1.00257
    site 7:
        -0.88754   -0.20294   -0.21905
        -0.11937   -0.71507   -0.11093
        -0.16437   -0.13145   -0.96168
    site 8:
        -0.98082   -0.18932   -0.27113
        -0.16072   -0.67819   -0.16352
        -0.19794   -0.13726   -1.02020
    site 9:
        -0.96338   -0.23658   -0.23037
        -0.18229   -0.72978   -0.14470
        -0.15252   -0.12772   -0.96449
    site 10:
        -1.03238   -0.20302   -0.35996
        -0.12048   -0.67139   -0.19921
        -0.23042   -0.17955   -0.99351
    site 11:
        -1.20771    0.12201    0.57514
         0.12929   -1.86648    0.00343
         0.55422   -0.03967   -1.55861
    site 12:
        -1.16679   -0.06224   -0.25486
        -0.04945   -0.77750   -0.15077
        -0.29349   -0.17750   -0.97042
    site 13:
        -1.24127   -0.01225   -0.12303
        -0.05242   -0.79704   -0.01364
        -0.17107   -0.03409   -0.68777
    site 14:
        -1.25368   -0.00362   -0.32131
        -0.05891   -0.72766   -0.15267
        -0.31636   -0.09094   -0.85021
    site 15:
        -1.29690   -0.02985   -0.10776
        -0.09550   -0.74921   -0.03571
        -0.17118   -0.05187   -0.66644
    site 16:
        -1.22293    0.07648   -0.23336
         0.08807   -0.80289   -0.07662
        -0.33555   -0.06890   -0.92576
    site 17:
        -1.24560   -0.02474   -0.19587
         0.04634   -0.70448   -0.09315
        -0.21374   -0.13655   -0.94314
    site 18:
        -1.10663    0.21701    0.61548
         0.17287   -2.02693   -0.14759
         0.61162   -0.16692   -1.54845
    site 19:
        -0.78975   -0.19713    0.16112
        -0.21770   -1.31848    0.00579
         0.16827    0.07355   -0.61513
    site 20:
        -1.16270    0.12929    0.48453
         0.07509   -1.89004   -0.13967
         0.53796   -0.13710   -1.48182
    site 21:
        -1.01680    0.09076   -0.30610
         0.04542   -0.77553   -0.13252
        -0.45049   -0.09759   -0.94641
    site 22:
        -1.24938   -0.00012   -0.21106
         0.02813   -0.72600   -0.06611
        -0.23987   -0.09633   -0.98361
    site 23:
        -0.83886   -0.22724    0.19856
        -0.28104   -1.26302    0.10108
         0.24813    0.12863   -0.79713
    site 24:
        -1.19157    0.06030   -0.19179
         0.01642   -0.72322   -0.14200
        -0.26071   -0.14612   -1.16737
    site 25:
        -1.19749   -0.03941   -0.28125
         0.02602   -0.75935   -0.11384
        -0.24327   -0.16357   -0.96294
    site 26:
        -1.13246    0.02323   -0.33273
        -0.01439   -0.77144   -0.16244
        -0.22237   -0.09890   -0.76667
    site 27:
         1.38191   -0.03147    0.14822
        -0.04009    1.12452    0.07606
         0.14779    0.04984    1.30333
    site 28:
         1.36756   -0.06159    0.03535
         0.00152    1.08243    0.12963
         0.07314    0.03273    1.28375
    site 29:
         1.36491   -0.03284    0.14023
        -0.04448    1.12814    0.06274
         0.14692    0.02964    1.30750
    site 30:
         1.42412   -0.01815    0.13993
         0.00325    1.14188    0.09258
         0.09084    0.09551    1.29210
    site 31:
         1.41969   -0.18044    0.19299
        -0.06514    1.27632    0.05546
         0.10801    0.01004    1.45868
    site 32:
         1.44899   -0.19770    0.20004
        -0.07569    1.24236    0.05613
         0.13235   -0.00962    1.43293
    site 33:
         1.49163   -0.02432    0.13410
        -0.00941    1.22028    0.11728
         0.08513    0.10749    1.38126
    site 34:
         0.40181    0.76592    0.00112
         0.86443    0.88420   -0.21973
        -0.01957   -0.29840   -0.05857
    site 35:
         0.39621    0.73950   -0.05005
         0.83216    0.89658   -0.29927
        -0.10878   -0.37226   -0.08643
    site 36:
         1.97701    0.43698   -0.06952
         0.16838    1.85939    0.23242
        -0.17886    0.33412    1.99295
    site 37:
         2.19190   -0.13645   -0.02460
        -0.12408    2.01674    0.11286
        -0.01212    0.14133    2.04319
    site 38:
         2.01073   -0.10310    0.10988
        -0.11066    2.07169    0.20556
         0.22271    0.12943    1.93269
    site 39:
         2.13574   -0.16470    0.04453
        -0.15097    2.26776    0.34590
         0.15458    0.26334    2.04676
    site 40:
         2.25797    0.06274   -0.27922
         0.08483    2.06026    0.22121
        -0.00750    0.32941    1.62966
    site 41:
         2.09100    0.36577   -0.04516
         0.10438    1.77613    0.27578
        -0.18636    0.29838    2.09689
    site 42:
         2.09272   -0.06118    0.05329
        -0.09168    1.92232    0.17043
         0.02263    0.23424    2.09490
    site 43:
         2.22705   -0.13134   -0.08805
        -0.09776    2.02367    0.14432
        -0.06052    0.18958    2.23018
    site 44:
         2.12989   -0.06203   -0.00252
        -0.08703    1.89112    0.16359
         0.01654    0.21829    2.06977
  Z* charge neutrality: 9.585e-2 e pre-enforcement
  solved inside a basis spanned on kpoints, on 4×4×4 k-points, taken by the longest dipole's decay: ε∞ is read to err by 1.3e-2, Z* by 1.3e-1 e
```

From the change between its meshes, our DFT code puts the error of ε∞ at 0.013 and that of the charges at 0.13 e.

The principal values of the electronic permittivity ε∞ are 3.051, 3.283 and 3.501, with a mean of 3.278. Their square roots, 1.747, 1.812 and 1.871, are the refractive indices well below the gap and above the vibrations.

#### Born charges

A Born charge Z*(αβ) is the dipole along α that appears for each Å that the atom moves along β, which is also the force along β in a field along α. The charges have to sum to zero over the cell. Our DFT code's raw ones missed that by 0.096 e, which it took off itself. The printed tensors come to the following in e, for one atom of each site:

| Site | Atoms | Mean | Principal values of the symmetric part |
| --- | --- | --- | --- |
| Cl1 | 1 | -1.524 | -2.00 -1.82 -0.75 |
| Cl2 | 1 | -1.532 | -2.23 -1.70 -0.66 |
| Cl3 | 1 | -0.926 | -1.45 -0.82 -0.51 |
| Cl4 | 1 | -0.983 | -1.36 -0.94 -0.64 |
| Cl5 | 1 | -0.967 | -1.36 -0.96 -0.57 |
| Cl6 | 1 | -0.970 | -1.44 -0.86 -0.60 |
| Cl7 | 1 | -0.991 | -1.39 -0.89 -0.69 |
| Cl8 | 1 | -0.855 | -1.20 -0.75 -0.62 |
| Cl9 | 1 | -0.893 | -1.32 -0.77 -0.59 |
| Cl10 | 1 | -0.886 | -1.27 -0.79 -0.61 |
| Cl11 | 1 | -0.899 | -1.39 -0.72 -0.58 |
| Cl12 | 1 | -1.544 | -2.03 -1.82 -0.78 |
| Cl13 | 1 | -0.972 | -1.39 -0.86 -0.66 |
| Cl14 | 1 | -0.909 | -1.28 -0.80 -0.65 |
| Cl15 | 1 | -0.944 | -1.44 -0.79 -0.60 |
| Cl16 | 1 | -0.904 | -1.33 -0.75 -0.63 |
| Cl17 | 1 | -0.984 | -1.40 -0.88 -0.67 |
| Cl18 | 1 | -0.964 | -1.35 -0.90 -0.64 |
| Cl19 | 1 | -1.561 | -2.25 -1.76 -0.67 |
| Cl20 | 1 | -0.908 | -1.40 -0.81 -0.51 |
| Cl21 | 1 | -1.512 | -2.05 -1.70 -0.79 |
| Cl22 | 1 | -0.913 | -1.36 -0.84 -0.53 |
| Cl23 | 1 | -0.986 | -1.38 -0.89 -0.69 |
| Cl24 | 1 | -0.966 | -1.45 -0.87 -0.58 |
| Cl25 | 1 | -1.027 | -1.41 -1.01 -0.66 |
| Cl26 | 1 | -0.973 | -1.38 -0.88 -0.66 |
| Cl27 | 1 | -0.890 | -1.29 -0.83 -0.55 |
| K1 | 1 | 1.270 | 1.08 1.24 1.50 |
| K2 | 1 | 1.245 | 1.05 1.29 1.39 |
| K3 | 1 | 1.267 | 1.09 1.23 1.48 |
| K4 | 1 | 1.286 | 1.09 1.28 1.50 |
| Cs1 | 1 | 1.385 | 1.16 1.39 1.60 |
| Cs2 | 1 | 1.375 | 1.14 1.36 1.63 |
| Cs3 | 1 | 1.364 | 1.15 1.38 1.57 |
| Au1 | 1 | 0.409 | -0.31 0.01 1.52 |
| Au2 | 1 | 0.402 | -0.30 -0.03 1.53 |
| Hg1 | 1 | 1.943 | 1.45 2.11 2.27 |
| Hg2 | 1 | 2.084 | 1.88 2.09 2.29 |
| Hg3 | 1 | 2.005 | 1.70 2.13 2.18 |
| Hg4 | 1 | 2.150 | 1.75 2.20 2.50 |
| Hg5 | 1 | 1.983 | 1.46 2.19 2.29 |
| Hg6 | 1 | 1.988 | 1.49 2.20 2.27 |
| Hg7 | 1 | 2.037 | 1.77 2.11 2.23 |
| Hg8 | 1 | 2.160 | 1.92 2.16 2.41 |
| Hg9 | 1 | 2.030 | 1.76 2.12 2.21 |

The mean Born charges are -1.05 on Cl (nominally -1), +1.27 on K (nominally +1), +1.37 on Cs (nominally +1), +0.41 on Au (nominally +1) and +2.04 on Hg (nominally +2). A Born charge differs from the ion's own charge because electrons shift along the bonds as their lengths change. The nominal charges are only those assumed for the formula, and needn't be the ions' own.

#### The lattice's part

In a slow field the ions move too, along the modes that were calculated for the vibrations at Γ. A mode with the mass-weighted eigenvector e has the dipole p(α) = Σ Z*(αβ) e(β)/√m, summed over the atoms, and adds 4π(e²/4πε₀) p(α) p(β)/(V ω²) to the permittivity, where e²/4πε₀ = 14.400 eV Å.

For the mode that adds most, at 45 cm⁻¹ (A), |p|² is 0.08554 e²/amu, ω² is 0.00757 eV/Å²/amu and V is 1294.84 Å³. So it adds 4π × 14.400 × 0.08554/(1294.84 × 0.00757) = 1.578 to the trace, or 0.526 to the mean. All the real modes that carry a dipole follow.

| cm⁻¹ | Symmetry | Dipole p (e/√amu) | Δε xx | yy | zz | yz | xz | xy | Mean |
| --- | --- | --- | --- | --- | --- | --- | --- | --- | --- |
| 17.2 | A | -0.0563 0.0047 0.0307 | 0.407 | 0.003 | 0.121 | 0.018 | -0.222 | -0.034 | 0.177 |
| 19.8 | A | 0.0258 0.0108 -0.0179 | 0.065 | 0.011 | 0.031 | -0.019 | -0.045 | 0.027 | 0.036 |
| 20.5 | A | -0.0003 0.0433 -0.0068 | 0.000 | 0.169 | 0.004 | -0.027 | 0.000 | -0.001 | 0.058 |
| 20.8 | A | -0.0415 0.0453 0.0558 | 0.152 | 0.181 | 0.275 | 0.223 | -0.204 | -0.166 | 0.202 |
| 22.4 | A | -0.0505 -0.0841 0.0299 | 0.193 | 0.537 | 0.068 | -0.191 | -0.115 | 0.322 | 0.266 |
| 24.8 | A | -0.0185 -0.0383 0.0272 | 0.021 | 0.090 | 0.045 | -0.064 | -0.031 | 0.044 | 0.052 |
| 25.9 | A | 0.0241 0.0904 0.0029 | 0.033 | 0.465 | 0.000 | 0.015 | 0.004 | 0.124 | 0.166 |
| 27.0 | A | 0.0526 0.0856 -0.0656 | 0.144 | 0.383 | 0.225 | -0.293 | -0.180 | 0.235 | 0.251 |
| 27.5 | A | -0.0252 -0.0032 -0.0005 | 0.032 | 0.001 | 0.000 | 0.000 | 0.001 | 0.004 | 0.011 |
| 28.0 | A | 0.0100 0.0135 -0.0150 | 0.005 | 0.009 | 0.011 | -0.010 | -0.007 | 0.007 | 0.008 |
| 29.2 | A | -0.0106 0.0341 -0.0407 | 0.005 | 0.052 | 0.074 | -0.062 | 0.019 | -0.016 | 0.044 |
| 31.5 | A | -0.0084 -0.0565 0.0220 | 0.003 | 0.122 | 0.019 | -0.048 | -0.007 | 0.018 | 0.048 |
| 32.8 | A | -0.0356 0.0587 0.0341 | 0.045 | 0.122 | 0.041 | 0.071 | -0.043 | -0.074 | 0.069 |
| 33.4 | A | 0.0611 0.0405 -0.0840 | 0.127 | 0.056 | 0.240 | -0.116 | -0.174 | 0.084 | 0.141 |
| 34.4 | A | -0.0373 0.0788 0.0845 | 0.045 | 0.200 | 0.230 | 0.214 | -0.101 | -0.095 | 0.158 |
| 35.4 | A | 0.0339 -0.0915 -0.0185 | 0.035 | 0.254 | 0.010 | 0.051 | -0.019 | -0.094 | 0.100 |
| 36.7 | A | -0.0299 0.0160 0.0551 | 0.025 | 0.007 | 0.085 | 0.025 | -0.046 | -0.013 | 0.039 |
| 37.3 | A | -0.0123 -0.0932 0.0363 | 0.004 | 0.237 | 0.036 | -0.092 | -0.012 | 0.031 | 0.092 |
| 38.3 | A | 0.0647 0.0012 -0.0545 | 0.109 | 0.000 | 0.077 | -0.002 | -0.091 | 0.002 | 0.062 |
| 39.0 | A | 0.0369 -0.0284 -0.0640 | 0.034 | 0.020 | 0.102 | 0.045 | -0.059 | -0.026 | 0.052 |
| 40.3 | A | 0.0301 -0.0454 -0.0818 | 0.021 | 0.048 | 0.157 | 0.087 | -0.058 | -0.032 | 0.075 |
| 40.5 | A | 0.0639 -0.0354 -0.1014 | 0.095 | 0.029 | 0.238 | 0.083 | -0.150 | -0.052 | 0.121 |
| 41.0 | A | 0.0036 -0.0300 0.0056 | 0.000 | 0.020 | 0.001 | -0.004 | 0.000 | -0.002 | 0.007 |
| 42.3 | A | 0.0281 -0.1205 0.0105 | 0.017 | 0.308 | 0.002 | -0.027 | 0.006 | -0.072 | 0.109 |
| 43.0 | A | 0.0577 -0.0966 -0.0364 | 0.068 | 0.192 | 0.027 | 0.072 | -0.043 | -0.115 | 0.096 |
| 44.1 | A | 0.0156 0.1001 0.0045 | 0.005 | 0.196 | 0.000 | 0.009 | 0.001 | 0.030 | 0.067 |
| 44.6 | A | 0.0461 -0.1021 -0.0659 | 0.041 | 0.199 | 0.083 | 0.129 | -0.058 | -0.090 | 0.108 |
| 45.4 | A | -0.1421 0.1593 0.1999 | 0.372 | 0.468 | 0.738 | 0.588 | -0.524 | -0.418 | 0.526 |
| 46.8 | A | 0.0599 0.0280 -0.1003 | 0.062 | 0.014 | 0.175 | -0.049 | -0.104 | 0.029 | 0.084 |
| 47.9 | A | 0.0339 -0.0532 -0.0159 | 0.019 | 0.047 | 0.004 | 0.014 | -0.009 | -0.030 | 0.023 |
| 48.8 | A | -0.0235 0.0296 0.0420 | 0.009 | 0.014 | 0.028 | 0.020 | -0.016 | -0.011 | 0.017 |
| 49.5 | A | 0.0752 -0.0160 -0.0036 | 0.087 | 0.004 | 0.000 | 0.001 | -0.004 | -0.019 | 0.031 |
| 51.5 | A | -0.0932 0.1288 0.0467 | 0.125 | 0.238 | 0.031 | 0.086 | -0.062 | -0.172 | 0.131 |
| 52.1 | A | 0.0244 0.0536 -0.0746 | 0.008 | 0.040 | 0.078 | -0.056 | -0.026 | 0.018 | 0.042 |
| 52.7 | A | 0.0242 0.0096 -0.0233 | 0.008 | 0.001 | 0.007 | -0.003 | -0.008 | 0.003 | 0.006 |
| 54.0 | A | -0.0853 0.0684 0.0234 | 0.095 | 0.061 | 0.007 | 0.021 | -0.026 | -0.076 | 0.054 |
| 54.6 | A | -0.0262 0.0218 0.0198 | 0.009 | 0.006 | 0.005 | 0.005 | -0.007 | -0.007 | 0.007 |
| 56.4 | A | -0.0336 -0.0984 0.1186 | 0.013 | 0.115 | 0.168 | -0.139 | -0.047 | 0.039 | 0.099 |
| 57.2 | A | 0.0636 0.0600 -0.0051 | 0.047 | 0.042 | 0.000 | -0.004 | -0.004 | 0.044 | 0.030 |
| 58.8 | A | 0.0147 0.1018 -0.0359 | 0.002 | 0.114 | 0.014 | -0.040 | -0.006 | 0.016 | 0.043 |
| 59.2 | A | 0.0072 0.0033 0.0061 | 0.001 | 0.000 | 0.000 | 0.000 | 0.000 | 0.000 | 0.000 |
| 60.8 | A | -0.0481 -0.0082 0.0894 | 0.024 | 0.001 | 0.082 | -0.008 | -0.044 | 0.004 | 0.035 |
| 63.9 | A | 0.0061 0.0922 -0.1824 | 0.000 | 0.079 | 0.309 | -0.156 | -0.010 | 0.005 | 0.130 |
| 64.8 | A | 0.0193 -0.0374 0.0512 | 0.003 | 0.013 | 0.024 | -0.017 | 0.009 | -0.007 | 0.013 |
| 65.7 | A | 0.0297 0.0812 -0.1565 | 0.008 | 0.058 | 0.215 | -0.112 | -0.041 | 0.021 | 0.094 |
| 66.9 | A | -0.0018 0.0655 0.0354 | 0.000 | 0.036 | 0.011 | 0.020 | -0.001 | -0.001 | 0.016 |
| 68.7 | A | -0.0720 0.0431 -0.0776 | 0.042 | 0.015 | 0.049 | -0.027 | 0.045 | -0.025 | 0.035 |
| 70.0 | A | -0.0177 -0.1171 -0.0063 | 0.002 | 0.106 | 0.000 | 0.006 | 0.001 | 0.016 | 0.036 |
| 71.4 | A | -0.0092 0.0088 -0.0446 | 0.001 | 0.001 | 0.015 | -0.003 | 0.003 | -0.001 | 0.005 |
| 75.1 | A | -0.1344 -0.0893 0.1201 | 0.122 | 0.054 | 0.097 | -0.072 | -0.109 | 0.081 | 0.091 |
| 76.0 | A | 0.0083 -0.0637 0.0303 | 0.000 | 0.027 | 0.006 | -0.013 | 0.002 | -0.003 | 0.011 |
| 77.2 | A | 0.2783 0.0978 0.0221 | 0.494 | 0.061 | 0.003 | 0.014 | 0.039 | 0.174 | 0.186 |
| 81.3 | A | -0.0035 0.1135 0.0348 | 0.000 | 0.074 | 0.007 | 0.023 | -0.001 | -0.002 | 0.027 |
| 83.5 | A | 0.0046 0.1417 0.1146 | 0.000 | 0.110 | 0.072 | 0.089 | 0.003 | 0.004 | 0.060 |
| 85.4 | A | 0.0664 -0.0268 0.2098 | 0.023 | 0.004 | 0.229 | -0.029 | 0.073 | -0.009 | 0.085 |
| 86.5 | A | -0.0905 -0.0306 0.0875 | 0.042 | 0.005 | 0.039 | -0.014 | -0.040 | 0.014 | 0.028 |
| 87.8 | A | 0.0276 -0.0016 -0.0023 | 0.004 | 0.000 | 0.000 | 0.000 | 0.000 | 0.000 | 0.001 |
| 87.9 | A | -0.1825 0.0216 -0.0527 | 0.164 | 0.002 | 0.014 | -0.006 | 0.047 | -0.019 | 0.060 |
| 89.4 | A | -0.1311 0.0400 -0.0551 | 0.082 | 0.008 | 0.014 | -0.010 | 0.034 | -0.025 | 0.035 |
| 91.4 | A | 0.0940 0.1592 -0.0210 | 0.040 | 0.115 | 0.002 | -0.015 | -0.009 | 0.068 | 0.053 |
| 92.8 | A | 0.0342 0.0463 -0.0049 | 0.005 | 0.009 | 0.000 | -0.001 | -0.001 | 0.007 | 0.005 |
| 93.7 | A | 0.0664 0.2374 0.0807 | 0.019 | 0.244 | 0.028 | 0.083 | 0.023 | 0.068 | 0.097 |
| 95.8 | A | 0.1526 0.0011 0.1095 | 0.096 | 0.000 | 0.050 | 0.000 | 0.069 | 0.001 | 0.049 |
| 96.0 | A | -0.0026 -0.1647 -0.0776 | 0.000 | 0.112 | 0.025 | 0.053 | 0.001 | 0.002 | 0.046 |
| 98.4 | A | -0.0520 -0.0146 0.1266 | 0.011 | 0.001 | 0.063 | -0.007 | -0.026 | 0.003 | 0.025 |
| 99.4 | A | 0.0641 -0.1051 0.0725 | 0.016 | 0.042 | 0.020 | -0.029 | 0.018 | -0.026 | 0.026 |
| 102.8 | A | -0.1765 0.1117 0.1956 | 0.112 | 0.045 | 0.137 | 0.079 | -0.124 | -0.071 | 0.098 |
| 103.1 | A | 0.2353 -0.0692 -0.2993 | 0.198 | 0.017 | 0.320 | 0.074 | -0.252 | -0.058 | 0.178 |
| 104.3 | A | -0.0491 -0.0099 -0.1070 | 0.008 | 0.000 | 0.040 | 0.004 | 0.018 | 0.002 | 0.016 |
| 104.9 | A | -0.1316 -0.0073 0.0193 | 0.060 | 0.000 | 0.001 | 0.000 | -0.009 | 0.003 | 0.020 |
| 108.8 | A | 0.0976 -0.3350 -0.1587 | 0.031 | 0.360 | 0.081 | 0.170 | -0.050 | -0.105 | 0.157 |
| 109.4 | A | -0.1548 -0.0389 -0.0529 | 0.076 | 0.005 | 0.009 | 0.007 | 0.026 | 0.019 | 0.030 |
| 111.0 | A | -0.0214 -0.0938 -0.0225 | 0.001 | 0.027 | 0.002 | 0.007 | 0.001 | 0.006 | 0.010 |
| 111.8 | A | -0.0454 0.3413 -0.1945 | 0.006 | 0.354 | 0.115 | -0.202 | 0.027 | -0.047 | 0.159 |
| 113.1 | A | 0.0788 -0.0339 -0.1161 | 0.018 | 0.003 | 0.040 | 0.012 | -0.027 | -0.008 | 0.021 |
| 115.2 | A | -0.0741 0.1688 0.1100 | 0.016 | 0.082 | 0.035 | 0.053 | -0.023 | -0.036 | 0.044 |
| 115.5 | A | -0.0463 0.0381 0.1179 | 0.006 | 0.004 | 0.040 | 0.013 | -0.016 | -0.005 | 0.017 |
| 116.7 | A | -0.1286 0.1399 0.0186 | 0.046 | 0.055 | 0.001 | 0.007 | -0.007 | -0.050 | 0.034 |
| 119.4 | A | 0.2545 -0.1562 -0.2648 | 0.173 | 0.065 | 0.187 | 0.110 | -0.180 | -0.106 | 0.142 |
| 121.5 | A | -0.0032 -0.0760 -0.2145 | 0.000 | 0.015 | 0.118 | 0.042 | 0.002 | 0.001 | 0.044 |
| 122.3 | A | 0.0098 -0.1111 -0.0270 | 0.000 | 0.031 | 0.002 | 0.008 | -0.001 | -0.003 | 0.011 |
| 123.8 | A | -0.0292 0.3163 -0.0462 | 0.002 | 0.248 | 0.005 | -0.036 | 0.003 | -0.023 | 0.085 |
| 124.5 | A | -0.0277 0.0700 0.1796 | 0.002 | 0.012 | 0.079 | 0.031 | -0.012 | -0.005 | 0.031 |
| 127.6 | A | -0.0704 0.2639 0.1239 | 0.012 | 0.163 | 0.036 | 0.076 | -0.020 | -0.043 | 0.070 |
| 128.8 | A | 0.0524 -0.1584 0.1281 | 0.006 | 0.057 | 0.038 | -0.046 | 0.015 | -0.019 | 0.034 |
| 129.9 | A | -0.0418 0.0909 0.0199 | 0.004 | 0.019 | 0.001 | 0.004 | -0.002 | -0.009 | 0.008 |
| 131.2 | A | 0.1418 -0.1298 -0.0790 | 0.044 | 0.037 | 0.014 | 0.023 | -0.025 | -0.041 | 0.032 |
| 132.0 | A | 0.1593 0.1148 -0.1933 | 0.055 | 0.029 | 0.082 | -0.048 | -0.067 | 0.040 | 0.055 |
| 134.9 | A | 0.1909 -0.0048 -0.0356 | 0.076 | 0.000 | 0.003 | 0.000 | -0.014 | -0.002 | 0.026 |
| 136.7 | A | 0.0706 0.1083 -0.0713 | 0.010 | 0.024 | 0.010 | -0.016 | -0.010 | 0.016 | 0.015 |
| 137.9 | A | 0.0315 0.0538 -0.0127 | 0.002 | 0.006 | 0.000 | -0.001 | -0.001 | 0.003 | 0.003 |
| 138.1 | A | 0.0589 0.0677 -0.0162 | 0.007 | 0.009 | 0.001 | -0.002 | -0.002 | 0.008 | 0.006 |
| 139.9 | A | 0.0221 -0.0827 -0.0128 | 0.001 | 0.013 | 0.000 | 0.002 | -0.001 | -0.004 | 0.005 |
| 142.5 | A | 0.1202 0.0409 -0.0842 | 0.027 | 0.003 | 0.013 | -0.006 | -0.019 | 0.009 | 0.014 |
| 142.9 | A | 0.0308 0.1985 -0.1767 | 0.002 | 0.073 | 0.058 | -0.065 | -0.010 | 0.011 | 0.044 |
| 144.1 | A | 0.0381 0.1085 -0.0617 | 0.003 | 0.022 | 0.007 | -0.012 | -0.004 | 0.008 | 0.010 |
| 146.5 | A | 0.0283 0.0746 -0.1004 | 0.001 | 0.010 | 0.018 | -0.013 | -0.005 | 0.004 | 0.010 |
| 149.3 | A | 0.0464 0.1009 -0.1832 | 0.004 | 0.017 | 0.057 | -0.031 | -0.014 | 0.008 | 0.026 |
| 150.4 | A | 0.1036 -0.0853 -0.1685 | 0.018 | 0.012 | 0.048 | 0.024 | -0.029 | -0.015 | 0.026 |
| 153.2 | A | -0.0076 -0.0449 -0.0741 | 0.000 | 0.003 | 0.009 | 0.005 | 0.001 | 0.001 | 0.004 |
| 155.2 | A | -0.0041 0.0604 0.0214 | 0.000 | 0.006 | 0.001 | 0.002 | 0.000 | 0.000 | 0.002 |
| 157.0 | A | -0.0365 -0.0205 0.0461 | 0.002 | 0.001 | 0.003 | -0.001 | -0.003 | 0.001 | 0.002 |
| 157.5 | A | 0.0374 0.1475 -0.0137 | 0.002 | 0.033 | 0.000 | -0.003 | -0.001 | 0.008 | 0.012 |
| 161.0 | A | -0.0766 -0.0246 0.0862 | 0.009 | 0.001 | 0.011 | -0.003 | -0.010 | 0.003 | 0.007 |
| 164.0 | A | 0.0243 -0.0571 0.0382 | 0.001 | 0.005 | 0.002 | -0.003 | 0.001 | -0.002 | 0.003 |
| 166.0 | A | 0.0714 0.0417 0.0064 | 0.007 | 0.002 | 0.000 | 0.000 | 0.001 | 0.004 | 0.003 |
| 167.8 | A | 0.0284 0.0842 -0.0358 | 0.001 | 0.010 | 0.002 | -0.004 | -0.001 | 0.003 | 0.004 |
| 169.8 | A | 0.1312 -0.1303 -0.0892 | 0.023 | 0.022 | 0.010 | 0.015 | -0.015 | -0.023 | 0.019 |
| 174.4 | A | 0.0517 -0.0548 -0.1845 | 0.003 | 0.004 | 0.043 | 0.013 | -0.012 | -0.004 | 0.017 |
| 178.4 | A | 0.0084 -0.0708 0.0394 | 0.000 | 0.006 | 0.002 | -0.003 | 0.000 | -0.001 | 0.003 |
| 260.5 | A | -0.0275 0.0287 0.1285 | 0.000 | 0.000 | 0.009 | 0.002 | -0.002 | 0.000 | 0.003 |
| 270.3 | A | 0.0678 -0.0474 -0.0474 | 0.002 | 0.001 | 0.001 | 0.001 | -0.002 | -0.002 | 0.002 |
| 275.4 | A | 0.0020 0.0308 -0.0228 | 0.000 | 0.000 | 0.000 | 0.000 | 0.000 | 0.000 | 0.000 |
| 278.1 | A | -0.0205 0.0101 0.0278 | 0.000 | 0.000 | 0.000 | 0.000 | 0.000 | 0.000 | 0.000 |
| 281.8 | A | -0.0081 -0.0074 -0.0265 | 0.000 | 0.000 | 0.000 | 0.000 | 0.000 | 0.000 | 0.000 |
| 296.8 | A | 0.0443 0.0002 -0.0023 | 0.001 | 0.000 | 0.000 | 0.000 | 0.000 | 0.000 | 0.000 |
| 299.6 | A | -0.0054 -0.0016 -0.0078 | 0.000 | 0.000 | 0.000 | 0.000 | 0.000 | 0.000 | 0.000 |
| 305.2 | A | 0.0179 0.0010 0.0201 | 0.000 | 0.000 | 0.000 | 0.000 | 0.000 | 0.000 | 0.000 |
| 307.7 | A | 0.0797 0.0211 0.0355 | 0.003 | 0.000 | 0.001 | 0.000 | 0.001 | 0.001 | 0.001 |
| 312.3 | A | 0.0190 0.0383 -0.0222 | 0.000 | 0.001 | 0.000 | 0.000 | 0.000 | 0.000 | 0.000 |
| 315.9 | A | 0.4257 0.0132 0.3049 | 0.069 | 0.000 | 0.035 | 0.002 | 0.049 | 0.002 | 0.035 |
| 316.2 | A | 0.0974 0.0408 0.0369 | 0.004 | 0.001 | 0.001 | 0.001 | 0.001 | 0.002 | 0.002 |
| 326.6 | A | -0.4538 -0.0946 -0.2774 | 0.073 | 0.003 | 0.027 | 0.009 | 0.045 | 0.015 | 0.035 |
| 328.3 | A | 0.1131 -0.0539 0.1167 | 0.005 | 0.001 | 0.005 | -0.002 | 0.005 | -0.002 | 0.003 |
| 329.3 | A | 0.0980 0.2336 -0.0902 | 0.003 | 0.019 | 0.003 | -0.007 | -0.003 | 0.008 | 0.008 |
| 331.7 | A | -0.2358 -0.1661 -0.0714 | 0.019 | 0.010 | 0.002 | 0.004 | 0.006 | 0.014 | 0.010 |
| 333.2 | A | 0.1692 0.0173 0.0905 | 0.010 | 0.000 | 0.003 | 0.001 | 0.005 | 0.001 | 0.004 |
| 335.4 | A | -0.1379 -0.2468 0.0839 | 0.006 | 0.021 | 0.002 | -0.007 | -0.004 | 0.011 | 0.010 |
| 351.0 | A | -0.4202 -0.0965 -0.2749 | 0.054 | 0.003 | 0.023 | 0.008 | 0.036 | 0.013 | 0.027 |
| 355.4 | A | 0.2591 0.0966 0.0635 | 0.020 | 0.003 | 0.001 | 0.002 | 0.005 | 0.008 | 0.008 |
| 359.3 | A | -0.0698 -0.0918 -0.1411 | 0.001 | 0.002 | 0.006 | 0.004 | 0.003 | 0.002 | 0.003 |
| 364.1 | A | 0.0682 0.1052 0.1020 | 0.001 | 0.003 | 0.003 | 0.003 | 0.002 | 0.002 | 0.002 |

With ε∞, the static permittivity is:

```
 8.557  -0.545  -3.054
-0.545  11.439   0.755
-3.054   0.755   9.843
```

Its principal values are 6.08, 10.85 and 12.91, with a mean of 9.95, of which the lattice gives 67%. It is the value at fixed cell shape, harmonic and at 0 K.

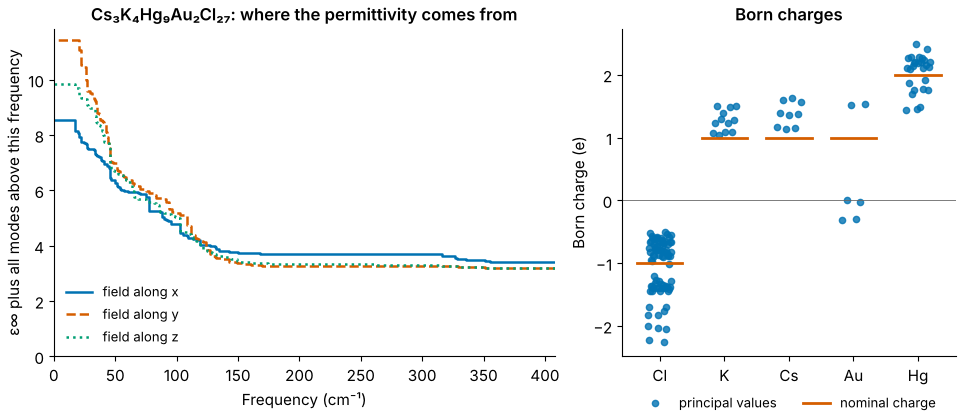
Left: the diagonal entries of the permittivity of ordering F1-1 (P1), as ε∞ plus what each real polar mode adds, summed from the highest mode down, so that they reach the static values at zero frequency. Right: the three principal values of the Born charge of each site, by element.

#### Longitudinal modes

A long longitudinal wave of polarisation carries its own field, which stiffens it. For a wave along the unit vector q, the dynamical matrix gains 4π(e²/4πε₀) (q·p)(q·p)′/(V q·ε∞·q) between any two polar modes. The table has the polar modes' frequencies in cm⁻¹, in order, without that field and for waves along each axis. A row needn't be one mode throughout, since the field mixes them.

| No field | q along x | q along y | q along z |
| --- | --- | --- | --- |
| 17.2 | 17.6 | 17.2 | 17.3 |
| 19.8 | 19.8 | 19.8 | 19.8 |
| 20.5 | 20.5 | 20.6 | 20.5 |
| 20.8 | 20.9 | 20.9 | 21.0 |
| 22.4 | 22.7 | 22.8 | 22.5 |
| 24.8 | 24.9 | 24.9 | 24.9 |
| 25.9 | 25.9 | 26.2 | 25.9 |
| 27.0 | 27.2 | 27.5 | 27.2 |
| 27.5 | 27.6 | 27.6 | 27.5 |
| 28.0 | 28.0 | 28.0 | 28.0 |
| 29.2 | 29.2 | 29.2 | 29.3 |
| 31.5 | 31.5 | 31.7 | 31.5 |
| 32.8 | 32.8 | 32.9 | 32.8 |
| 33.4 | 33.7 | 33.5 | 33.7 |
| 34.4 | 34.5 | 34.6 | 34.8 |
| 35.4 | 35.5 | 35.8 | 35.4 |
| 36.7 | 36.8 | 36.7 | 36.9 |
| 37.3 | 37.3 | 37.8 | 37.4 |
| 38.3 | 38.5 | 38.3 | 38.4 |
| 39.0 | 39.1 | 39.0 | 39.1 |
| 40.3 | 40.3 | 40.3 | 40.4 |
| 40.5 | 40.7 | 40.6 | 41.0 |
| 41.0 | 41.0 | 41.0 | 41.2 |
| 42.3 | 42.3 | 42.6 | 42.3 |
| 43.0 | 43.2 | 43.3 | 43.1 |
| 44.1 | 44.1 | 44.3 | 44.1 |
| 44.6 | 44.6 | 44.9 | 44.7 |
| 45.4 | 46.3 | 46.7 | 46.4 |
| 46.8 | 47.2 | 47.4 | 47.9 |
| 47.9 | 48.0 | 48.4 | 48.4 |
| 48.8 | 48.9 | 49.0 | 49.2 |
| 49.5 | 49.9 | 49.6 | 49.5 |
| 51.5 | 51.9 | 51.9 | 51.6 |
| 52.1 | 52.2 | 52.7 | 52.5 |
| 52.7 | 52.8 | 52.8 | 52.8 |
| 54.0 | 54.4 | 54.4 | 54.1 |
| 54.6 | 54.8 | 54.6 | 54.6 |
| 56.4 | 56.5 | 56.8 | 57.1 |
| 57.2 | 57.5 | 57.5 | 57.2 |
| 58.8 | 58.8 | 59.2 | 58.9 |
| 59.2 | 59.2 | 59.7 | 59.2 |
| 60.8 | 61.0 | 60.9 | 61.1 |
| 63.9 | 63.9 | 64.3 | 64.6 |
| 64.8 | 64.8 | 64.8 | 64.9 |
| 65.7 | 65.7 | 66.0 | 66.8 |
| 66.9 | 66.9 | 67.2 | 67.6 |
| 68.7 | 68.9 | 68.8 | 69.4 |
| 70.0 | 70.0 | 70.7 | 70.0 |
| 71.4 | 71.4 | 71.4 | 71.5 |
| 75.1 | 75.4 | 75.3 | 75.7 |
| 76.0 | 76.0 | 76.1 | 76.1 |
| 77.2 | 80.0 | 77.6 | 77.2 |
| 81.3 | 81.3 | 81.6 | 81.3 |
| 83.5 | 83.5 | 84.2 | 83.7 |
| 85.4 | 85.5 | 85.4 | 86.2 |
| 86.5 | 86.6 | 86.5 | 87.3 |
| 87.8 | 87.8 | 87.8 | 87.8 |
| 87.9 | 88.6 | 87.9 | 88.2 |
| 89.4 | 90.3 | 89.4 | 89.6 |
| 91.4 | 91.9 | 91.8 | 91.4 |
| 92.8 | 92.9 | 92.8 | 92.8 |
| 93.7 | 93.9 | 94.8 | 93.9 |
| 95.8 | 96.0 | 95.8 | 95.9 |
| 96.0 | 96.7 | 97.2 | 96.3 |
| 98.4 | 98.4 | 98.4 | 98.7 |
| 99.4 | 99.6 | 99.8 | 99.6 |
| 102.8 | 102.9 | 103.0 | 102.9 |
| 103.1 | 104.2 | 103.3 | 104.2 |
| 104.3 | 104.6 | 104.3 | 104.9 |
| 104.9 | 106.8 | 104.9 | 106.5 |
| 108.8 | 109.0 | 109.4 | 109.3 |
| 109.4 | 110.9 | 110.0 | 109.8 |
| 111.0 | 111.2 | 111.1 | 111.0 |
| 111.8 | 112.0 | 113.1 | 112.6 |
| 113.1 | 113.5 | 114.2 | 113.8 |
| 115.2 | 115.3 | 115.5 | 115.3 |
| 115.5 | 115.6 | 116.1 | 116.3 |
| 116.7 | 117.2 | 117.9 | 116.7 |
| 119.4 | 121.5 | 120.2 | 120.5 |
| 121.5 | 122.3 | 121.6 | 122.3 |
| 122.3 | 123.2 | 122.5 | 123.3 |
| 123.8 | 124.0 | 124.4 | 123.9 |
| 124.5 | 124.6 | 126.0 | 126.5 |
| 127.6 | 127.8 | 128.5 | 128.2 |
| 128.8 | 128.9 | 129.8 | 129.9 |
| 129.9 | 130.0 | 130.8 | 130.2 |
| 131.2 | 131.5 | 131.8 | 131.3 |
| 132.0 | 133.2 | 134.9 | 134.8 |
| 134.9 | 136.4 | 135.9 | 136.0 |
| 136.7 | 137.6 | 137.6 | 137.8 |
| 137.9 | 137.9 | 138.0 | 138.0 |
| 138.1 | 139.4 | 139.3 | 138.2 |
| 139.9 | 140.1 | 140.8 | 139.9 |
| 142.5 | 142.8 | 142.5 | 142.5 |
| 142.9 | 143.8 | 143.8 | 143.9 |
| 144.1 | 144.7 | 146.2 | 145.1 |
| 146.5 | 146.6 | 148.5 | 147.1 |
| 149.3 | 149.4 | 150.0 | 149.9 |
| 150.4 | 151.3 | 152.9 | 152.9 |
| 153.2 | 153.3 | 154.2 | 155.1 |
| 155.2 | 155.2 | 155.7 | 156.5 |
| 157.0 | 157.1 | 157.0 | 157.4 |
| 157.5 | 157.6 | 160.8 | 158.3 |
| 161.0 | 161.3 | 162.1 | 162.2 |
| 164.0 | 164.1 | 164.6 | 164.2 |
| 166.0 | 166.2 | 166.2 | 166.0 |
| 167.8 | 167.9 | 168.4 | 167.9 |
| 169.8 | 170.8 | 172.7 | 170.4 |
| 174.4 | 174.6 | 175.2 | 177.2 |
| 178.4 | 178.4 | 179.2 | 178.8 |
| 260.5 | 260.5 | 260.6 | 261.0 |
| 270.3 | 270.4 | 270.3 | 270.3 |
| 275.4 | 275.4 | 275.4 | 275.4 |
| 278.1 | 278.2 | 278.1 | 278.2 |
| 281.8 | 281.8 | 281.8 | 281.9 |
| 296.8 | 296.8 | 296.8 | 296.8 |
| 299.6 | 299.6 | 299.6 | 299.6 |
| 305.2 | 305.2 | 305.2 | 305.2 |
| 307.7 | 307.8 | 307.7 | 307.7 |
| 312.3 | 312.3 | 312.3 | 312.3 |
| 315.9 | 316.2 | 315.9 | 316.2 |
| 316.2 | 318.1 | 316.2 | 317.5 |
| 326.6 | 328.1 | 326.7 | 327.6 |
| 328.3 | 329.0 | 328.3 | 328.8 |
| 329.3 | 329.8 | 330.1 | 329.8 |
| 331.7 | 332.5 | 332.3 | 331.8 |
| 333.2 | 334.3 | 333.2 | 333.4 |
| 335.4 | 336.5 | 337.1 | 335.6 |
| 351.0 | 353.4 | 351.2 | 352.5 |
| 355.4 | 358.2 | 355.6 | 355.5 |
| 359.3 | 359.8 | 359.4 | 359.8 |
| 364.1 | 364.3 | 364.4 | 364.4 |

The Lyddane–Sachs–Teller relation checks the bookkeeping: the product of the squared frequencies with the field, over that without it, has to equal ε(0)/ε∞ along q. Along x the product is 2.501, and 8.557/3.422 = 2.501. Along y the product is 3.567, and 11.439/3.207 = 3.567. Along z the product is 3.071, and 9.843/3.205 = 3.071.

Over all directions the highest polar vibration reaches 365 cm⁻¹, against 364 without the field.

#### Error bars

The response was calculated again on the same structure in HSE06, from a mesh of 2×2×1, to see how much rests on the functional. That run printed:

```
  ε∞ (high-frequency dielectric tensor):
        3.274574     0.080062     0.073312
        0.080062     3.063989     0.142115
        0.073312     0.142115     3.066745
  Born effective charges Z* (e; rows j = field, columns β = displacement):
    site 0:
        -1.17011    0.10671    0.53961
         0.09090   -1.90978   -0.04016
         0.54879   -0.04272   -1.52282
    site 1:
        -1.12271   -0.16748    0.63723
        -0.03655   -1.89121    0.22741
         0.64611    0.25979   -1.62675
    site 2:
        -0.78532   -0.19361    0.20904
        -0.24206   -1.30750    0.07153
         0.21397    0.13759   -0.73226
    site 3:
        -1.25207   -0.02135   -0.21241
         0.05696   -0.73979   -0.11889
        -0.21295   -0.15973   -0.96279
    site 4:
        -1.21902    0.10811   -0.20205
         0.05039   -0.60936   -0.08709
        -0.22162   -0.05787   -1.07541
    site 5:
        -0.90182   -0.25384    0.17456
        -0.30440   -1.23523    0.05633
         0.20496    0.07524   -0.81818
    site 6:
        -1.23259    0.00443   -0.20155
        -0.01284   -0.73907   -0.09968
        -0.29242   -0.09983   -1.00310
    site 7:
        -0.89784   -0.19864   -0.21501
        -0.12437   -0.71338   -0.10756
        -0.16658   -0.12307   -0.96020
    site 8:
        -0.98527   -0.18414   -0.26268
        -0.16140   -0.68002   -0.15736
        -0.19870   -0.13208   -1.01480
    site 9:
        -0.96705   -0.22955   -0.22481
        -0.18421   -0.72585   -0.13837
        -0.15685   -0.12245   -0.96654
    site 10:
        -1.04121   -0.20121   -0.35802
        -0.12654   -0.67121   -0.19818
        -0.23978   -0.17955   -0.99660
    site 11:
        -1.22217    0.12291    0.56820
         0.12887   -1.87039    0.00142
         0.54924   -0.03655   -1.56851
    site 12:
        -1.17774   -0.06574   -0.26069
        -0.04882   -0.77912   -0.14671
        -0.28952   -0.17064   -0.96390
    site 13:
        -1.23679   -0.01371   -0.13369
        -0.04842   -0.80361   -0.01364
        -0.17087   -0.03312   -0.68968
    site 14:
        -1.25910   -0.00619   -0.32144
        -0.05588   -0.72903   -0.14670
        -0.31600   -0.09022   -0.85226
    site 15:
        -1.28734   -0.03359   -0.11533
        -0.09281   -0.75520   -0.03735
        -0.16702   -0.05231   -0.66975
    site 16:
        -1.22096    0.07047   -0.23679
         0.08249   -0.80481   -0.07438
        -0.33511   -0.06930   -0.93135
    site 17:
        -1.24037   -0.03021   -0.19818
         0.03555   -0.70890   -0.09135
        -0.22397   -0.13281   -0.95094
    site 18:
        -1.11859    0.21766    0.60970
         0.17630   -2.04303   -0.15665
         0.61084   -0.17658   -1.56453
    site 19:
        -0.80277   -0.17020    0.15995
        -0.18736   -1.32028    0.00138
         0.16490    0.06075   -0.64573
    site 20:
        -1.17500    0.13026    0.47662
         0.07877   -1.89734   -0.14405
         0.52700   -0.14276   -1.49225
    site 21:
        -1.01868    0.08560   -0.30848
         0.04549   -0.77974   -0.13029
        -0.44559   -0.09903   -0.94634
    site 22:
        -1.25124   -0.00297   -0.21683
         0.02156   -0.72851   -0.06593
        -0.24771   -0.09460   -0.98861
    site 23:
        -0.85096   -0.20880    0.19815
        -0.25638   -1.26449    0.10004
         0.24017    0.12093   -0.82666
    site 24:
        -1.20034    0.05711   -0.20381
         0.02006   -0.72714   -0.13234
        -0.26379   -0.13723   -1.16007
    site 25:
        -1.20496   -0.04192   -0.28465
         0.02485   -0.76302   -0.11142
        -0.24083   -0.15770   -0.95778
    site 26:
        -1.13028    0.02181   -0.32780
        -0.01072   -0.77790   -0.15728
        -0.22885   -0.09882   -0.77143
    site 27:
         1.38636   -0.03638    0.14090
        -0.04464    1.13688    0.07357
         0.14175    0.04895    1.31601
    site 28:
         1.37321   -0.06095    0.03082
        -0.00205    1.09137    0.12597
         0.07018    0.03302    1.29301
    site 29:
         1.37042   -0.03694    0.13453
        -0.04838    1.14119    0.05982
         0.14086    0.02866    1.31974
    site 30:
         1.42728   -0.02150    0.13239
        -0.00217    1.15522    0.09034
         0.08702    0.09335    1.30163
    site 31:
         1.42493   -0.18083    0.19038
        -0.06882    1.28098    0.05831
         0.10805    0.01405    1.46471
    site 32:
         1.45328   -0.19786    0.19622
        -0.08109    1.24769    0.05758
         0.13213   -0.00449    1.44024
    site 33:
         1.49463   -0.02777    0.12698
        -0.01554    1.23297    0.11179
         0.08229    0.10423    1.39297
    site 34:
         0.41489    0.72912    0.01740
         0.82234    0.87637   -0.22504
        -0.00197   -0.29491   -0.01546
    site 35:
         0.40814    0.70413   -0.03516
         0.79031    0.88800   -0.30072
        -0.08964   -0.36526   -0.03789
    site 36:
         1.98856    0.42686   -0.06804
         0.17059    1.84731    0.23363
        -0.16858    0.32411    1.99480
    site 37:
         2.20563   -0.13037   -0.01564
        -0.11942    2.02880    0.10377
        -0.00352    0.13766    2.05056
    site 38:
         2.01984   -0.09864    0.11402
        -0.10961    2.07270    0.20108
         0.22502    0.13000    1.93716
    site 39:
         2.14887   -0.16021    0.05761
        -0.14785    2.26994    0.34332
         0.16228    0.26631    2.05351
    site 40:
         2.25967    0.06069   -0.25702
         0.08159    2.06139    0.22658
        -0.00479    0.33148    1.63461
    site 41:
         2.10530    0.35974   -0.04601
         0.11008    1.77065    0.27497
        -0.17587    0.29101    2.09890
    site 42:
         2.10549   -0.05334    0.05998
        -0.08398    1.93297    0.16470
         0.03190    0.22249    2.10210
    site 43:
         2.24393   -0.12444   -0.07343
        -0.09129    2.03850    0.13834
        -0.04747    0.18571    2.23685
    site 44:
         2.14184   -0.05325    0.00521
        -0.07950    1.90198    0.15928
         0.02255    0.20832    2.07580
  Z* charge neutrality: 2.297e-5 e pre-enforcement
```

Its mean ε∞ is 3.1351, and its Born charges differ from the first run's by at most 0.049 e. Our DFT code warns that this run's mesh is coarse for a field.

The mean of ε∞ is 3.28 ± 0.02. Worked out again, it changes by 0.013 with ε∞ raised by the program's estimate of its error. With the field's response in HSE06 instead it is 3.14, which the error bar leaves out.

The mean static permittivity is 9.95 ± 0.79. Worked out again, it changes by 0.022 with every frequency raised by 0.07%, as the tests moved the first frozen mode, with its noise added in quadrature; by 0.786 with the Born charges raised by the program's estimate of their error; by 0.013 with ε∞ raised by the program's estimate of its error. In quadrature those give 0.787. With the field's response in HSE06 instead it is 9.83, which the error bar leaves out.

The error bars are numerical, and rounded up. They leave out the functional's own error, which is usually the larger, and all effects of temperature.

### Ordering F1-2 (P1)

#### The electrons' response

A steady field polarises the electrons while the nuclei stay where they are. Density-functional perturbation theory gives that response, local fields included, here in r²SCAN in our DFT code, starting from a mesh of 2×2×2 k-points. The cell is the one that was relaxed for the vibrations, in r²SCAN+rVV10, and the axes are its Cartesian ones. The gap in this run is 2.71 eV.

It printed the following, with the sites numbered from 0 in the order Cl1, Cl2, Cl3, Cl4, Cl5, Cl6, Cl7, Cl8, Cl9, Cl10, Cl11, Cl12, Cl13, Cl14, Cl15, Cl16, Cl17, Cl18, Cl19, Cl20, Cl21, Cl22, Cl23, Cl24, Cl25, Cl26, Cl27, K1, K2, K3, K4, Cs1, Cs2, Cs3, Au1, Au2, Hg1, Hg2, Hg3, Hg4, Hg5, Hg6, Hg7, Hg8, Hg9.

```
  ε∞ (high-frequency dielectric tensor):
        3.422846     0.092387     0.059649
        0.092387     3.205126     0.156024
        0.059649     0.156024     3.198104
  Born effective charges Z* (e; rows j = field, columns β = displacement):
    site 0:
        -1.17618    0.12897    0.51990
         0.14989   -1.89966   -0.03562
         0.50613   -0.05574   -1.51008
    site 1:
        -1.10347   -0.16432    0.63016
        -0.01806   -1.89021    0.21671
         0.64180    0.24577   -1.59598
    site 2:
        -0.80368   -0.21057    0.17352
        -0.22840   -1.32213    0.03706
         0.18459    0.11266   -0.63033
    site 3:
        -1.25394   -0.03145   -0.19983
         0.03646   -0.72086   -0.09303
        -0.22366   -0.13801   -0.94973
    site 4:
        -1.20621    0.10314   -0.20004
         0.04761   -0.62127   -0.09454
        -0.23388   -0.07104   -1.11773
    site 5:
        -0.83241   -0.22699    0.18422
        -0.26242   -1.30740    0.09139
         0.21805    0.12141   -0.76178
    site 6:
        -1.26587   -0.01421   -0.21391
        -0.00326   -0.73180   -0.09132
        -0.25631   -0.10772   -0.96345
    site 7:
        -0.92001   -0.16578   -0.20435
        -0.11311   -0.68178   -0.12748
        -0.14926   -0.10963   -0.99652
    site 8:
        -0.89514   -0.20258   -0.19990
        -0.17400   -0.73843   -0.16041
        -0.19151   -0.16168   -1.02668
    site 9:
        -1.02492   -0.22269   -0.29269
        -0.16562   -0.69131   -0.15410
        -0.16849   -0.12805   -0.96202
    site 10:
        -0.99290   -0.25657   -0.35437
        -0.13317   -0.72578   -0.18265
        -0.22215   -0.19233   -0.95218
    site 11:
        -1.18119    0.10630    0.59218
         0.07295   -1.87786   -0.00969
         0.58916   -0.03335   -1.54831
    site 12:
        -1.18982   -0.05086   -0.28483
         0.01611   -0.75884   -0.11525
        -0.24439   -0.16168   -0.95371
    site 13:
        -1.30043   -0.03601   -0.11004
        -0.09885   -0.75886   -0.03528
        -0.16168   -0.04625   -0.66187
    site 14:
        -1.25650   -0.00760   -0.31625
        -0.06855   -0.71561   -0.16991
        -0.30348   -0.10265   -0.79602
    site 15:
        -1.24716   -0.00696   -0.12698
        -0.04736   -0.78796   -0.02350
        -0.19071   -0.05186   -0.68992
    site 16:
        -1.19512    0.08285   -0.23808
         0.08174   -0.79498   -0.08412
        -0.35058   -0.06996   -0.92381
    site 17:
        -1.25057   -0.02122   -0.19878
         0.05346   -0.71657   -0.11963
        -0.19817   -0.15577   -0.95002
    site 18:
        -1.13359    0.18800    0.61738
         0.11221   -1.99574   -0.14651
         0.65425   -0.16300   -1.56511
    site 19:
        -0.76327   -0.20004    0.19019
        -0.25567   -1.30325    0.03572
         0.19295    0.11110   -0.67484
    site 20:
        -1.14808    0.14939    0.48909
         0.11828   -1.89001   -0.13114
         0.51381   -0.13643   -1.47840
    site 21:
        -1.03345    0.08806   -0.30088
         0.03726   -0.77456   -0.13430
        -0.43729   -0.09421   -0.95565
    site 22:
        -1.20514    0.02349   -0.19045
         0.02023   -0.72594   -0.07284
        -0.26570   -0.08057   -1.01395
    site 23:
        -0.89012   -0.27500    0.19224
        -0.34769   -1.18552    0.07604
         0.23842    0.09334   -0.81293
    site 24:
        -1.19286    0.06292   -0.19253
         0.01049   -0.71743   -0.15129
        -0.24919   -0.14428   -1.12942
    site 25:
        -1.18169   -0.04794   -0.24921
        -0.03832   -0.78117   -0.15448
        -0.28551   -0.18610   -0.97580
    site 26:
        -1.12588    0.02581   -0.33639
        -0.00112   -0.78367   -0.14270
        -0.23329   -0.08839   -0.80772
    site 27:
         1.36539   -0.02722    0.15384
        -0.03305    1.13107    0.06931
         0.15663    0.04159    1.31487
    site 28:
         1.36512   -0.07466    0.03135
        -0.00756    1.06889    0.12456
         0.06848    0.01665    1.28953
    site 29:
         1.37647   -0.03072    0.13676
        -0.05130    1.12413    0.07281
         0.13524    0.03464    1.30180
    site 30:
         1.42417   -0.01903    0.14318
         0.00106    1.14974    0.08792
         0.09619    0.09962    1.28729
    site 31:
         1.49995   -0.03048    0.12503
        -0.00935    1.21382    0.11907
         0.07890    0.10096    1.38396
    site 32:
         1.43885   -0.19036    0.19038
        -0.07259    1.26404    0.06855
         0.11017    0.00902    1.44586
    site 33:
         1.42133   -0.18865    0.21156
        -0.06813    1.26039    0.04895
         0.13345   -0.00348    1.44993
    site 34:
         0.37052    0.75115   -0.02088
         0.84496    0.90300   -0.29179
        -0.06686   -0.35338   -0.10422
    site 35:
         0.41388    0.75792   -0.04169
         0.86245    0.87732   -0.22518
        -0.06496   -0.31299   -0.03951
    site 36:
         2.04122    0.36698   -0.04802
         0.10361    1.82221    0.24672
        -0.17316    0.29771    2.06900
    site 37:
         2.19936   -0.13397   -0.03936
        -0.13238    2.00599    0.13521
        -0.03432    0.18345    2.11466
    site 38:
         2.02431   -0.09177    0.06984
        -0.09827    2.09105    0.20213
         0.18414    0.12639    2.01123
    site 39:
         2.10711   -0.17860    0.09479
        -0.16348    2.23391    0.35762
         0.19346    0.27246    1.95569
    site 40:
         2.25977    0.06366   -0.27501
         0.08213    2.07279    0.22202
         0.00138    0.33161    1.62804
    site 41:
         2.02331    0.46787   -0.08587
         0.19331    1.85059    0.26309
        -0.20043    0.34049    1.98319
    site 42:
         2.14759   -0.09030   -0.00759
        -0.09655    1.93514    0.16872
         0.01646    0.23802    2.06928
    site 43:
         2.21043   -0.14012   -0.06824
        -0.08413    2.02036    0.13476
        -0.03452    0.15460    2.15337
    site 44:
         2.08083   -0.02983    0.05059
        -0.07181    1.87412    0.16837
         0.02583    0.21707    2.09000
  Z* charge neutrality: 1.146e-1 e pre-enforcement
  solved inside a basis spanned on kpoints, on 4×4×4 k-points, taken by the longest dipole's decay: ε∞ is read to err by 1.3e-2, Z* by 1.3e-1 e
```

From the change between its meshes, our DFT code puts the error of ε∞ at 0.013 and that of the charges at 0.13 e.

The principal values of the electronic permittivity ε∞ are 3.044, 3.278 and 3.504, with a mean of 3.275. Their square roots, 1.745, 1.811 and 1.872, are the refractive indices well below the gap and above the vibrations.

#### Born charges

A Born charge Z*(αβ) is the dipole along α that appears for each Å that the atom moves along β, which is also the force along β in a field along α. The charges have to sum to zero over the cell. Our DFT code's raw ones missed that by 0.11 e, which it took off itself. The printed tensors come to the following in e, for one atom of each site:

| Site | Atoms | Mean | Principal values of the symmetric part |
| --- | --- | --- | --- |
| Cl1 | 1 | -1.529 | -2.01 -1.78 -0.80 |
| Cl2 | 1 | -1.530 | -2.21 -1.71 -0.67 |
| Cl3 | 1 | -0.919 | -1.43 -0.82 -0.51 |
| Cl4 | 1 | -0.975 | -1.37 -0.90 -0.66 |
| Cl5 | 1 | -0.982 | -1.38 -0.98 -0.59 |
| Cl6 | 1 | -0.967 | -1.46 -0.86 -0.58 |
| Cl7 | 1 | -0.987 | -1.40 -0.88 -0.68 |
| Cl8 | 1 | -0.866 | -1.20 -0.78 -0.61 |
| Cl9 | 1 | -0.887 | -1.28 -0.77 -0.61 |
| Cl10 | 1 | -0.893 | -1.32 -0.76 -0.60 |
| Cl11 | 1 | -0.890 | -1.37 -0.68 -0.61 |
| Cl12 | 1 | -1.536 | -2.02 -1.85 -0.74 |
| Cl13 | 1 | -0.967 | -1.38 -0.87 -0.66 |
| Cl14 | 1 | -0.907 | -1.34 -0.76 -0.63 |
| Cl15 | 1 | -0.923 | -1.43 -0.78 -0.56 |
| Cl16 | 1 | -0.908 | -1.29 -0.79 -0.64 |
| Cl17 | 1 | -0.971 | -1.38 -0.88 -0.65 |
| Cl18 | 1 | -0.972 | -1.35 -0.93 -0.63 |
| Cl19 | 1 | -1.565 | -2.22 -1.80 -0.68 |
| Cl20 | 1 | -0.914 | -1.41 -0.82 -0.51 |
| Cl21 | 1 | -1.505 | -2.05 -1.68 -0.78 |
| Cl22 | 1 | -0.921 | -1.37 -0.85 -0.55 |
| Cl23 | 1 | -0.982 | -1.36 -0.90 -0.69 |
| Cl24 | 1 | -0.963 | -1.44 -0.86 -0.59 |
| Cl25 | 1 | -1.013 | -1.39 -1.00 -0.65 |
| Cl26 | 1 | -0.980 | -1.39 -0.89 -0.66 |
| Cl27 | 1 | -0.906 | -1.30 -0.84 -0.58 |
| K1 | 1 | 1.270 | 1.09 1.22 1.50 |
| K2 | 1 | 1.241 | 1.04 1.29 1.39 |
| K3 | 1 | 1.267 | 1.08 1.24 1.48 |
| K4 | 1 | 1.287 | 1.09 1.27 1.50 |
| Cs1 | 1 | 1.366 | 1.15 1.39 1.56 |
| Cs2 | 1 | 1.383 | 1.15 1.39 1.61 |
| Cs3 | 1 | 1.377 | 1.15 1.36 1.62 |
| Au1 | 1 | 0.390 | -0.33 -0.03 1.53 |
| Au2 | 1 | 0.417 | -0.27 -0.01 1.53 |
| Hg1 | 1 | 1.977 | 1.52 2.16 2.26 |
| Hg2 | 1 | 2.107 | 1.87 2.12 2.33 |
| Hg3 | 1 | 2.042 | 1.78 2.13 2.22 |
| Hg4 | 1 | 2.099 | 1.65 2.19 2.45 |
| Hg5 | 1 | 1.987 | 1.47 2.20 2.29 |
| Hg6 | 1 | 1.952 | 1.41 2.14 2.31 |
| Hg7 | 1 | 2.051 | 1.77 2.13 2.25 |
| Hg8 | 1 | 2.128 | 1.91 2.13 2.34 |
| Hg9 | 1 | 2.015 | 1.75 2.09 2.20 |

The mean Born charges are -1.05 on Cl (nominally -1), +1.27 on K (nominally +1), +1.38 on Cs (nominally +1), +0.40 on Au (nominally +1) and +2.04 on Hg (nominally +2). A Born charge differs from the ion's own charge because electrons shift along the bonds as their lengths change. The nominal charges are only those assumed for the formula, and needn't be the ions' own.

#### The lattice's part

In a slow field the ions move too, along the modes that were calculated for the vibrations at Γ. A mode with the mass-weighted eigenvector e has the dipole p(α) = Σ Z*(αβ) e(β)/√m, summed over the atoms, and adds 4π(e²/4πε₀) p(α) p(β)/(V ω²) to the permittivity, where e²/4πε₀ = 14.400 eV Å.

For the mode that adds most, at 45 cm⁻¹ (A), |p|² is 0.06384 e²/amu, ω² is 0.00748 eV/Å²/amu and V is 1295.59 Å³. So it adds 4π × 14.400 × 0.06384/(1295.59 × 0.00748) = 1.192 to the trace, or 0.397 to the mean. All the real modes that carry a dipole follow.

| cm⁻¹ | Symmetry | Dipole p (e/√amu) | Δε xx | yy | zz | yz | xz | xy | Mean |
| --- | --- | --- | --- | --- | --- | --- | --- | --- | --- |
| 16.9 | A | 0.0436 -0.0326 -0.0280 | 0.251 | 0.141 | 0.103 | 0.121 | -0.161 | -0.188 | 0.165 |
| 18.8 | A | 0.0647 0.0180 -0.0454 | 0.448 | 0.035 | 0.221 | -0.087 | -0.315 | 0.124 | 0.235 |
| 20.0 | A | -0.0285 0.0323 0.0377 | 0.077 | 0.099 | 0.135 | 0.115 | -0.102 | -0.087 | 0.103 |
| 20.5 | A | 0.0159 0.0127 -0.0087 | 0.023 | 0.015 | 0.007 | -0.010 | -0.012 | 0.018 | 0.015 |
| 22.8 | A | -0.0277 -0.0777 0.0320 | 0.056 | 0.443 | 0.075 | -0.182 | -0.065 | 0.158 | 0.191 |
| 24.4 | A | 0.0533 0.1084 -0.0297 | 0.181 | 0.749 | 0.056 | -0.205 | -0.101 | 0.368 | 0.329 |
| 25.1 | A | -0.0051 -0.0309 -0.0053 | 0.002 | 0.058 | 0.002 | 0.010 | 0.002 | 0.010 | 0.020 |
| 26.6 | A | -0.0129 0.0383 0.0241 | 0.009 | 0.079 | 0.031 | 0.050 | -0.017 | -0.027 | 0.040 |
| 27.3 | A | 0.0265 0.0200 -0.0213 | 0.036 | 0.020 | 0.023 | -0.022 | -0.029 | 0.027 | 0.026 |
| 28.0 | A | -0.0406 -0.0631 0.0197 | 0.080 | 0.193 | 0.019 | -0.060 | -0.039 | 0.124 | 0.097 |
| 29.1 | A | 0.0028 0.0572 -0.0408 | 0.000 | 0.147 | 0.075 | -0.105 | -0.005 | 0.007 | 0.074 |
| 30.5 | A | -0.0056 0.0322 0.0483 | 0.001 | 0.042 | 0.095 | 0.063 | -0.011 | -0.007 | 0.046 |
| 32.2 | A | 0.0383 -0.0509 -0.0331 | 0.054 | 0.095 | 0.040 | 0.062 | -0.046 | -0.071 | 0.063 |
| 33.0 | A | 0.0369 0.0159 -0.1023 | 0.048 | 0.009 | 0.366 | -0.057 | -0.132 | 0.021 | 0.141 |
| 35.0 | A | 0.0279 -0.1262 -0.0035 | 0.024 | 0.494 | 0.000 | 0.014 | -0.003 | -0.109 | 0.173 |
| 35.3 | A | 0.0483 0.0137 -0.0569 | 0.071 | 0.006 | 0.099 | -0.024 | -0.084 | 0.020 | 0.058 |
| 36.8 | A | 0.0338 -0.0738 -0.0505 | 0.032 | 0.153 | 0.072 | 0.105 | -0.048 | -0.070 | 0.086 |
| 37.1 | A | 0.0587 0.0061 -0.0720 | 0.095 | 0.001 | 0.144 | -0.012 | -0.117 | 0.010 | 0.080 |
| 38.0 | A | -0.0073 0.0061 0.0333 | 0.001 | 0.001 | 0.029 | 0.005 | -0.006 | -0.001 | 0.011 |
| 39.0 | A | -0.0429 -0.0191 0.0733 | 0.046 | 0.009 | 0.134 | -0.035 | -0.079 | 0.020 | 0.063 |
| 40.1 | A | -0.0665 0.0172 0.0820 | 0.104 | 0.007 | 0.159 | 0.033 | -0.129 | -0.027 | 0.090 |
| 40.5 | A | -0.0376 0.0262 0.0662 | 0.033 | 0.016 | 0.102 | 0.040 | -0.058 | -0.023 | 0.050 |
| 41.5 | A | 0.0003 -0.0573 0.0427 | 0.000 | 0.073 | 0.040 | -0.054 | 0.000 | 0.000 | 0.038 |
| 41.9 | A | -0.0394 0.1264 0.0398 | 0.034 | 0.346 | 0.034 | 0.109 | -0.034 | -0.108 | 0.138 |
| 43.0 | A | 0.0379 -0.1338 -0.0750 | 0.030 | 0.369 | 0.116 | 0.206 | -0.058 | -0.104 | 0.171 |
| 44.4 | A | 0.0330 -0.1304 -0.0660 | 0.021 | 0.327 | 0.084 | 0.166 | -0.042 | -0.083 | 0.144 |
| 44.9 | A | -0.0734 0.0977 0.0852 | 0.101 | 0.180 | 0.137 | 0.157 | -0.118 | -0.135 | 0.139 |
| 45.1 | A | 0.1369 -0.0974 -0.1887 | 0.350 | 0.177 | 0.664 | 0.343 | -0.482 | -0.249 | 0.397 |
| 46.9 | A | 0.0085 0.0580 -0.0006 | 0.001 | 0.058 | 0.000 | -0.001 | 0.000 | 0.009 | 0.020 |
| 47.5 | A | 0.0236 -0.0371 0.0280 | 0.009 | 0.023 | 0.013 | -0.017 | 0.011 | -0.015 | 0.015 |
| 48.8 | A | -0.0091 0.0827 -0.0451 | 0.001 | 0.109 | 0.032 | -0.059 | 0.007 | -0.012 | 0.048 |
| 49.6 | A | 0.0049 0.0475 0.0237 | 0.000 | 0.035 | 0.009 | 0.017 | 0.002 | 0.004 | 0.015 |
| 51.0 | A | -0.1354 0.0826 0.0808 | 0.268 | 0.100 | 0.095 | 0.097 | -0.160 | -0.163 | 0.154 |
| 52.3 | A | 0.0273 0.0202 -0.0629 | 0.010 | 0.006 | 0.055 | -0.018 | -0.024 | 0.008 | 0.024 |
| 53.1 | A | 0.0517 -0.0652 -0.0285 | 0.036 | 0.057 | 0.011 | 0.025 | -0.020 | -0.045 | 0.035 |
| 53.8 | A | -0.0180 -0.0122 0.0277 | 0.004 | 0.002 | 0.010 | -0.004 | -0.007 | 0.003 | 0.005 |
| 54.9 | A | -0.0160 0.1329 -0.0695 | 0.003 | 0.223 | 0.061 | -0.116 | 0.014 | -0.027 | 0.096 |
| 55.8 | A | -0.0473 -0.0512 0.0580 | 0.027 | 0.032 | 0.041 | -0.036 | -0.033 | 0.030 | 0.033 |
| 57.9 | A | 0.0092 0.0376 -0.1216 | 0.001 | 0.016 | 0.167 | -0.052 | -0.013 | 0.004 | 0.061 |
| 58.9 | A | 0.0074 0.0180 -0.0026 | 0.001 | 0.004 | 0.000 | -0.001 | 0.000 | 0.001 | 0.001 |
| 59.5 | A | -0.0365 -0.0207 -0.0756 | 0.014 | 0.005 | 0.061 | 0.017 | 0.030 | 0.008 | 0.027 |
| 61.4 | A | -0.0071 -0.1374 0.0813 | 0.001 | 0.190 | 0.067 | -0.113 | -0.006 | 0.010 | 0.086 |
| 63.6 | A | 0.0648 0.0506 -0.0274 | 0.039 | 0.024 | 0.007 | -0.013 | -0.017 | 0.031 | 0.023 |
| 63.9 | A | 0.0360 0.1346 -0.1333 | 0.012 | 0.169 | 0.165 | -0.167 | -0.045 | 0.045 | 0.115 |
| 65.2 | A | 0.0681 -0.0044 0.0638 | 0.041 | 0.000 | 0.036 | -0.002 | 0.039 | -0.003 | 0.026 |
| 66.8 | A | 0.0100 0.0177 -0.1747 | 0.001 | 0.003 | 0.260 | -0.026 | -0.015 | 0.002 | 0.088 |
| 69.1 | A | 0.0312 0.0183 -0.0538 | 0.008 | 0.003 | 0.023 | -0.008 | -0.013 | 0.005 | 0.011 |
| 70.1 | A | 0.0691 0.0212 -0.0954 | 0.037 | 0.003 | 0.070 | -0.016 | -0.051 | 0.011 | 0.037 |
| 71.0 | A | -0.0858 0.0841 0.0068 | 0.055 | 0.053 | 0.000 | 0.004 | -0.004 | -0.054 | 0.036 |
| 74.3 | A | 0.0985 0.0008 0.0035 | 0.067 | 0.000 | 0.000 | 0.000 | 0.002 | 0.001 | 0.022 |
| 76.1 | A | -0.0366 -0.0961 0.0971 | 0.009 | 0.061 | 0.062 | -0.061 | -0.023 | 0.023 | 0.044 |
| 77.3 | A | 0.3055 0.1494 0.0485 | 0.593 | 0.142 | 0.015 | 0.046 | 0.094 | 0.290 | 0.250 |
| 79.6 | A | 0.0171 0.1274 0.0526 | 0.002 | 0.097 | 0.017 | 0.040 | 0.005 | 0.013 | 0.039 |
| 83.4 | A | 0.0144 -0.0225 -0.0555 | 0.001 | 0.003 | 0.017 | 0.007 | -0.004 | -0.002 | 0.007 |
| 83.9 | A | 0.1274 -0.0158 -0.1156 | 0.088 | 0.001 | 0.072 | 0.010 | -0.080 | -0.011 | 0.054 |
| 85.9 | A | -0.0684 -0.0351 -0.1957 | 0.024 | 0.006 | 0.197 | 0.035 | 0.069 | 0.012 | 0.076 |
| 87.1 | A | -0.0398 0.0362 -0.0493 | 0.008 | 0.007 | 0.012 | -0.009 | 0.010 | -0.007 | 0.009 |
| 87.6 | A | -0.1239 -0.0264 -0.0711 | 0.076 | 0.003 | 0.025 | 0.009 | 0.044 | 0.016 | 0.035 |
| 88.0 | A | 0.0289 -0.0861 -0.0666 | 0.004 | 0.036 | 0.022 | 0.028 | -0.009 | -0.012 | 0.021 |
| 91.8 | A | 0.0250 0.0016 0.1091 | 0.003 | 0.000 | 0.054 | 0.001 | 0.012 | 0.000 | 0.019 |
| 92.0 | A | -0.0681 -0.1479 0.0988 | 0.021 | 0.098 | 0.044 | -0.066 | -0.030 | 0.045 | 0.054 |
| 93.4 | A | 0.0467 0.0305 0.0747 | 0.009 | 0.004 | 0.024 | 0.010 | 0.015 | 0.006 | 0.013 |
| 94.5 | A | 0.1464 -0.2717 0.0154 | 0.091 | 0.314 | 0.001 | -0.018 | 0.010 | -0.169 | 0.135 |
| 97.0 | A | 0.0652 0.1212 -0.0698 | 0.017 | 0.059 | 0.020 | -0.034 | -0.018 | 0.032 | 0.032 |
| 98.4 | A | -0.1851 -0.0840 -0.0849 | 0.134 | 0.028 | 0.028 | 0.028 | 0.062 | 0.061 | 0.063 |
| 99.4 | A | 0.1127 -0.0587 -0.1299 | 0.049 | 0.013 | 0.065 | 0.029 | -0.056 | -0.025 | 0.042 |
| 101.7 | A | -0.2049 0.1246 0.1375 | 0.154 | 0.057 | 0.069 | 0.063 | -0.103 | -0.094 | 0.094 |
| 104.0 | A | 0.0154 0.0576 -0.1035 | 0.001 | 0.012 | 0.038 | -0.021 | -0.006 | 0.003 | 0.017 |
| 105.1 | A | -0.1725 0.1165 0.2377 | 0.102 | 0.047 | 0.194 | 0.095 | -0.141 | -0.069 | 0.114 |
| 106.2 | A | 0.0583 -0.1386 -0.2153 | 0.011 | 0.065 | 0.156 | 0.101 | -0.042 | -0.027 | 0.077 |
| 107.5 | A | 0.0350 0.3026 0.1323 | 0.004 | 0.301 | 0.058 | 0.132 | 0.015 | 0.035 | 0.121 |
| 110.0 | A | 0.0713 -0.1299 0.0612 | 0.016 | 0.053 | 0.012 | -0.025 | 0.014 | -0.029 | 0.027 |
| 110.9 | A | 0.1225 0.1416 -0.1483 | 0.046 | 0.062 | 0.068 | -0.065 | -0.056 | 0.054 | 0.059 |
| 112.2 | A | -0.0431 0.0876 -0.0497 | 0.006 | 0.023 | 0.007 | -0.013 | 0.006 | -0.011 | 0.012 |
| 113.0 | A | 0.0096 -0.0695 0.1570 | 0.000 | 0.014 | 0.073 | -0.032 | 0.004 | -0.002 | 0.029 |
| 114.2 | A | 0.0056 0.0265 -0.1257 | 0.000 | 0.002 | 0.046 | -0.010 | -0.002 | 0.000 | 0.016 |
| 115.6 | A | -0.0505 -0.0724 -0.0800 | 0.007 | 0.015 | 0.018 | 0.016 | 0.011 | 0.010 | 0.013 |
| 117.8 | A | -0.2133 0.3329 0.0472 | 0.124 | 0.303 | 0.006 | 0.043 | -0.028 | -0.194 | 0.145 |
| 119.7 | A | 0.2233 -0.1338 -0.2300 | 0.132 | 0.047 | 0.140 | 0.082 | -0.136 | -0.079 | 0.107 |
| 121.3 | A | -0.0138 0.0724 0.1239 | 0.000 | 0.014 | 0.040 | 0.023 | -0.004 | -0.003 | 0.018 |
| 121.9 | A | -0.0751 0.2148 0.0971 | 0.014 | 0.118 | 0.024 | 0.053 | -0.019 | -0.041 | 0.052 |
| 122.6 | A | -0.0385 0.1890 0.1652 | 0.004 | 0.090 | 0.069 | 0.079 | -0.016 | -0.018 | 0.054 |
| 126.3 | A | -0.0163 -0.3434 0.0702 | 0.001 | 0.281 | 0.012 | -0.057 | -0.003 | 0.013 | 0.098 |
| 127.8 | A | -0.0266 -0.1951 0.0982 | 0.002 | 0.089 | 0.022 | -0.045 | -0.006 | 0.012 | 0.038 |
| 128.5 | A | 0.1258 -0.0597 -0.1248 | 0.036 | 0.008 | 0.036 | 0.017 | -0.036 | -0.017 | 0.027 |
| 130.9 | A | 0.0431 -0.0511 -0.0936 | 0.004 | 0.006 | 0.019 | 0.011 | -0.009 | -0.005 | 0.010 |
| 131.1 | A | -0.0520 0.0971 -0.1609 | 0.006 | 0.021 | 0.057 | -0.035 | 0.018 | -0.011 | 0.028 |
| 132.5 | A | 0.2249 -0.0316 -0.2253 | 0.109 | 0.002 | 0.110 | 0.015 | -0.110 | -0.015 | 0.074 |
| 135.3 | A | 0.1346 -0.1119 0.0799 | 0.038 | 0.026 | 0.013 | -0.019 | 0.022 | -0.031 | 0.026 |
| 135.9 | A | 0.0296 -0.0526 -0.1103 | 0.002 | 0.006 | 0.025 | 0.012 | -0.007 | -0.003 | 0.011 |
| 137.1 | A | 0.1122 0.0760 -0.0467 | 0.025 | 0.012 | 0.004 | -0.007 | -0.011 | 0.017 | 0.014 |
| 138.0 | A | 0.0021 -0.0805 -0.0222 | 0.000 | 0.013 | 0.001 | 0.004 | 0.000 | 0.000 | 0.005 |
| 142.0 | A | -0.0782 0.0403 0.0249 | 0.012 | 0.003 | 0.001 | 0.002 | -0.004 | -0.006 | 0.005 |
| 142.8 | A | 0.1310 0.2164 -0.1647 | 0.032 | 0.087 | 0.050 | -0.066 | -0.040 | 0.053 | 0.057 |
| 144.0 | A | -0.0182 -0.0855 0.0793 | 0.001 | 0.013 | 0.012 | -0.012 | -0.003 | 0.003 | 0.009 |
| 144.7 | A | 0.0334 0.0151 -0.0739 | 0.002 | 0.000 | 0.010 | -0.002 | -0.004 | 0.001 | 0.004 |
| 146.7 | A | 0.0450 0.1412 -0.1741 | 0.004 | 0.035 | 0.053 | -0.043 | -0.014 | 0.011 | 0.031 |
| 149.5 | A | -0.0608 -0.0419 0.0923 | 0.006 | 0.003 | 0.014 | -0.007 | -0.010 | 0.004 | 0.008 |
| 150.6 | A | -0.0847 0.0732 0.1951 | 0.012 | 0.009 | 0.064 | 0.024 | -0.028 | -0.010 | 0.028 |
| 153.7 | A | -0.0179 0.0829 -0.0547 | 0.001 | 0.011 | 0.005 | -0.007 | 0.002 | -0.002 | 0.005 |
| 155.7 | A | 0.0084 0.1051 -0.0037 | 0.000 | 0.017 | 0.000 | -0.001 | 0.000 | 0.001 | 0.006 |
| 157.3 | A | -0.0296 0.0072 -0.0606 | 0.001 | 0.000 | 0.006 | -0.001 | 0.003 | 0.000 | 0.002 |
| 158.5 | A | -0.0367 -0.1014 0.0286 | 0.002 | 0.016 | 0.001 | -0.004 | -0.002 | 0.006 | 0.006 |
| 160.2 | A | 0.0442 0.0015 -0.0695 | 0.003 | 0.000 | 0.007 | 0.000 | -0.005 | 0.000 | 0.003 |
| 165.3 | A | 0.0434 0.0513 -0.0236 | 0.003 | 0.004 | 0.001 | -0.002 | -0.001 | 0.003 | 0.002 |
| 165.7 | A | 0.0413 0.0324 -0.0022 | 0.002 | 0.001 | 0.000 | 0.000 | 0.000 | 0.002 | 0.001 |
| 167.7 | A | 0.0329 -0.0166 0.0335 | 0.001 | 0.000 | 0.002 | -0.001 | 0.001 | -0.001 | 0.001 |
| 169.8 | A | 0.1460 -0.1202 -0.1148 | 0.028 | 0.019 | 0.017 | 0.018 | -0.022 | -0.023 | 0.022 |
| 176.9 | A | -0.0172 0.0797 0.0395 | 0.000 | 0.008 | 0.002 | 0.004 | -0.001 | -0.002 | 0.003 |
| 183.3 | A | 0.0325 0.0038 -0.1784 | 0.001 | 0.000 | 0.036 | -0.001 | -0.007 | 0.000 | 0.012 |
| 263.7 | A | -0.0300 0.0389 0.1212 | 0.000 | 0.001 | 0.008 | 0.003 | -0.002 | -0.001 | 0.003 |
| 267.9 | A | 0.0691 -0.0320 -0.0544 | 0.003 | 0.001 | 0.002 | 0.001 | -0.002 | -0.001 | 0.002 |
| 274.8 | A | 0.0050 -0.0394 0.0198 | 0.000 | 0.001 | 0.000 | 0.000 | 0.000 | 0.000 | 0.000 |
| 279.4 | A | 0.0035 -0.0089 -0.0163 | 0.000 | 0.000 | 0.000 | 0.000 | 0.000 | 0.000 | 0.000 |
| 286.3 | A | -0.0109 0.0052 0.0356 | 0.000 | 0.000 | 0.001 | 0.000 | 0.000 | 0.000 | 0.000 |
| 291.8 | A | 0.0454 0.0019 0.0162 | 0.001 | 0.000 | 0.000 | 0.000 | 0.000 | 0.000 | 0.000 |
| 298.0 | A | 0.0285 0.0075 0.0038 | 0.000 | 0.000 | 0.000 | 0.000 | 0.000 | 0.000 | 0.000 |
| 303.1 | A | 0.0017 0.0094 -0.0201 | 0.000 | 0.000 | 0.000 | 0.000 | 0.000 | 0.000 | 0.000 |
| 308.8 | A | 0.0347 0.0136 0.0065 | 0.000 | 0.000 | 0.000 | 0.000 | 0.000 | 0.000 | 0.000 |
| 314.5 | A | -0.0312 0.0345 -0.0539 | 0.000 | 0.000 | 0.001 | -0.001 | 0.001 | 0.000 | 0.001 |
| 316.3 | A | 0.0722 0.0441 0.0189 | 0.002 | 0.001 | 0.000 | 0.000 | 0.001 | 0.001 | 0.001 |
| 318.6 | A | -0.4763 -0.0245 -0.3263 | 0.085 | 0.000 | 0.040 | 0.003 | 0.058 | 0.004 | 0.042 |
| 324.8 | A | 0.2851 0.0019 0.2233 | 0.029 | 0.000 | 0.018 | 0.000 | 0.023 | 0.000 | 0.016 |
| 329.0 | A | 0.0763 -0.0364 0.0935 | 0.002 | 0.000 | 0.003 | -0.001 | 0.003 | -0.001 | 0.002 |
| 329.5 | A | 0.3433 0.2800 0.0628 | 0.041 | 0.027 | 0.001 | 0.006 | 0.008 | 0.034 | 0.023 |
| 331.5 | A | 0.0473 -0.1055 0.1224 | 0.001 | 0.004 | 0.005 | -0.004 | 0.002 | -0.002 | 0.003 |
| 335.3 | A | 0.2022 0.2572 -0.0277 | 0.014 | 0.022 | 0.000 | -0.002 | -0.002 | 0.018 | 0.012 |
| 338.1 | A | -0.2419 -0.0092 -0.1669 | 0.019 | 0.000 | 0.009 | 0.001 | 0.013 | 0.001 | 0.010 |
| 346.2 | A | 0.3424 0.0549 0.2484 | 0.037 | 0.001 | 0.020 | 0.004 | 0.027 | 0.006 | 0.019 |
| 354.3 | A | -0.3133 -0.1345 -0.1329 | 0.030 | 0.005 | 0.005 | 0.005 | 0.013 | 0.013 | 0.014 |
| 357.3 | A | -0.0847 0.0403 0.0556 | 0.002 | 0.000 | 0.001 | 0.001 | -0.001 | -0.001 | 0.001 |
| 365.8 | A | -0.1254 -0.1249 -0.1530 | 0.004 | 0.004 | 0.007 | 0.005 | 0.005 | 0.004 | 0.005 |

With ε∞, the static permittivity is:

```
 8.628  -0.559  -3.063
-0.559  11.454   0.807
-3.063   0.807   9.839
```

Its principal values are 6.11, 10.83 and 12.98, with a mean of 9.97, of which the lattice gives 67%. It is the value at fixed cell shape, harmonic and at 0 K.

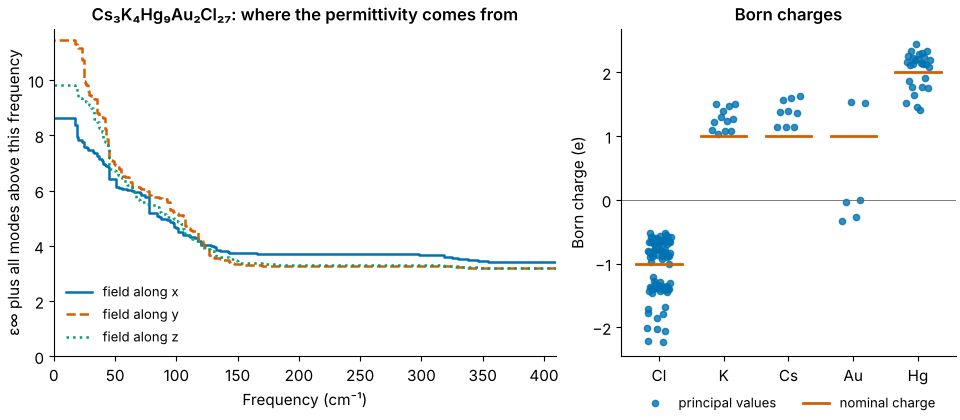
Left: the diagonal entries of the permittivity of ordering F1-2 (P1), as ε∞ plus what each real polar mode adds, summed from the highest mode down, so that they reach the static values at zero frequency. Right: the three principal values of the Born charge of each site, by element.

#### Longitudinal modes

A long longitudinal wave of polarisation carries its own field, which stiffens it. For a wave along the unit vector q, the dynamical matrix gains 4π(e²/4πε₀) (q·p)(q·p)′/(V q·ε∞·q) between any two polar modes. The table has the polar modes' frequencies in cm⁻¹, in order, without that field and for waves along each axis. A row needn't be one mode throughout, since the field mixes them.

| No field | q along x | q along y | q along z |
| --- | --- | --- | --- |
| 16.9 | 17.1 | 17.0 | 17.0 |
| 18.8 | 19.3 | 18.9 | 19.0 |
| 20.0 | 20.1 | 20.1 | 20.2 |
| 20.5 | 20.6 | 20.5 | 20.5 |
| 22.8 | 22.8 | 23.0 | 22.8 |
| 24.4 | 24.7 | 25.0 | 24.5 |
| 25.1 | 25.1 | 25.4 | 25.1 |
| 26.6 | 26.6 | 26.7 | 26.6 |
| 27.3 | 27.4 | 27.4 | 27.4 |
| 28.0 | 28.1 | 28.2 | 28.0 |
| 29.1 | 29.1 | 29.3 | 29.2 |
| 30.5 | 30.5 | 30.6 | 30.6 |
| 32.2 | 32.3 | 32.3 | 32.3 |
| 33.0 | 33.1 | 33.0 | 33.5 |
| 35.0 | 35.0 | 35.3 | 35.0 |
| 35.3 | 35.4 | 35.7 | 35.4 |
| 36.8 | 36.8 | 37.1 | 36.8 |
| 37.1 | 37.3 | 37.1 | 37.3 |
| 38.0 | 38.0 | 38.0 | 38.1 |
| 39.0 | 39.1 | 39.0 | 39.2 |
| 40.1 | 40.3 | 40.1 | 40.3 |
| 40.5 | 40.6 | 40.5 | 40.8 |
| 41.5 | 41.5 | 41.5 | 41.6 |
| 41.9 | 42.0 | 42.2 | 42.0 |
| 43.0 | 43.0 | 43.5 | 43.1 |
| 44.4 | 44.5 | 44.7 | 44.5 |
| 44.9 | 44.9 | 45.0 | 44.9 |
| 45.1 | 46.4 | 46.5 | 46.9 |
| 46.9 | 46.9 | 47.3 | 47.3 |
| 47.5 | 47.6 | 47.8 | 47.8 |
| 48.8 | 48.8 | 49.3 | 49.0 |
| 49.6 | 49.6 | 49.9 | 49.6 |
| 51.0 | 52.0 | 51.5 | 51.4 |
| 52.3 | 52.4 | 52.3 | 52.6 |
| 53.1 | 53.4 | 53.3 | 53.2 |
| 53.8 | 53.9 | 53.8 | 53.9 |
| 54.9 | 54.9 | 55.6 | 55.1 |
| 55.8 | 56.0 | 56.5 | 56.0 |
| 57.9 | 57.9 | 58.0 | 58.5 |
| 58.9 | 58.9 | 58.9 | 58.9 |
| 59.5 | 59.5 | 59.5 | 59.8 |
| 61.4 | 61.4 | 62.1 | 61.7 |
| 63.6 | 63.8 | 63.7 | 63.6 |
| 63.9 | 64.0 | 65.2 | 64.5 |
| 65.2 | 65.4 | 65.3 | 65.3 |
| 66.8 | 66.8 | 66.8 | 68.3 |
| 69.1 | 69.2 | 69.1 | 69.3 |
| 70.1 | 70.2 | 70.1 | 71.0 |
| 71.0 | 71.2 | 71.3 | 71.1 |
| 74.3 | 74.4 | 74.3 | 74.3 |
| 76.1 | 76.2 | 76.3 | 76.5 |
| 77.3 | 79.5 | 78.0 | 77.5 |
| 79.6 | 80.6 | 80.4 | 79.7 |
| 83.4 | 83.4 | 83.4 | 83.4 |
| 83.9 | 84.6 | 83.9 | 84.2 |
| 85.9 | 86.1 | 85.9 | 86.8 |
| 87.1 | 87.1 | 87.1 | 87.2 |
| 87.6 | 87.9 | 87.6 | 87.8 |
| 88.0 | 88.5 | 88.1 | 88.5 |
| 91.8 | 91.8 | 91.8 | 91.9 |
| 92.0 | 92.2 | 92.3 | 92.6 |
| 93.4 | 93.4 | 93.4 | 93.7 |
| 94.5 | 95.1 | 96.0 | 94.5 |
| 97.0 | 97.1 | 97.6 | 97.1 |
| 98.4 | 99.0 | 98.7 | 98.6 |
| 99.4 | 100.0 | 99.6 | 99.8 |
| 101.7 | 103.3 | 102.1 | 102.1 |
| 104.0 | 104.0 | 104.0 | 104.1 |
| 105.1 | 106.0 | 105.3 | 105.6 |
| 106.2 | 107.1 | 106.3 | 107.1 |
| 107.5 | 107.7 | 109.1 | 109.0 |
| 110.0 | 110.2 | 110.4 | 110.1 |
| 110.9 | 111.7 | 111.7 | 111.6 |
| 112.2 | 112.4 | 112.6 | 112.3 |
| 113.0 | 113.0 | 113.3 | 113.7 |
| 114.2 | 114.2 | 114.2 | 115.1 |
| 115.6 | 115.7 | 115.7 | 116.2 |
| 117.8 | 118.6 | 119.2 | 117.9 |
| 119.7 | 121.3 | 120.3 | 120.7 |
| 121.3 | 121.6 | 121.3 | 121.6 |
| 121.9 | 122.5 | 122.3 | 122.2 |
| 122.6 | 123.9 | 124.1 | 125.0 |
| 126.3 | 126.3 | 127.4 | 126.6 |
| 127.8 | 127.8 | 128.5 | 128.0 |
| 128.5 | 129.1 | 130.7 | 129.2 |
| 130.9 | 130.9 | 131.0 | 130.9 |
| 131.1 | 131.1 | 132.5 | 131.6 |
| 132.5 | 134.2 | 134.6 | 134.8 |
| 135.3 | 135.9 | 135.8 | 135.6 |
| 135.9 | 136.4 | 136.8 | 137.0 |
| 137.1 | 138.0 | 137.8 | 138.0 |
| 138.0 | 139.2 | 140.0 | 139.1 |
| 142.0 | 142.2 | 142.1 | 142.1 |
| 142.8 | 144.0 | 143.9 | 143.6 |
| 144.0 | 144.5 | 144.7 | 144.4 |
| 144.7 | 145.3 | 145.9 | 145.2 |
| 146.7 | 147.0 | 149.3 | 148.3 |
| 149.5 | 149.7 | 150.3 | 149.8 |
| 150.6 | 151.5 | 152.8 | 153.5 |
| 153.7 | 153.7 | 154.8 | 155.7 |
| 155.7 | 155.8 | 157.3 | 156.5 |
| 157.3 | 157.4 | 157.6 | 158.3 |
| 158.5 | 158.6 | 160.2 | 159.0 |
| 160.2 | 160.3 | 163.0 | 161.7 |
| 165.3 | 165.3 | 165.5 | 165.3 |
| 165.7 | 165.8 | 166.2 | 165.7 |
| 167.7 | 167.8 | 167.8 | 167.8 |
| 169.8 | 170.9 | 172.3 | 171.0 |
| 176.9 | 177.0 | 177.9 | 177.0 |
| 183.3 | 183.3 | 183.3 | 185.5 |
| 263.7 | 263.8 | 263.8 | 264.1 |
| 267.9 | 268.0 | 267.9 | 267.9 |
| 274.8 | 274.8 | 274.8 | 274.8 |
| 279.4 | 279.4 | 279.4 | 279.4 |
| 286.3 | 286.3 | 286.3 | 286.4 |
| 291.8 | 291.9 | 291.8 | 291.8 |
| 298.0 | 298.0 | 298.0 | 298.0 |
| 303.1 | 303.1 | 303.1 | 303.1 |
| 308.8 | 308.9 | 308.8 | 308.8 |
| 314.5 | 314.5 | 314.5 | 314.5 |
| 316.3 | 316.3 | 316.3 | 316.3 |
| 318.6 | 320.8 | 318.6 | 320.2 |
| 324.8 | 325.9 | 324.8 | 325.9 |
| 329.0 | 329.0 | 329.0 | 329.2 |
| 329.5 | 331.3 | 330.6 | 329.7 |
| 331.5 | 331.9 | 331.8 | 331.9 |
| 335.3 | 336.0 | 337.1 | 335.3 |
| 338.1 | 339.5 | 338.2 | 338.7 |
| 346.2 | 348.5 | 346.2 | 347.5 |
| 354.3 | 356.6 | 354.6 | 354.7 |
| 357.3 | 358.2 | 357.4 | 357.4 |
| 365.8 | 366.3 | 366.2 | 366.4 |

The Lyddane–Sachs–Teller relation checks the bookkeeping: the product of the squared frequencies with the field, over that without it, has to equal ε(0)/ε∞ along q. Along x the product is 2.521, and 8.628/3.423 = 2.521. Along y the product is 3.574, and 11.454/3.205 = 3.574. Along z the product is 3.077, and 9.839/3.198 = 3.077.

Over all directions the highest polar vibration reaches 368 cm⁻¹, against 366 without the field.

#### Error bars

The mean of ε∞ is 3.28 ± 0.02. Worked out again, it changes by 0.013 with ε∞ raised by the program's estimate of its error.

The mean static permittivity is 9.97 ± 0.80. Worked out again, it changes by 0.022 with every frequency raised by 0.07%, as the tests moved the first frozen mode, with its noise added in quadrature; by 0.793 with the Born charges raised by the program's estimate of their error; by 0.013 with ε∞ raised by the program's estimate of its error. In quadrature those give 0.793.

The error bars are numerical, and rounded up. They leave out the functional's own error, which is usually the larger, and all effects of temperature.

### Ordering F1-4 (P1)

#### The electrons' response

A steady field polarises the electrons while the nuclei stay where they are. Density-functional perturbation theory gives that response, local fields included, here in r²SCAN in our DFT code, starting from a mesh of 2×2×2 k-points. The cell is the one that was relaxed for the vibrations, in r²SCAN+rVV10, and the axes are its Cartesian ones. The gap in this run is 2.70 eV.

It printed the following, with the sites numbered from 0 in the order Cl1, Cl2, Cl3, Cl4, Cl5, Cl6, Cl7, Cl8, Cl9, Cl10, Cl11, Cl12, Cl13, Cl14, Cl15, Cl16, Cl17, Cl18, Cl19, Cl20, Cl21, Cl22, Cl23, Cl24, Cl25, Cl26, Cl27, K1, K2, K3, K4, Cs1, Cs2, Cs3, Au1, Au2, Hg1, Hg2, Hg3, Hg4, Hg5, Hg6, Hg7, Hg8, Hg9.

```
  ε∞ (high-frequency dielectric tensor):
        3.417147     0.088318     0.067346
        0.088318     3.184077     0.159801
        0.067346     0.159801     3.198734
  Born effective charges Z* (e; rows j = field, columns β = displacement):
    site 0:
        -1.14787    0.13751    0.53125
         0.18075   -1.88371   -0.02622
         0.52961   -0.05173   -1.50205
    site 1:
        -1.09390   -0.13903    0.61440
        -0.00148   -1.89576    0.21753
         0.57646    0.24674   -1.63910
    site 2:
        -0.76515   -0.18395    0.14776
        -0.19237   -1.38937    0.05133
         0.16847    0.12866   -0.59811
    site 3:
        -1.22129   -0.01707   -0.19798
         0.00900   -0.71889   -0.11577
        -0.25012   -0.13796   -0.99290
    site 4:
        -1.22875    0.07900   -0.26169
         0.08365   -0.61701   -0.06037
        -0.22648   -0.05298   -1.04928
    site 5:
        -0.85070   -0.27103    0.21854
        -0.35191   -1.20569    0.08751
         0.24762    0.10873   -0.82861
    site 6:
        -1.27982   -0.00321   -0.21796
         0.02783   -0.72972   -0.13034
        -0.21376   -0.13956   -0.94742
    site 7:
        -0.91895   -0.20177   -0.23809
        -0.11393   -0.69454   -0.10010
        -0.16999   -0.12196   -0.99493
    site 8:
        -0.93924   -0.16445   -0.23060
        -0.15484   -0.67092   -0.17133
        -0.18605   -0.12751   -1.04390
    site 9:
        -0.95411   -0.21402   -0.24957
        -0.18271   -0.70792   -0.16393
        -0.14155   -0.11306   -0.95989
    site 10:
        -1.07234   -0.25495   -0.40867
        -0.13313   -0.72049   -0.18525
        -0.25119   -0.19319   -1.00414
    site 11:
        -1.20966    0.11558    0.58841
         0.13899   -1.84231    0.00077
         0.59246   -0.03597   -1.53314
    site 12:
        -1.16390   -0.03946   -0.22446
        -0.03820   -0.73637   -0.15372
        -0.28826   -0.18428   -0.99121
    site 13:
        -1.22423    0.03603   -0.16913
        -0.04330   -0.74932   -0.05213
        -0.24508   -0.05439   -0.71103
    site 14:
        -1.28293   -0.03184   -0.33155
        -0.07086   -0.71337   -0.15837
        -0.26172   -0.09941   -0.79696
    site 15:
        -1.25070    0.02627   -0.15579
        -0.08230   -0.75684   -0.04585
        -0.20839   -0.04710   -0.70146
    site 16:
        -1.19857    0.07822   -0.24065
         0.11138   -0.79285   -0.07034
        -0.36373   -0.08514   -0.94810
    site 17:
        -1.25366   -0.02102   -0.21691
         0.04755   -0.70674   -0.09386
        -0.22658   -0.12905   -0.95254
    site 18:
        -1.09264    0.20357    0.63238
         0.08795   -1.98059   -0.11992
         0.62166   -0.14518   -1.59749
    site 19:
        -0.79966   -0.20144    0.16789
        -0.20523   -1.32965    0.01327
         0.18181    0.09474   -0.61756
    site 20:
        -1.16889    0.13073    0.51007
         0.07569   -1.84558   -0.10229
         0.54802   -0.12230   -1.51749
    site 21:
        -1.02673    0.07826   -0.29733
         0.02514   -0.76169   -0.12703
        -0.43402   -0.09818   -0.92615
    site 22:
        -1.23736    0.00966   -0.20138
         0.03882   -0.71157   -0.07920
        -0.24515   -0.10680   -0.94390
    site 23:
        -0.83563   -0.22701    0.18625
        -0.33848   -1.23389    0.09021
         0.24631    0.12140   -0.81435
    site 24:
        -1.22506    0.06185   -0.21316
        -0.01227   -0.72742   -0.17044
        -0.27111   -0.16888   -1.16178
    site 25:
        -1.16338   -0.01989   -0.23042
        -0.00615   -0.72485   -0.13710
        -0.26053   -0.17067   -0.97431
    site 26:
        -1.15382    0.02000   -0.32508
        -0.00757   -0.79312   -0.16089
        -0.22449   -0.11710   -0.76084
    site 27:
         1.36979   -0.08150    0.03351
         0.00005    1.09837    0.10187
         0.06821    0.01512    1.28990
    site 28:
         1.36268   -0.03562    0.14345
        -0.04107    1.13422    0.07449
         0.14073    0.03008    1.32214
    site 29:
         1.42421   -0.02777    0.13721
        -0.01506    1.12660    0.10116
         0.08401    0.09033    1.28911
    site 30:
         1.43931   -0.02665    0.13361
        -0.01358    1.13248    0.09431
         0.10133    0.09098    1.28050
    site 31:
         1.43664   -0.06499    0.15727
        -0.06343    1.19236    0.11623
         0.15370    0.07383    1.41233
    site 32:
         1.42627   -0.17554    0.20436
        -0.06924    1.27993    0.06630
         0.11427    0.01811    1.44075
    site 33:
         1.44395   -0.17550    0.19939
        -0.06331    1.25330    0.06809
         0.13376    0.01617    1.44555
    site 34:
         0.38280    0.75800   -0.02203
         0.88772    0.88976   -0.22966
        -0.03557   -0.30667   -0.05872
    site 35:
         0.38556    0.73569   -0.00997
         0.83612    0.92278   -0.29075
        -0.07745   -0.34915   -0.12294
    site 36:
         2.01176    0.41228   -0.07202
         0.15552    1.79847    0.22479
        -0.20903    0.30749    2.05645
    site 37:
         2.10209   -0.10491    0.06967
        -0.11128    1.97755    0.14764
         0.01398    0.19670    2.08457
    site 38:
         2.02431   -0.07993    0.08867
        -0.08388    2.04530    0.21093
         0.21794    0.13884    1.92621
    site 39:
         2.12797   -0.14113    0.09358
        -0.15179    2.17897    0.37657
         0.16687    0.30772    1.98539
    site 40:
         2.24723   -0.01678   -0.23489
         0.04157    1.98496    0.15642
         0.05397    0.28129    1.73486
    site 41:
         2.05729    0.37902   -0.02580
         0.08999    1.86744    0.22347
        -0.16244    0.26885    2.10088
    site 42:
         2.15381   -0.11791   -0.01893
        -0.10852    1.90340    0.17578
         0.00700    0.21117    2.05863
    site 43:
         2.21538   -0.13770   -0.05567
        -0.07757    1.98717    0.16065
        -0.01805    0.20175    2.18044
    site 44:
         2.14788   -0.08560   -0.00794
        -0.10427    1.86710    0.18553
         0.00254    0.20951    2.08258
  Z* charge neutrality: 9.825e-2 e pre-enforcement
  solved inside a basis spanned on kpoints, on 4×4×4 k-points, taken by the longest dipole's decay: ε∞ is read to err by 1.3e-2, Z* by 1.3e-1 e
```

From the change between its meshes, our DFT code puts the error of ε∞ at 0.013 and that of the charges at 0.13 e.

The principal values of the electronic permittivity ε∞ are 3.031, 3.270 and 3.499, with a mean of 3.267. Their square roots, 1.741, 1.808 and 1.871, are the refractive indices well below the gap and above the vibrations.

#### Born charges

A Born charge Z*(αβ) is the dipole along α that appears for each Å that the atom moves along β, which is also the force along β in a field along α. The charges have to sum to zero over the cell. Our DFT code's raw ones missed that by 0.098 e, which it took off itself. The printed tensors come to the following in e, for one atom of each site:

| Site | Atoms | Mean | Principal values of the symmetric part |
| --- | --- | --- | --- |
| Cl1 | 1 | -1.511 | -2.01 -1.76 -0.76 |
| Cl2 | 1 | -1.543 | -2.20 -1.72 -0.71 |
| Cl3 | 1 | -0.918 | -1.46 -0.79 -0.50 |
| Cl4 | 1 | -0.978 | -1.37 -0.91 -0.66 |
| Cl5 | 1 | -0.965 | -1.40 -0.91 -0.59 |
| Cl6 | 1 | -0.962 | -1.46 -0.87 -0.56 |
| Cl7 | 1 | -0.986 | -1.39 -0.92 -0.64 |
| Cl8 | 1 | -0.869 | -1.23 -0.77 -0.61 |
| Cl9 | 1 | -0.885 | -1.28 -0.78 -0.59 |
| Cl10 | 1 | -0.874 | -1.26 -0.77 -0.59 |
| Cl11 | 1 | -0.932 | -1.47 -0.71 -0.62 |
| Cl12 | 1 | -1.528 | -2.03 -1.80 -0.75 |
| Cl13 | 1 | -0.964 | -1.38 -0.88 -0.64 |
| Cl14 | 1 | -0.895 | -1.30 -0.77 -0.62 |
| Cl15 | 1 | -0.931 | -1.44 -0.77 -0.58 |
| Cl16 | 1 | -0.903 | -1.31 -0.77 -0.64 |
| Cl17 | 1 | -0.980 | -1.40 -0.89 -0.65 |
| Cl18 | 1 | -0.971 | -1.37 -0.89 -0.65 |
| Cl19 | 1 | -1.557 | -2.19 -1.81 -0.67 |
| Cl20 | 1 | -0.916 | -1.41 -0.83 -0.51 |
| Cl21 | 1 | -1.511 | -2.03 -1.72 -0.79 |
| Cl22 | 1 | -0.905 | -1.35 -0.82 -0.54 |
| Cl23 | 1 | -0.964 | -1.36 -0.88 -0.66 |
| Cl24 | 1 | -0.961 | -1.44 -0.86 -0.58 |
| Cl25 | 1 | -1.038 | -1.45 -1.02 -0.65 |
| Cl26 | 1 | -0.954 | -1.35 -0.88 -0.63 |
| Cl27 | 1 | -0.903 | -1.30 -0.85 -0.55 |
| K1 | 1 | 1.253 | 1.07 1.29 1.39 |
| K2 | 1 | 1.273 | 1.09 1.24 1.49 |
| K3 | 1 | 1.280 | 1.07 1.28 1.49 |
| K4 | 1 | 1.284 | 1.07 1.28 1.50 |
| Cs1 | 1 | 1.347 | 1.11 1.35 1.58 |
| Cs2 | 1 | 1.382 | 1.16 1.39 1.60 |
| Cs3 | 1 | 1.381 | 1.15 1.38 1.62 |
| Au1 | 1 | 0.405 | -0.31 -0.01 1.53 |
| Au2 | 1 | 0.395 | -0.32 -0.03 1.53 |
| Hg1 | 1 | 1.956 | 1.45 2.17 2.24 |
| Hg2 | 1 | 2.055 | 1.81 2.13 2.22 |
| Hg3 | 1 | 1.999 | 1.71 2.11 2.18 |
| Hg4 | 1 | 2.097 | 1.65 2.20 2.44 |
| Hg5 | 1 | 1.989 | 1.60 2.10 2.27 |
| Hg6 | 1 | 2.009 | 1.58 2.17 2.28 |
| Hg7 | 1 | 2.039 | 1.75 2.11 2.25 |
| Hg8 | 1 | 2.128 | 1.86 2.17 2.35 |
| Hg9 | 1 | 2.033 | 1.73 2.13 2.23 |

The mean Born charges are -1.05 on Cl (nominally -1), +1.27 on K (nominally +1), +1.37 on Cs (nominally +1), +0.40 on Au (nominally +1) and +2.03 on Hg (nominally +2). A Born charge differs from the ion's own charge because electrons shift along the bonds as their lengths change. The nominal charges are only those assumed for the formula, and needn't be the ions' own.

#### The lattice's part

In a slow field the ions move too, along the modes that were calculated for the vibrations at Γ. A mode with the mass-weighted eigenvector e has the dipole p(α) = Σ Z*(αβ) e(β)/√m, summed over the atoms, and adds 4π(e²/4πε₀) p(α) p(β)/(V ω²) to the permittivity, where e²/4πε₀ = 14.400 eV Å.

For the mode that adds most, at 115 cm⁻¹ (A), |p|² is 0.33482 e²/amu, ω² is 0.04868 eV/Å²/amu and V is 1299.98 Å³. So it adds 4π × 14.400 × 0.33482/(1299.98 × 0.04868) = 0.957 to the trace, or 0.319 to the mean. All the real modes that carry a dipole follow.

| cm⁻¹ | Symmetry | Dipole p (e/√amu) | Δε xx | yy | zz | yz | xz | xy | Mean |
| --- | --- | --- | --- | --- | --- | --- | --- | --- | --- |
| 16.6 | A | -0.0390 0.0085 0.0200 | 0.209 | 0.010 | 0.055 | 0.023 | -0.107 | -0.046 | 0.091 |
| 19.5 | A | -0.0380 -0.0202 0.0240 | 0.145 | 0.041 | 0.057 | -0.048 | -0.091 | 0.077 | 0.081 |
| 19.9 | A | 0.0101 0.0589 -0.0127 | 0.010 | 0.331 | 0.015 | -0.071 | -0.012 | 0.057 | 0.119 |
| 22.4 | A | -0.0272 0.0631 0.0203 | 0.056 | 0.300 | 0.031 | 0.097 | -0.042 | -0.129 | 0.129 |
| 23.0 | A | -0.0136 -0.0138 0.0218 | 0.013 | 0.014 | 0.034 | -0.022 | -0.021 | 0.013 | 0.020 |
| 24.0 | A | -0.0635 -0.0755 0.0450 | 0.265 | 0.375 | 0.133 | -0.224 | -0.188 | 0.315 | 0.258 |
| 24.6 | A | -0.0006 0.0185 0.0272 | 0.000 | 0.021 | 0.046 | 0.031 | -0.001 | -0.001 | 0.023 |
| 25.5 | A | 0.0271 0.0986 -0.0410 | 0.043 | 0.566 | 0.098 | -0.235 | -0.065 | 0.155 | 0.235 |
| 26.2 | A | -0.0190 -0.0353 -0.0118 | 0.020 | 0.068 | 0.008 | 0.023 | 0.012 | 0.037 | 0.032 |
| 26.8 | A | 0.0192 0.0273 -0.0084 | 0.019 | 0.039 | 0.004 | -0.012 | -0.009 | 0.028 | 0.021 |
| 29.2 | A | 0.0158 0.0136 -0.0366 | 0.011 | 0.008 | 0.059 | -0.022 | -0.026 | 0.010 | 0.026 |
| 29.8 | A | 0.0106 -0.0130 0.0372 | 0.005 | 0.007 | 0.059 | -0.021 | 0.017 | -0.006 | 0.024 |
| 31.2 | A | 0.0243 -0.0460 -0.0162 | 0.023 | 0.082 | 0.010 | 0.029 | -0.015 | -0.043 | 0.038 |
| 33.5 | A | -0.0281 0.0798 0.0772 | 0.027 | 0.214 | 0.201 | 0.207 | -0.073 | -0.075 | 0.147 |
| 34.1 | A | 0.0108 -0.0153 -0.0119 | 0.004 | 0.008 | 0.005 | 0.006 | -0.004 | -0.005 | 0.005 |
| 35.5 | A | 0.0383 0.0164 -0.0582 | 0.044 | 0.008 | 0.102 | -0.029 | -0.067 | 0.019 | 0.051 |
| 35.7 | A | -0.1000 0.0045 0.1195 | 0.297 | 0.001 | 0.425 | 0.016 | -0.355 | -0.013 | 0.241 |
| 36.4 | A | 0.0409 0.0587 -0.0723 | 0.048 | 0.098 | 0.149 | -0.121 | -0.084 | 0.069 | 0.099 |
| 36.5 | A | 0.0365 -0.1200 -0.0264 | 0.038 | 0.409 | 0.020 | 0.090 | -0.027 | -0.124 | 0.156 |
| 37.8 | A | -0.0323 0.1071 0.0386 | 0.028 | 0.303 | 0.039 | 0.109 | -0.033 | -0.091 | 0.123 |
| 39.4 | A | -0.0403 0.0845 0.0702 | 0.040 | 0.174 | 0.120 | 0.145 | -0.069 | -0.083 | 0.111 |
| 40.7 | A | -0.0031 -0.0121 0.0747 | 0.000 | 0.003 | 0.127 | -0.021 | -0.005 | 0.001 | 0.044 |
| 41.0 | A | 0.0178 0.0453 -0.0293 | 0.007 | 0.046 | 0.019 | -0.030 | -0.012 | 0.018 | 0.024 |
| 41.8 | A | -0.0259 0.1199 -0.0013 | 0.015 | 0.312 | 0.000 | -0.003 | 0.001 | -0.067 | 0.109 |
| 42.1 | A | 0.0091 -0.0569 -0.0255 | 0.002 | 0.069 | 0.014 | 0.031 | -0.005 | -0.011 | 0.028 |
| 44.0 | A | 0.0435 -0.0639 -0.0317 | 0.037 | 0.080 | 0.020 | 0.040 | -0.027 | -0.054 | 0.046 |
| 45.0 | A | 0.0345 -0.0240 -0.0455 | 0.022 | 0.011 | 0.039 | 0.020 | -0.029 | -0.015 | 0.024 |
| 46.1 | A | -0.0815 0.0982 0.0170 | 0.119 | 0.172 | 0.005 | 0.030 | -0.025 | -0.143 | 0.099 |
| 46.4 | A | -0.0941 0.0740 0.1726 | 0.156 | 0.096 | 0.524 | 0.225 | -0.286 | -0.122 | 0.259 |
| 47.4 | A | -0.0635 0.1133 0.0795 | 0.068 | 0.217 | 0.107 | 0.152 | -0.085 | -0.121 | 0.131 |
| 47.4 | A | 0.0481 0.0048 -0.0065 | 0.039 | 0.000 | 0.001 | -0.001 | -0.005 | 0.004 | 0.013 |
| 49.4 | A | 0.0880 -0.0781 -0.0457 | 0.120 | 0.095 | 0.032 | 0.055 | -0.062 | -0.107 | 0.082 |
| 51.0 | A | 0.0818 0.0266 -0.0861 | 0.098 | 0.010 | 0.108 | -0.033 | -0.103 | 0.032 | 0.072 |
| 52.5 | A | 0.0188 0.0304 -0.0247 | 0.005 | 0.013 | 0.008 | -0.010 | -0.006 | 0.008 | 0.009 |
| 52.8 | A | 0.0934 -0.0565 -0.0838 | 0.119 | 0.043 | 0.096 | 0.064 | -0.107 | -0.072 | 0.086 |
| 54.3 | A | -0.0221 0.0096 0.0091 | 0.006 | 0.001 | 0.001 | 0.001 | -0.003 | -0.003 | 0.003 |
| 54.7 | A | -0.0515 -0.0821 0.1210 | 0.034 | 0.085 | 0.185 | -0.126 | -0.079 | 0.054 | 0.101 |
| 55.9 | A | -0.0184 0.1067 0.0040 | 0.004 | 0.138 | 0.000 | 0.005 | -0.001 | -0.024 | 0.047 |
| 57.3 | A | -0.0917 -0.0477 0.1530 | 0.097 | 0.026 | 0.270 | -0.084 | -0.162 | 0.050 | 0.131 |
| 58.4 | A | -0.0182 -0.0086 0.1074 | 0.004 | 0.001 | 0.128 | -0.010 | -0.022 | 0.002 | 0.044 |
| 59.1 | A | -0.0025 0.0544 -0.0675 | 0.000 | 0.032 | 0.049 | -0.040 | 0.002 | -0.001 | 0.027 |
| 61.4 | A | 0.0167 -0.0845 0.1599 | 0.003 | 0.072 | 0.257 | -0.136 | 0.027 | -0.014 | 0.110 |
| 63.3 | A | -0.0374 0.1107 -0.0478 | 0.013 | 0.116 | 0.022 | -0.050 | 0.017 | -0.039 | 0.050 |
| 64.9 | A | 0.0129 -0.0942 0.0780 | 0.002 | 0.080 | 0.055 | -0.066 | 0.009 | -0.011 | 0.045 |
| 66.7 | A | -0.0614 0.0271 -0.0475 | 0.032 | 0.006 | 0.019 | -0.011 | 0.025 | -0.014 | 0.019 |
| 67.3 | A | -0.0339 -0.1600 0.0659 | 0.010 | 0.214 | 0.036 | -0.088 | -0.019 | 0.045 | 0.087 |
| 69.5 | A | -0.0762 -0.0919 0.0623 | 0.045 | 0.066 | 0.030 | -0.045 | -0.037 | 0.055 | 0.047 |
| 70.6 | A | 0.0045 -0.0176 -0.0298 | 0.000 | 0.002 | 0.007 | 0.004 | -0.001 | -0.001 | 0.003 |
| 70.9 | A | 0.0486 0.0360 -0.0822 | 0.018 | 0.010 | 0.051 | -0.022 | -0.030 | 0.013 | 0.026 |
| 74.2 | A | 0.0205 0.0535 -0.0142 | 0.003 | 0.020 | 0.001 | -0.005 | -0.002 | 0.008 | 0.008 |
| 75.5 | A | 0.0157 0.1350 -0.0348 | 0.002 | 0.121 | 0.008 | -0.031 | -0.004 | 0.014 | 0.044 |
| 76.5 | A | 0.0714 0.0193 0.0566 | 0.033 | 0.002 | 0.021 | 0.007 | 0.026 | 0.009 | 0.019 |
| 77.9 | A | -0.1166 -0.0257 -0.0321 | 0.085 | 0.004 | 0.006 | 0.005 | 0.023 | 0.019 | 0.032 |
| 80.8 | A | -0.0695 -0.0171 0.0066 | 0.028 | 0.002 | 0.000 | -0.001 | -0.003 | 0.007 | 0.010 |
| 81.7 | A | 0.3225 0.2109 0.1316 | 0.590 | 0.252 | 0.098 | 0.158 | 0.241 | 0.386 | 0.314 |
| 83.5 | A | -0.0675 0.0139 0.1024 | 0.025 | 0.001 | 0.057 | 0.008 | -0.038 | -0.005 | 0.028 |
| 85.8 | A | 0.0122 0.0411 0.1322 | 0.001 | 0.009 | 0.090 | 0.028 | 0.008 | 0.003 | 0.033 |
| 86.3 | A | -0.1550 -0.0216 -0.0324 | 0.122 | 0.002 | 0.005 | 0.004 | 0.026 | 0.017 | 0.043 |
| 90.6 | A | 0.1630 -0.0799 0.1165 | 0.123 | 0.029 | 0.063 | -0.043 | 0.088 | -0.060 | 0.072 |
| 91.5 | A | 0.0360 -0.0198 -0.0120 | 0.006 | 0.002 | 0.001 | 0.001 | -0.002 | -0.003 | 0.003 |
| 92.2 | A | 0.0554 -0.1297 -0.0989 | 0.014 | 0.075 | 0.044 | 0.057 | -0.024 | -0.032 | 0.044 |
| 93.3 | A | 0.0686 0.1728 0.0849 | 0.020 | 0.130 | 0.031 | 0.064 | 0.025 | 0.052 | 0.061 |
| 94.5 | A | -0.0720 0.0248 -0.0393 | 0.022 | 0.003 | 0.007 | -0.004 | 0.012 | -0.008 | 0.010 |
| 95.3 | A | -0.1234 0.0609 0.2291 | 0.063 | 0.015 | 0.219 | 0.058 | -0.118 | -0.031 | 0.099 |
| 96.7 | A | 0.0674 0.1099 -0.2325 | 0.018 | 0.049 | 0.219 | -0.104 | -0.063 | 0.030 | 0.095 |
| 98.9 | A | 0.0808 -0.0909 -0.0714 | 0.025 | 0.032 | 0.020 | 0.025 | -0.022 | -0.028 | 0.026 |
| 100.2 | A | -0.2159 0.0694 0.0635 | 0.176 | 0.018 | 0.015 | 0.017 | -0.052 | -0.057 | 0.070 |
| 103.0 | A | -0.0926 0.0104 0.0997 | 0.031 | 0.000 | 0.036 | 0.004 | -0.033 | -0.003 | 0.022 |
| 104.6 | A | -0.0029 -0.1824 0.0581 | 0.000 | 0.115 | 0.012 | -0.037 | -0.001 | 0.002 | 0.042 |
| 105.1 | A | 0.1116 -0.0297 -0.0908 | 0.043 | 0.003 | 0.028 | 0.009 | -0.035 | -0.011 | 0.025 |
| 107.4 | A | -0.0127 -0.0684 -0.1212 | 0.001 | 0.015 | 0.048 | 0.027 | 0.005 | 0.003 | 0.021 |
| 109.0 | A | -0.0324 0.1001 0.2051 | 0.003 | 0.032 | 0.134 | 0.065 | -0.021 | -0.010 | 0.056 |
| 109.7 | A | -0.0945 0.0128 -0.1382 | 0.028 | 0.001 | 0.060 | -0.006 | 0.041 | -0.004 | 0.030 |
| 111.6 | A | 0.0831 0.1005 -0.1750 | 0.021 | 0.031 | 0.093 | -0.053 | -0.044 | 0.025 | 0.048 |
| 112.6 | A | -0.0990 0.1174 0.1641 | 0.029 | 0.041 | 0.080 | 0.058 | -0.049 | -0.035 | 0.050 |
| 115.0 | A | 0.2851 -0.4837 -0.1401 | 0.232 | 0.669 | 0.056 | 0.194 | -0.114 | -0.394 | 0.319 |
| 116.5 | A | -0.1066 0.1561 0.0438 | 0.032 | 0.068 | 0.005 | 0.019 | -0.013 | -0.046 | 0.035 |
| 118.6 | A | 0.1902 -0.0156 -0.2016 | 0.097 | 0.001 | 0.109 | 0.008 | -0.103 | -0.008 | 0.069 |
| 119.0 | A | 0.0950 -0.1349 -0.1468 | 0.024 | 0.049 | 0.058 | 0.053 | -0.037 | -0.034 | 0.043 |
| 120.4 | A | -0.0873 -0.2575 -0.0067 | 0.020 | 0.173 | 0.000 | 0.004 | 0.002 | 0.059 | 0.064 |
| 120.9 | A | -0.0050 0.0307 0.1683 | 0.000 | 0.002 | 0.073 | 0.013 | -0.002 | 0.000 | 0.025 |
| 123.5 | A | 0.0306 0.0689 -0.1864 | 0.002 | 0.012 | 0.086 | -0.032 | -0.014 | 0.005 | 0.033 |
| 124.0 | A | -0.0540 -0.2491 0.0202 | 0.007 | 0.153 | 0.001 | -0.012 | -0.003 | 0.033 | 0.054 |
| 126.2 | A | 0.1307 -0.2572 -0.1098 | 0.041 | 0.157 | 0.029 | 0.067 | -0.034 | -0.080 | 0.075 |
| 128.7 | A | -0.0548 -0.1737 0.1934 | 0.007 | 0.069 | 0.085 | -0.077 | -0.024 | 0.022 | 0.054 |
| 130.0 | A | -0.0951 0.0520 0.1182 | 0.020 | 0.006 | 0.031 | 0.014 | -0.025 | -0.011 | 0.019 |
| 132.0 | A | -0.1274 0.0932 0.0865 | 0.035 | 0.019 | 0.016 | 0.018 | -0.024 | -0.026 | 0.023 |
| 133.2 | A | -0.0053 -0.0885 0.0531 | 0.000 | 0.017 | 0.006 | -0.010 | -0.001 | 0.001 | 0.008 |
| 135.5 | A | -0.0486 0.0180 -0.0877 | 0.005 | 0.001 | 0.016 | -0.003 | 0.009 | -0.002 | 0.007 |
| 136.3 | A | 0.0705 0.1129 -0.0827 | 0.010 | 0.026 | 0.014 | -0.019 | -0.012 | 0.016 | 0.017 |
| 137.5 | A | -0.0257 0.0350 -0.0888 | 0.001 | 0.002 | 0.016 | -0.006 | 0.005 | -0.002 | 0.007 |
| 138.9 | A | -0.0522 -0.0332 0.1466 | 0.005 | 0.002 | 0.042 | -0.010 | -0.015 | 0.003 | 0.017 |
| 140.0 | A | 0.0388 -0.0454 -0.0247 | 0.003 | 0.004 | 0.001 | 0.002 | -0.002 | -0.003 | 0.003 |
| 141.5 | A | -0.1737 -0.0707 0.3334 | 0.057 | 0.009 | 0.210 | -0.045 | -0.109 | 0.023 | 0.092 |
| 141.9 | A | 0.1275 0.0861 -0.0924 | 0.031 | 0.014 | 0.016 | -0.015 | -0.022 | 0.021 | 0.020 |
| 143.2 | A | 0.0137 0.1832 -0.0726 | 0.000 | 0.062 | 0.010 | -0.025 | -0.002 | 0.005 | 0.024 |
| 144.9 | A | 0.0037 -0.0688 -0.0140 | 0.000 | 0.009 | 0.000 | 0.002 | 0.000 | 0.000 | 0.003 |
| 147.5 | A | -0.0633 0.1033 0.0430 | 0.007 | 0.019 | 0.003 | 0.008 | -0.005 | -0.011 | 0.010 |
| 149.7 | A | -0.0612 0.1383 0.0506 | 0.006 | 0.032 | 0.004 | 0.012 | -0.005 | -0.014 | 0.014 |
| 150.0 | A | -0.0204 -0.0138 -0.0155 | 0.001 | 0.000 | 0.000 | 0.000 | 0.001 | 0.000 | 0.000 |
| 155.6 | A | 0.1101 -0.0333 -0.0289 | 0.019 | 0.002 | 0.001 | 0.002 | -0.005 | -0.006 | 0.007 |
| 157.2 | A | 0.0231 -0.0624 -0.0524 | 0.001 | 0.006 | 0.004 | 0.005 | -0.002 | -0.002 | 0.004 |
| 157.4 | A | -0.0099 -0.0437 -0.0486 | 0.000 | 0.003 | 0.004 | 0.003 | 0.001 | 0.001 | 0.002 |
| 160.5 | A | -0.0165 -0.0446 0.0885 | 0.000 | 0.003 | 0.012 | -0.006 | -0.002 | 0.001 | 0.005 |
| 163.6 | A | -0.0260 -0.1592 0.0828 | 0.001 | 0.036 | 0.010 | -0.019 | -0.003 | 0.006 | 0.015 |
| 166.2 | A | 0.0793 -0.0658 -0.0593 | 0.009 | 0.006 | 0.005 | 0.005 | -0.006 | -0.007 | 0.006 |
| 168.9 | A | -0.0209 -0.0116 -0.0461 | 0.001 | 0.000 | 0.003 | 0.001 | 0.001 | 0.000 | 0.001 |
| 171.4 | A | 0.0249 -0.1268 -0.0310 | 0.001 | 0.021 | 0.001 | 0.005 | -0.001 | -0.004 | 0.008 |
| 174.8 | A | 0.0877 -0.1079 -0.0478 | 0.010 | 0.014 | 0.003 | 0.006 | -0.005 | -0.012 | 0.009 |
| 180.1 | A | 0.0296 0.0052 -0.1362 | 0.001 | 0.000 | 0.022 | -0.001 | -0.005 | 0.000 | 0.008 |
| 264.6 | A | -0.0426 0.0602 0.1189 | 0.001 | 0.002 | 0.008 | 0.004 | -0.003 | -0.001 | 0.004 |
| 270.2 | A | 0.0551 -0.0270 -0.0040 | 0.002 | 0.000 | 0.000 | 0.000 | 0.000 | -0.001 | 0.001 |
| 275.2 | A | -0.0038 -0.0055 0.0381 | 0.000 | 0.000 | 0.001 | 0.000 | 0.000 | 0.000 | 0.000 |
| 279.2 | A | -0.0310 -0.0009 0.0108 | 0.000 | 0.000 | 0.000 | 0.000 | 0.000 | 0.000 | 0.000 |
| 288.0 | A | 0.0150 -0.0019 -0.0366 | 0.000 | 0.000 | 0.001 | 0.000 | 0.000 | 0.000 | 0.000 |
| 295.9 | A | 0.0330 0.0076 0.0010 | 0.000 | 0.000 | 0.000 | 0.000 | 0.000 | 0.000 | 0.000 |
| 298.5 | A | 0.0172 -0.0060 -0.0050 | 0.000 | 0.000 | 0.000 | 0.000 | 0.000 | 0.000 | 0.000 |
| 302.1 | A | -0.0380 0.0066 -0.0345 | 0.001 | 0.000 | 0.000 | 0.000 | 0.001 | 0.000 | 0.000 |
| 306.3 | A | -0.0165 0.0015 -0.0036 | 0.000 | 0.000 | 0.000 | 0.000 | 0.000 | 0.000 | 0.000 |
| 313.3 | A | 0.0239 0.0226 -0.0133 | 0.000 | 0.000 | 0.000 | 0.000 | 0.000 | 0.000 | 0.000 |
| 317.3 | A | 0.0137 -0.0063 0.0319 | 0.000 | 0.000 | 0.000 | 0.000 | 0.000 | 0.000 | 0.000 |
| 321.0 | A | -0.5476 -0.0385 -0.3811 | 0.110 | 0.001 | 0.053 | 0.005 | 0.077 | 0.008 | 0.055 |
| 326.8 | A | 0.2230 0.0390 0.1460 | 0.018 | 0.001 | 0.008 | 0.002 | 0.012 | 0.003 | 0.009 |
| 328.3 | A | -0.0352 -0.0132 -0.0023 | 0.000 | 0.000 | 0.000 | 0.000 | 0.000 | 0.000 | 0.000 |
| 331.6 | A | 0.1714 0.2998 -0.0816 | 0.010 | 0.031 | 0.002 | -0.008 | -0.005 | 0.018 | 0.014 |
| 332.1 | A | -0.2042 -0.1044 -0.0746 | 0.014 | 0.004 | 0.002 | 0.003 | 0.005 | 0.007 | 0.007 |
| 335.5 | A | 0.1905 0.2447 -0.0208 | 0.012 | 0.020 | 0.000 | -0.002 | -0.001 | 0.016 | 0.011 |
| 339.5 | A | -0.3020 -0.0343 -0.2030 | 0.030 | 0.000 | 0.014 | 0.002 | 0.020 | 0.003 | 0.015 |
| 350.5 | A | 0.4767 0.1315 0.3005 | 0.070 | 0.005 | 0.028 | 0.012 | 0.044 | 0.019 | 0.034 |
| 354.4 | A | 0.0206 0.0234 -0.0516 | 0.000 | 0.000 | 0.001 | 0.000 | 0.000 | 0.000 | 0.000 |
| 356.3 | A | 0.0147 -0.0711 -0.0865 | 0.000 | 0.002 | 0.002 | 0.002 | 0.000 | 0.000 | 0.001 |
| 360.5 | A | -0.0218 -0.0941 -0.0782 | 0.000 | 0.003 | 0.002 | 0.002 | 0.000 | 0.001 | 0.001 |

With ε∞, the static permittivity is:

```
 8.301  -0.400  -2.668
-0.400  11.019   0.479
-2.668   0.479   9.551
```

Its principal values are 6.19, 10.64 and 12.05, with a mean of 9.62, of which the lattice gives 66%. It is the value at fixed cell shape, harmonic and at 0 K.

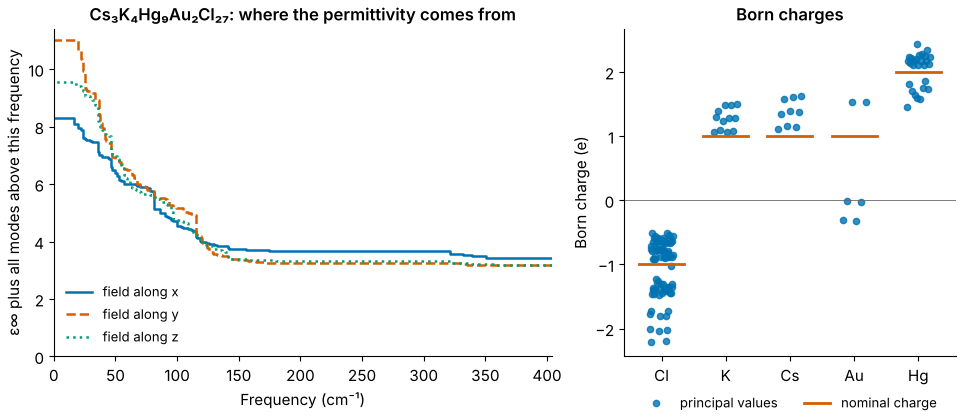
Left: the diagonal entries of the permittivity of ordering F1-4 (P1), as ε∞ plus what each real polar mode adds, summed from the highest mode down, so that they reach the static values at zero frequency. Right: the three principal values of the Born charge of each site, by element.

#### Longitudinal modes

A long longitudinal wave of polarisation carries its own field, which stiffens it. For a wave along the unit vector q, the dynamical matrix gains 4π(e²/4πε₀) (q·p)(q·p)′/(V q·ε∞·q) between any two polar modes. The table has the polar modes' frequencies in cm⁻¹, in order, without that field and for waves along each axis. A row needn't be one mode throughout, since the field mixes them.

| No field | q along x | q along y | q along z |
| --- | --- | --- | --- |
| 16.6 | 16.8 | 16.6 | 16.6 |
| 19.5 | 19.6 | 19.5 | 19.5 |
| 19.9 | 19.9 | 20.1 | 19.9 |
| 22.4 | 22.5 | 22.6 | 22.4 |
| 23.0 | 23.0 | 23.0 | 23.0 |
| 24.0 | 24.4 | 24.3 | 24.1 |
| 24.6 | 24.6 | 24.6 | 24.6 |
| 25.5 | 25.6 | 26.0 | 25.6 |
| 26.2 | 26.3 | 26.5 | 26.2 |
| 26.8 | 26.8 | 26.9 | 26.8 |
| 29.2 | 29.2 | 29.2 | 29.3 |
| 29.8 | 29.8 | 29.8 | 29.9 |
| 31.2 | 31.3 | 31.3 | 31.2 |
| 33.5 | 33.6 | 33.8 | 33.7 |
| 34.1 | 34.1 | 34.1 | 34.1 |
| 35.5 | 35.5 | 35.5 | 35.5 |
| 35.7 | 36.1 | 35.7 | 36.1 |
| 36.4 | 36.4 | 36.4 | 36.5 |
| 36.5 | 36.8 | 37.0 | 37.0 |
| 37.8 | 37.9 | 38.4 | 37.9 |
| 39.4 | 39.5 | 39.8 | 39.6 |
| 40.7 | 40.7 | 40.7 | 40.9 |
| 41.0 | 41.1 | 41.1 | 41.2 |
| 41.8 | 41.8 | 42.0 | 41.8 |
| 42.1 | 42.1 | 42.8 | 42.1 |
| 44.0 | 44.0 | 44.2 | 44.0 |
| 45.0 | 45.1 | 45.1 | 45.1 |
| 46.1 | 46.2 | 46.2 | 46.1 |
| 46.4 | 46.8 | 46.7 | 47.1 |
| 47.4 | 47.4 | 47.4 | 47.4 |
| 47.4 | 47.8 | 48.4 | 48.2 |
| 49.4 | 49.8 | 50.0 | 49.5 |
| 51.0 | 51.4 | 51.0 | 51.3 |
| 52.5 | 52.5 | 52.5 | 52.5 |
| 52.8 | 53.4 | 52.9 | 53.0 |
| 54.3 | 54.4 | 54.3 | 54.3 |
| 54.7 | 54.9 | 54.9 | 55.2 |
| 55.9 | 55.9 | 56.6 | 55.9 |
| 57.3 | 57.9 | 57.5 | 57.9 |
| 58.4 | 58.5 | 58.4 | 58.9 |
| 59.1 | 59.1 | 59.3 | 59.7 |
| 61.4 | 61.4 | 61.7 | 62.9 |
| 63.3 | 63.4 | 63.7 | 63.7 |
| 64.9 | 64.9 | 65.2 | 65.4 |
| 66.7 | 66.8 | 66.7 | 66.8 |
| 67.3 | 67.3 | 68.4 | 67.7 |
| 69.5 | 69.7 | 70.1 | 69.8 |
| 70.6 | 70.6 | 70.6 | 70.6 |
| 70.9 | 71.0 | 71.0 | 71.4 |
| 74.2 | 74.2 | 74.3 | 74.2 |
| 75.5 | 75.5 | 76.2 | 75.5 |
| 76.5 | 76.6 | 76.6 | 76.6 |
| 77.9 | 78.1 | 77.9 | 77.9 |
| 80.8 | 80.8 | 80.8 | 80.8 |
| 81.7 | 83.3 | 83.3 | 82.1 |
| 83.5 | 84.6 | 83.5 | 83.8 |
| 85.8 | 85.8 | 85.9 | 86.2 |
| 86.3 | 87.6 | 86.3 | 86.5 |
| 90.6 | 91.4 | 90.7 | 90.8 |
| 91.5 | 91.7 | 91.5 | 91.5 |
| 92.2 | 92.4 | 92.4 | 92.4 |
| 93.3 | 93.5 | 94.2 | 93.4 |
| 94.5 | 94.6 | 94.5 | 94.5 |
| 95.3 | 95.9 | 95.4 | 95.9 |
| 96.7 | 96.9 | 97.1 | 98.5 |
| 98.9 | 99.0 | 99.2 | 99.5 |
| 100.2 | 101.9 | 100.3 | 100.5 |
| 103.0 | 103.6 | 103.0 | 103.3 |
| 104.6 | 104.6 | 105.1 | 104.7 |
| 105.1 | 105.9 | 105.3 | 105.3 |
| 107.4 | 107.4 | 107.5 | 107.6 |
| 109.0 | 109.1 | 109.2 | 109.5 |
| 109.7 | 110.0 | 109.7 | 110.4 |
| 111.6 | 111.7 | 111.7 | 112.1 |
| 112.6 | 112.8 | 112.7 | 113.9 |
| 115.0 | 116.2 | 116.3 | 115.9 |
| 116.5 | 117.4 | 118.3 | 116.6 |
| 118.6 | 119.0 | 118.6 | 118.9 |
| 119.0 | 120.2 | 119.5 | 120.1 |
| 120.4 | 120.9 | 120.9 | 120.4 |
| 120.9 | 123.0 | 122.4 | 122.2 |
| 123.5 | 123.6 | 123.5 | 124.0 |
| 124.0 | 124.4 | 125.3 | 125.3 |
| 126.2 | 127.6 | 128.2 | 126.9 |
| 128.7 | 129.0 | 129.9 | 129.6 |
| 130.0 | 130.6 | 131.7 | 131.4 |
| 132.0 | 133.2 | 133.0 | 132.8 |
| 133.2 | 133.5 | 135.4 | 133.6 |
| 135.5 | 135.6 | 135.6 | 135.7 |
| 136.3 | 136.7 | 137.5 | 136.6 |
| 137.5 | 137.6 | 138.7 | 137.7 |
| 138.9 | 139.0 | 139.5 | 139.4 |
| 140.0 | 140.0 | 140.3 | 140.0 |
| 141.5 | 141.7 | 141.6 | 141.8 |
| 141.9 | 143.2 | 142.2 | 143.2 |
| 143.2 | 144.9 | 144.7 | 144.9 |
| 144.9 | 145.2 | 146.7 | 147.4 |
| 147.5 | 148.0 | 148.7 | 149.5 |
| 149.7 | 149.9 | 150.0 | 150.0 |
| 150.0 | 150.2 | 154.9 | 154.4 |
| 155.6 | 156.4 | 156.0 | 155.8 |
| 157.2 | 157.2 | 157.3 | 157.3 |
| 157.4 | 157.4 | 158.6 | 158.2 |
| 160.5 | 160.5 | 160.7 | 161.6 |
| 163.6 | 163.7 | 165.6 | 164.6 |
| 166.2 | 166.5 | 167.6 | 166.8 |
| 168.9 | 168.9 | 168.9 | 169.2 |
| 171.4 | 171.5 | 173.0 | 171.6 |
| 174.8 | 175.1 | 177.3 | 174.9 |
| 180.1 | 180.2 | 180.1 | 181.6 |
| 264.6 | 264.6 | 264.6 | 264.9 |
| 270.2 | 270.2 | 270.2 | 270.2 |
| 275.2 | 275.2 | 275.2 | 275.2 |
| 279.2 | 279.3 | 279.2 | 279.2 |
| 288.0 | 288.0 | 288.0 | 288.0 |
| 295.9 | 295.9 | 295.9 | 295.9 |
| 298.5 | 298.5 | 298.5 | 298.5 |
| 302.1 | 302.1 | 302.1 | 302.1 |
| 306.3 | 306.3 | 306.3 | 306.3 |
| 313.3 | 313.3 | 313.3 | 313.3 |
| 317.3 | 317.3 | 317.3 | 317.3 |
| 321.0 | 324.1 | 321.1 | 323.4 |
| 326.8 | 327.8 | 326.8 | 327.4 |
| 328.3 | 328.3 | 328.3 | 328.3 |
| 331.6 | 331.8 | 332.1 | 331.7 |
| 332.1 | 333.1 | 333.1 | 332.3 |
| 335.5 | 336.2 | 337.3 | 335.5 |
| 339.5 | 341.4 | 339.6 | 340.4 |
| 350.5 | 354.4 | 350.9 | 352.5 |
| 354.4 | 356.2 | 354.4 | 354.5 |
| 356.3 | 356.6 | 356.4 | 356.6 |
| 360.5 | 360.5 | 360.7 | 360.6 |

The Lyddane–Sachs–Teller relation checks the bookkeeping: the product of the squared frequencies with the field, over that without it, has to equal ε(0)/ε∞ along q. Along x the product is 2.429, and 8.301/3.417 = 2.429. Along y the product is 3.461, and 11.019/3.184 = 3.461. Along z the product is 2.986, and 9.551/3.199 = 2.986.

Over all directions the highest polar vibration reaches 361 cm⁻¹, against 360 without the field.

#### Error bars

The mean of ε∞ is 3.27 ± 0.02. Worked out again, it changes by 0.013 with ε∞ raised by the program's estimate of its error.

The mean static permittivity is 9.62 ± 0.76. Worked out again, it changes by 0.014 with every frequency raised by 0.02%, as the tests moved the first frozen mode, with its noise added in quadrature; by 0.757 with the Born charges raised by the program's estimate of their error; by 0.013 with ε∞ raised by the program's estimate of its error. In quadrature those give 0.757.

The error bars are numerical, and rounded up. They leave out the functional's own error, which is usually the larger, and all effects of temperature.

Weighted over these orderings, which stand for 100% of the polymorph, the mean of ε∞ is 3.28 ± 0.02, with a spread among them of 0.00, and that of the static permittivity is 9.9 ± 0.8, with a spread among them of 0.1.

```
Our DFT code, r²SCAN, ε∞ and the Born charges: 45 atoms (P1 at rest), 2×2×2 k-points, 500 eV, 148 s on one NVIDIA GB200 GPU
Our DFT code, HSE06, ε∞ and the Born charges: 45 atoms (P1 at rest), 2×2×1 k-points, 500 eV, 76.1 min on 16 CPU threads
Our DFT code, r²SCAN, ε∞ and the Born charges: 45 atoms (P1 at rest), 2×2×2 k-points, 500 eV, 5.4 min on one NVIDIA H100 GPU
Our DFT code, r²SCAN, ε∞ and the Born charges: 45 atoms (P1 at rest), 2×2×2 k-points, 500 eV, 153 s on one NVIDIA GB200 GPU
```

### Limits

The static value is harmonic, at 0 K and fixed cell shape, and leaves out any conduction by ions or electrons.

## Piezoelectricity, polarisation and second harmonics: polymorph F1 of Cs3K4Hg9Au2Cl27

Polymorph F1 of Cs3K4Hg9Au2Cl27 has several orderings, and each that is calculated stands for those nearest to it. At 300 K, ordering F1-1 (P1) stands for 51%, ordering F1-2 (P1) stands for 38% and ordering F1-4 (P1) stands for 10% of the polymorph.

### Ordering F1-1 (P1)

#### Strained cells

The point group 1 has no inversion centre, so a strain can polarise the crystal. The relaxed cell was strained in each of the six ways, in both senses, with the atoms held at their fractional places. Each cell gave its polarisation as a Berry phase, its stress and its forces, in r²SCAN+rVV10 in our DFT code, on a mesh of 3×3×2 k-points. Shears are engineering strains, and a positive stress is a tension. The phases are along the cell's three vectors, in cycles, and only their changes mean anything. For each cell our DFT code printed the axis, the mesh, and the electronic, ionic and total phases, and returned the stress in GPa, as xx, yy, zz, yz, xz and xy, and the forces in eV/Å:

```
strain xx +1%
b1 3×3×2 0.57173537 232.78586064 233.35759601
b2 3×3×2 0.78217399 236.65309176 237.43526574
b3 3×3×2 0.73970082 228.24803893 228.98773975
stress 0.8574 0.2808 0.3517 0.0612 0.2388 0.1177
Cl1 -0.01670 -0.00717 0.00871
Cl2 0.00090 -0.00004 -0.00202
Cl3 -0.06902 -0.07861 0.01512
Cl4 0.09549 0.00646 0.08017
Cl5 0.13200 0.01128 0.08260
Cl6 -0.07116 -0.08144 -0.00030
Cl7 -0.10626 -0.00350 -0.08346
Cl8 -0.07606 -0.05701 -0.07511
Cl9 -0.07080 -0.05014 -0.08071
Cl10 0.07773 0.06108 0.07892
Cl11 0.08792 0.05325 0.08775
Cl12 0.01644 0.01177 -0.01004
Cl13 0.12892 0.01871 0.08094
Cl14 0.21396 0.04983 0.03708
Cl15 0.11937 0.01152 0.07776
Cl16 -0.21328 -0.04159 -0.04043
Cl17 -0.12372 0.00128 -0.07602
Cl18 -0.10691 -0.00939 -0.07767
Cl19 0.00891 0.00598 -0.00567
Cl20 0.07899 0.08408 -0.00624
Cl21 0.00273 -0.00886 0.01087
Cl22 0.13873 0.00843 0.08553
Cl23 0.09944 0.00210 0.07741
Cl24 0.06499 0.07674 -0.00593
Cl25 -0.11004 -0.00207 -0.07124
Cl26 -0.10821 -0.02135 -0.08602
Cl27 -0.14824 -0.01167 -0.08336
K1 -0.00779 -0.00752 0.00969
K2 -0.00876 -0.00469 -0.00383
K3 0.00825 0.00428 -0.00593
K4 -0.00769 -0.00452 0.00645
Cs1 0.00058 -0.00189 -0.00454
Cs2 0.00146 0.00127 0.00311
Cs3 0.00003 0.00899 -0.00389
Au1 -0.00250 -0.00219 0.00677
Au2 0.00238 0.00326 -0.00393
Hg1 -0.00467 -0.00675 -0.00421
Hg2 -0.01071 0.00213 -0.01370
Hg3 -0.00312 0.00197 0.00589
Hg4 0.00873 -0.00617 -0.00823
Hg5 0.00123 -0.00732 -0.00087
Hg6 -0.01579 -0.00723 -0.00448
Hg7 0.00701 0.00287 0.01245
Hg8 -0.00159 -0.00524 0.00208
Hg9 -0.01316 -0.00090 -0.01147

strain xx -1%
b1 3×3×2 0.57304244 232.78586064 233.35890308
b2 3×3×2 0.78170477 236.65309176 237.43479652
b3 3×3×2 0.74010771 228.24803893 228.98814665
stress -0.9218 -0.2949 -0.3859 -0.0653 -0.2625 -0.1235
Cl1 0.01827 0.00721 -0.00908
Cl2 -0.00014 0.00071 0.00092
Cl3 0.06837 0.07944 -0.01701
Cl4 -0.09890 -0.00696 -0.08399
Cl5 -0.14298 -0.01219 -0.09211
Cl6 0.07128 0.08347 -0.00042
Cl7 0.11414 0.00313 0.09261
Cl8 0.07405 0.05777 0.07924
Cl9 0.07328 0.05423 0.08576
Cl10 -0.07996 -0.06595 -0.08238
Cl11 -0.08568 -0.05531 -0.09065
Cl12 -0.01608 -0.01037 0.00944
Cl13 -0.13888 -0.02091 -0.09032
Cl14 -0.23865 -0.05701 -0.04222
Cl15 -0.12696 -0.01411 -0.08608
Cl16 0.24035 0.04815 0.04633
Cl17 0.13343 -0.00303 0.08266
Cl18 0.11375 0.01048 0.08296
Cl19 -0.00979 -0.00581 0.00526
Cl20 -0.08015 -0.08535 0.00758
Cl21 -0.00113 0.00859 -0.01172
Cl22 -0.14756 -0.00752 -0.09419
Cl23 -0.10678 -0.00290 -0.08420
Cl24 -0.06659 -0.07928 0.00858
Cl25 0.11856 0.00362 0.07881
Cl26 0.11229 0.02338 0.09274
Cl27 0.16208 0.01256 0.09346
K1 0.00789 0.00945 -0.01130
K2 0.00639 0.00558 0.00322
K3 -0.00707 -0.00569 0.00775
K4 0.00699 0.00629 -0.00830
Cs1 -0.00054 0.00222 0.00462
Cs2 -0.00226 -0.00040 -0.00330
Cs3 0.00024 -0.01256 0.00426
Au1 0.00381 0.00218 -0.00791
Au2 -0.00109 -0.00106 0.00336
Hg1 0.00825 0.00976 0.00515
Hg2 0.01446 -0.00346 0.01645
Hg3 -0.00063 -0.00196 -0.00627
Hg4 -0.01139 0.00747 0.00938
Hg5 -0.00449 0.00595 0.00036
Hg6 0.01302 0.00584 0.00347
Hg7 -0.00959 -0.00334 -0.01511
Hg8 -0.00154 0.00743 -0.00245
Hg9 0.01795 0.00028 0.01462

strain yy +1%
b1 3×3×2 0.57312911 232.78586064 233.35898975
b2 3×3×2 0.78139366 236.65309176 237.43448542
b3 3×3×2 0.73997214 228.24803893 228.98801107
stress 0.2782 0.4376 0.1650 0.0263 0.0242 0.0849
Cl1 0.00500 -0.02436 0.00438
Cl2 -0.00020 -0.00098 -0.00074
Cl3 -0.10646 -0.13738 0.03202
Cl4 0.02611 0.01385 0.00660
Cl5 0.01541 -0.00208 0.00953
Cl6 -0.09439 -0.12675 0.01036
Cl7 -0.02021 -0.02187 -0.00263
Cl8 -0.04043 -0.03180 -0.03649
Cl9 -0.02702 -0.01539 -0.02644
Cl10 0.04281 0.03214 0.04165
Cl11 0.03083 0.01819 0.03500
Cl12 -0.00334 0.01772 -0.00029
Cl13 0.02054 -0.00483 0.00082
Cl14 0.01494 0.00753 -0.00164
Cl15 0.01771 -0.00893 0.00890
Cl16 -0.01670 -0.00405 0.00081
Cl17 -0.01778 -0.00661 -0.00583
Cl18 -0.02326 -0.00990 -0.00338
Cl19 -0.00127 0.01990 0.00028
Cl20 0.10521 0.13440 -0.01827
Cl21 0.00627 -0.02962 -0.00022
Cl22 0.01193 0.01152 0.00230
Cl23 0.01995 0.01981 0.00276
Cl24 0.09618 0.13317 -0.02467
Cl25 -0.01622 0.02470 -0.00601
Cl26 -0.01859 0.00664 -0.01078
Cl27 -0.00673 -0.00246 -0.00853
K1 -0.01303 -0.00441 -0.00684
K2 -0.01462 -0.00338 -0.00674
K3 0.01480 0.00062 0.00430
K4 -0.01055 -0.00718 -0.00820
Cs1 0.00284 -0.00336 0.00665
Cs2 -0.00275 0.00294 -0.00536
Cs3 0.01369 0.00480 0.00948
Au1 -0.00355 -0.00454 0.00533
Au2 0.00396 0.00264 -0.00665
Hg1 -0.00636 -0.00518 -0.00471
Hg2 0.01311 -0.01518 -0.00584
Hg3 -0.00917 0.00231 0.00555
Hg4 0.00842 0.00382 -0.00042
Hg5 -0.00699 -0.00805 -0.00263
Hg6 -0.00203 -0.00042 -0.00457
Hg7 -0.00767 0.01884 0.00816
Hg8 -0.00672 0.01151 0.00993
Hg9 0.00633 -0.00831 -0.00693

strain yy -1%
b1 3×3×2 0.57166777 232.78586064 233.35752841
b2 3×3×2 0.78247273 236.65309176 237.43556449
b3 3×3×2 0.73984114 228.24803893 228.98788007
stress -0.2978 -0.4751 -0.1772 -0.0287 -0.0244 -0.0826
Cl1 -0.00433 0.02768 -0.00522
Cl2 0.00094 0.00198 -0.00072
Cl3 0.11264 0.14231 -0.03564
Cl4 -0.02490 -0.01561 -0.00340
Cl5 -0.01707 0.00243 -0.01100
Cl6 0.10036 0.13217 -0.01144
Cl7 0.02068 0.02352 0.00323
Cl8 0.03840 0.02960 0.03783
Cl9 0.02914 0.01605 0.02780
Cl10 -0.04526 -0.03345 -0.04248
Cl11 -0.02717 -0.01704 -0.03372
Cl12 0.00413 -0.01840 -0.00017
Cl13 -0.02134 0.00568 -0.00075
Cl14 -0.01517 -0.00777 0.00174
Cl15 -0.01797 0.00963 -0.00882
Cl16 0.01924 0.00534 -0.00066
Cl17 0.01761 0.00644 0.00442
Cl18 0.02398 0.01122 0.00112
Cl19 0.00074 -0.02288 0.00059
Cl20 -0.11232 -0.13869 0.02027
Cl21 -0.00400 0.03393 0.00014
Cl22 -0.01052 -0.01145 -0.00258
Cl23 -0.02127 -0.02234 -0.00203
Cl24 -0.10446 -0.14040 0.02863
Cl25 0.01703 -0.02663 0.00584
Cl26 0.01574 -0.00799 0.00906
Cl27 0.00773 0.00224 0.00972
K1 0.01422 0.00530 0.00708
K2 0.01364 0.00433 0.00573
K3 -0.01488 -0.00108 -0.00374
K4 0.01083 0.00852 0.00811
Cs1 -0.00275 0.00417 -0.00757
Cs2 0.00220 -0.00217 0.00594
Cs3 -0.01499 -0.00758 -0.01075
Au1 0.00454 0.00460 -0.00613
Au2 -0.00251 0.00002 0.00627
Hg1 0.01038 0.00716 0.00572
Hg2 -0.01357 0.01940 0.00778
Hg3 0.00752 -0.00354 -0.00511
Hg4 -0.01033 -0.00275 0.00078
Hg5 0.00482 0.00619 0.00261
Hg6 -0.00150 -0.00122 0.00291
Hg7 0.00863 -0.02450 -0.00966
Hg8 0.00693 -0.01610 -0.01047
Hg9 -0.00576 0.01169 0.00877

strain zz +1%
b1 3×3×2 0.57190446 232.78586064 233.35776510
b2 3×3×2 0.78185473 236.65309176 237.43494648
b3 3×3×2 0.73983862 228.24803893 228.98787755
stress 0.3571 0.1678 0.4496 0.0573 0.1218 0.0583
Cl1 -0.00804 -0.01809 0.01169
Cl2 0.00273 -0.00098 -0.00421
Cl3 -0.00930 -0.01499 0.01394
Cl4 0.06695 0.00755 0.06200
Cl5 0.05626 0.01688 0.03202
Cl6 -0.01338 -0.00887 -0.00239
Cl7 -0.06262 0.00966 -0.03620
Cl8 -0.06623 -0.05952 -0.04660
Cl9 -0.06959 -0.04808 -0.06375
Cl10 0.05707 0.05184 0.03090
Cl11 0.05719 0.04181 0.04242
Cl12 0.00982 0.01768 -0.01306
Cl13 0.05132 0.01585 0.04256
Cl14 0.02553 0.00129 0.00171
Cl15 0.06208 0.00810 0.03784
Cl16 -0.01946 -0.00186 0.00503
Cl17 -0.04815 0.01128 -0.03655
Cl18 -0.06300 -0.00846 -0.05973
Cl19 0.00263 0.00714 -0.00635
Cl20 0.01217 0.00810 -0.01899
Cl21 0.00477 -0.01348 0.00697
Cl22 0.06789 -0.00785 0.04032
Cl23 0.06004 0.00064 0.05607
Cl24 0.01496 0.00805 0.00156
Cl25 -0.05223 -0.01046 -0.03330
Cl26 -0.06126 -0.01678 -0.04504
Cl27 -0.05884 -0.00717 -0.03378
K1 0.00091 0.00168 -0.00725
K2 0.00247 0.01081 0.00319
K3 0.00047 -0.00058 0.00797
K4 0.00018 0.00143 -0.00426
Cs1 -0.00014 0.00715 -0.00554
Cs2 0.00071 -0.00546 0.00497
Cs3 -0.00211 -0.00898 0.00131
Au1 -0.00129 0.00236 0.00826
Au2 0.00291 0.00140 -0.00377
Hg1 0.00731 0.00110 0.01085
Hg2 0.01242 0.00203 -0.00637
Hg3 -0.02721 0.00247 0.00522
Hg4 0.00440 -0.00172 -0.01262
Hg5 -0.00299 -0.00206 -0.00096
Hg6 0.00252 0.00341 0.00877
Hg7 -0.02412 0.00479 0.00157
Hg8 -0.01901 -0.00586 0.00120
Hg9 0.02325 -0.00327 0.00239

strain zz -1%
b1 3×3×2 0.57287327 232.78586064 233.35873390
b2 3×3×2 0.78202722 236.65309176 237.43511898
b3 3×3×2 0.73997475 228.24803893 228.98801369
stress -0.3800 -0.1743 -0.4843 -0.0564 -0.1230 -0.0572
Cl1 0.00972 0.01876 -0.01328
Cl2 -0.00218 0.00174 0.00313
Cl3 0.00638 0.01307 -0.01526
Cl4 -0.06819 -0.00782 -0.06004
Cl5 -0.05942 -0.01802 -0.03223
Cl6 0.01150 0.00798 0.00332
Cl7 0.06586 -0.01161 0.03665
Cl8 0.06661 0.06045 0.04637
Cl9 0.07527 0.05185 0.06473
Cl10 -0.06056 -0.05543 -0.02787
Cl11 -0.05442 -0.04169 -0.03812
Cl12 -0.00989 -0.01697 0.01330
Cl13 -0.05331 -0.01668 -0.04428
Cl14 -0.02762 -0.00124 -0.00146
Cl15 -0.06397 -0.00932 -0.03796
Cl16 0.02310 0.00257 -0.00569
Cl17 0.04907 -0.01373 0.03558
Cl18 0.06566 0.00882 0.05862
Cl19 -0.00359 -0.00751 0.00692
Cl20 -0.01089 -0.00596 0.02084
Cl21 -0.00234 0.01400 -0.00742
Cl22 -0.06900 0.01008 -0.04125
Cl23 -0.06394 -0.00082 -0.05640
Cl24 -0.01485 -0.00803 -0.00096
Cl25 0.05476 0.01252 0.03294
Cl26 0.06101 0.01746 0.04432
Cl27 0.06244 0.00727 0.03478
K1 -0.00167 -0.00243 0.00772
K2 -0.00639 -0.01300 -0.00640
K3 0.00137 0.00139 -0.00760
K4 -0.00177 -0.00199 0.00386
Cs1 0.00047 -0.00733 0.00605
Cs2 -0.00128 0.00680 -0.00593
Cs3 0.00278 0.00879 -0.00244
Au1 0.00226 -0.00270 -0.00887
Au2 -0.00143 0.00122 0.00305
Hg1 -0.00474 0.00109 -0.01045
Hg2 -0.01290 -0.00406 0.00835
Hg3 0.02679 -0.00147 -0.00537
Hg4 -0.00646 0.00190 0.01392
Hg5 0.00057 0.00005 0.00089
Hg6 -0.00725 -0.00584 -0.01125
Hg7 0.02604 -0.00375 -0.00247
Hg8 0.02024 0.00821 -0.00119
Hg9 -0.02384 0.00135 -0.00114

strain yz +2%
b1 3×3×2 0.57192702 232.78586064 233.35778766
b2 3×3×2 0.78196083 236.65309176 237.43505259
b3 3×3×2 0.73959984 228.24803893 228.98763877
stress 0.1203 0.0485 0.1056 0.2192 0.1099 0.0050
Cl1 -0.00204 0.00451 -0.01945
Cl2 0.00016 0.00224 -0.00173
Cl3 0.03865 0.06102 -0.02058
Cl4 0.04631 -0.00693 0.02523
Cl5 -0.00171 -0.00091 0.03074
Cl6 0.01803 0.01764 -0.00965
Cl7 -0.03136 0.00960 0.01709
Cl8 -0.07597 -0.06587 -0.10360
Cl9 -0.08049 -0.04788 -0.08357
Cl10 0.09152 0.07156 0.09156
Cl11 0.07899 0.06149 0.07374
Cl12 -0.00448 -0.00339 0.02073
Cl13 0.01082 -0.01799 0.02869
Cl14 0.04308 -0.00994 0.00133
Cl15 0.02112 -0.00324 0.02715
Cl16 -0.03161 0.00664 -0.00205
Cl17 -0.01952 0.00720 0.01759
Cl18 -0.03465 0.00818 -0.02341
Cl19 -0.00106 -0.00058 0.01839
Cl20 -0.02437 -0.03295 0.00480
Cl21 0.00427 -0.00076 -0.02416
Cl22 0.01866 -0.01240 -0.01234
Cl23 0.03135 -0.00930 0.00970
Cl24 -0.03752 -0.04945 0.01104
Cl25 0.00457 0.01556 -0.02240
Cl26 -0.00292 0.00543 -0.02975
Cl27 -0.00916 -0.00169 -0.01841
K1 0.00823 -0.01430 0.00541
K2 -0.01022 -0.00688 0.02349
K3 -0.00520 0.00535 -0.00182
K4 0.00293 -0.01685 0.00619
Cs1 0.00126 0.01474 0.01179
Cs2 0.00146 -0.01057 -0.01080
Cs3 -0.00815 0.01998 -0.01957
Au1 0.00495 0.00904 0.00476
Au2 -0.00467 -0.00815 -0.00344
Hg1 -0.00867 -0.00317 0.00168
Hg2 0.00382 -0.00778 0.02355
Hg3 0.00214 0.00816 0.00292
Hg4 -0.02004 -0.00341 -0.01167
Hg5 -0.00287 -0.00420 -0.00049
Hg6 -0.00353 -0.00094 -0.00142
Hg7 -0.00847 0.00466 -0.01430
Hg8 -0.00923 0.00621 -0.03364
Hg9 0.00560 0.00032 0.01070

strain yz -2%
b1 3×3×2 0.57284427 232.78586064 233.35870490
b2 3×3×2 0.78188628 236.65309176 237.43497803
b3 3×3×2 0.74017143 228.24803893 228.98821036
stress -0.1324 -0.0615 -0.1221 -0.2241 -0.1105 -0.0020
Cl1 0.00374 -0.00617 0.01855
Cl2 0.00066 -0.00142 -0.00011
Cl3 -0.04062 -0.06242 0.01982
Cl4 -0.04511 0.00645 -0.02005
Cl5 0.00050 0.00051 -0.03061
Cl6 -0.02129 -0.02048 0.00959
Cl7 0.03232 -0.00956 -0.01900
Cl8 0.07939 0.06677 0.10640
Cl9 0.08713 0.04991 0.08739
Cl10 -0.09893 -0.07515 -0.09423
Cl11 -0.07879 -0.06128 -0.07502
Cl12 0.00444 0.00632 -0.02124
Cl13 -0.01123 0.01951 -0.02880
Cl14 -0.04414 0.01013 0.00116
Cl15 -0.02113 0.00315 -0.02667
Cl16 0.03438 -0.00639 -0.00045
Cl17 0.01893 -0.01035 -0.02139
Cl18 0.03530 -0.00737 0.01949
Cl19 -0.00065 0.00284 -0.01580
Cl20 0.02618 0.03551 -0.00494
Cl21 -0.00110 0.00005 0.02242
Cl22 -0.01730 0.01597 0.01522
Cl23 -0.03313 0.00860 -0.00754
Cl24 0.03747 0.05017 -0.00977
Cl25 -0.00415 -0.01471 0.02175
Cl26 -0.00003 -0.00686 0.02753
Cl27 0.01045 0.00094 0.01852
K1 -0.00829 0.01635 -0.00734
K2 0.00801 0.00626 -0.02300
K3 0.00669 -0.00731 0.00417
K4 -0.00387 0.01810 -0.00906
Cs1 -0.00136 -0.01640 -0.01247
Cs2 -0.00179 0.01263 0.01106
Cs3 0.00824 -0.02292 0.02286
Au1 -0.00349 -0.00790 -0.00428
Au2 0.00554 0.00967 0.00214
Hg1 0.01228 0.00588 -0.00101
Hg2 -0.00298 0.00673 -0.02231
Hg3 -0.00449 -0.00695 -0.00238
Hg4 0.01892 0.00207 0.01177
Hg5 0.00055 0.00250 0.00029
Hg6 -0.00063 -0.00097 -0.00093
Hg7 0.00791 -0.00455 0.01479
Hg8 0.00890 -0.00600 0.03446
Hg9 -0.00345 -0.00185 -0.01099

strain xz +2%
b1 3×3×2 0.57173802 232.78586064 233.35759866
b2 3×3×2 0.78166834 236.65309176 237.43476009
b3 3×3×2 0.73967843 228.24803893 228.98771736
stress 0.4648 0.0426 0.2269 0.1068 0.4888 0.0596
Cl1 -0.00020 -0.02518 -0.01574
Cl2 -0.00390 0.00517 0.00107
Cl3 0.03364 0.05028 -0.01018
Cl4 0.13773 0.03047 0.09239
Cl5 0.13025 -0.00170 0.08667
Cl6 0.00974 0.02873 -0.01907
Cl7 -0.15061 -0.03000 -0.09702
Cl8 -0.13094 -0.07194 -0.10225
Cl9 -0.13109 -0.07282 -0.10792
Cl10 0.12501 0.08234 0.09176
Cl11 0.14481 0.06950 0.08261
Cl12 -0.00095 0.01687 0.00837
Cl13 0.13067 0.00253 0.08007
Cl14 0.07291 0.02844 0.02209
Cl15 0.14868 0.00240 0.10069
Cl16 -0.07942 -0.02140 -0.01715
Cl17 -0.13765 -0.01128 -0.07251
Cl18 -0.13673 -0.02339 -0.08645
Cl19 0.00612 0.01016 0.00037
Cl20 -0.01439 -0.03638 0.01655
Cl21 0.00488 -0.01377 0.01081
Cl22 0.16961 0.01321 0.10988
Cl23 0.13179 0.02061 0.08711
Cl24 -0.02212 -0.04858 0.02325
Cl25 -0.10316 0.00657 -0.07338
Cl26 -0.14080 0.00519 -0.09700
Cl27 -0.15673 -0.00147 -0.10339
K1 0.02273 0.01288 -0.00245
K2 -0.00287 -0.01065 0.01372
K3 -0.01648 -0.00931 0.00170
K4 0.01407 0.00361 -0.00032
Cs1 -0.00689 0.00077 0.00032
Cs2 0.00542 0.00066 0.00201
Cs3 -0.00765 -0.00893 -0.00167
Au1 0.00954 0.00632 0.00128
Au2 -0.00413 -0.00460 0.00290
Hg1 0.00170 0.00134 0.00845
Hg2 -0.01125 0.00398 0.02335
Hg3 -0.00903 0.00017 -0.03098
Hg4 -0.01742 -0.00967 -0.00205
Hg5 0.00135 -0.00078 0.00338
Hg6 -0.01002 -0.00309 0.00505
Hg7 0.00763 0.00191 -0.01862
Hg8 -0.00844 -0.00116 -0.03546
Hg9 -0.00539 0.00203 0.01779

strain xz -2%
b1 3×3×2 0.57303669 232.78586064 233.35889732
b2 3×3×2 0.78214544 236.65309176 237.43523719
b3 3×3×2 0.74012348 228.24803893 228.98816241
stress -0.5384 -0.0546 -0.2633 -0.1139 -0.5189 -0.0661
Cl1 0.00393 0.02636 0.01580
Cl2 0.00503 -0.00441 -0.00223
Cl3 -0.03676 -0.05150 0.00809
Cl4 -0.15256 -0.03489 -0.10351
Cl5 -0.14820 0.00059 -0.09607
Cl6 -0.01360 -0.03072 0.01800
Cl7 0.16682 0.03134 0.10918
Cl8 0.13871 0.07996 0.11248
Cl9 0.14498 0.08353 0.12157
Cl10 -0.13569 -0.09252 -0.09921
Cl11 -0.15328 -0.07801 -0.09218
Cl12 0.00015 -0.01614 -0.00976
Cl13 -0.14825 -0.00591 -0.09014
Cl14 -0.07442 -0.03001 -0.02071
Cl15 -0.16636 -0.00529 -0.11013
Cl16 0.08254 0.02332 0.01602
Cl17 0.15234 0.01056 0.08001
Cl18 0.15343 0.02798 0.09667
Cl19 -0.00869 -0.01041 -0.00124
Cl20 0.01719 0.03929 -0.01488
Cl21 -0.00281 0.01416 -0.01092
Cl22 -0.18878 -0.01391 -0.12137
Cl23 -0.14903 -0.02342 -0.09980
Cl24 0.02336 0.04864 -0.02123
Cl25 0.11902 -0.00516 0.08271
Cl26 0.15568 -0.00173 0.10749
Cl27 0.17723 0.00322 0.11309
K1 -0.02220 -0.01039 -0.00031
K2 0.00421 0.01071 -0.01479
K3 0.01652 0.00719 0.00142
K4 -0.01474 -0.00169 -0.00257
Cs1 0.00813 -0.00070 0.00018
Cs2 -0.00703 0.00036 -0.00246
Cs3 0.00839 0.00494 0.00397
Au1 -0.00754 -0.00627 -0.00172
Au2 0.00387 0.00668 -0.00413
Hg1 0.00070 0.00075 -0.00898
Hg2 0.01017 -0.00573 -0.02166
Hg3 0.01034 0.00020 0.03203
Hg4 0.01583 0.01128 0.00529
Hg5 -0.00384 -0.00136 -0.00357
Hg6 0.00605 0.00113 -0.00762
Hg7 -0.00547 -0.00260 0.01770
Hg8 0.01095 0.00372 0.03672
Hg9 0.00368 -0.00313 -0.01725

strain xy +2%
b1 3×3×2 0.57373004 232.78586064 233.35959068
b2 3×3×2 0.78374386 236.65309176 237.43683561
b3 3×3×2 0.73993796 228.24803893 228.98797689
stress 0.2279 0.1536 0.1091 0.0049 0.0626 0.3829
Cl1 -0.00177 0.00630 -0.00672
Cl2 0.00247 -0.00180 -0.00034
Cl3 -0.14374 -0.19458 0.04246
Cl4 0.02214 0.01613 0.03992
Cl5 0.01067 0.01107 -0.00436
Cl6 -0.15277 -0.17363 0.01901
Cl7 -0.00835 -0.00380 -0.02984
Cl8 -0.09710 -0.06451 -0.06917
Cl9 -0.08932 -0.04511 -0.07759
Cl10 0.11039 0.07181 0.09050
Cl11 0.08983 0.04660 0.07074
Cl12 0.00749 -0.00561 0.00061
Cl13 0.03500 0.01540 0.00714
Cl14 0.09997 -0.00674 0.03347
Cl15 0.02978 0.00811 0.00762
Cl16 -0.07573 -0.00449 -0.02196
Cl17 0.01465 0.00432 -0.00516
Cl18 -0.02582 -0.01652 -0.03147
Cl19 -0.00643 0.00741 0.01339
Cl20 0.15411 0.18589 -0.02877
Cl21 0.00494 0.00404 -0.00868
Cl22 0.00942 -0.00909 0.00994
Cl23 0.01196 0.00803 0.02805
Cl24 0.14407 0.17639 -0.03577
Cl25 0.00572 -0.01225 0.00893
Cl26 -0.04538 -0.00819 0.00006
Cl27 -0.02409 0.00835 -0.00280
K1 -0.01992 -0.02445 0.00512
K2 -0.00689 -0.02284 -0.00816
K3 0.01142 0.02593 -0.00347
K4 -0.01157 -0.01889 0.00007
Cs1 -0.00272 0.00491 -0.00039
Cs2 0.00174 -0.00428 0.00301
Cs3 0.02177 0.02655 -0.00608
Au1 0.00024 -0.00530 0.00342
Au2 0.00449 0.00877 -0.00638
Hg1 -0.01695 -0.01643 -0.01049
Hg2 0.02135 0.00946 0.01196
Hg3 0.01352 0.00007 0.00364
Hg4 -0.03646 -0.00139 -0.02034
Hg5 -0.01836 -0.00580 -0.00101
Hg6 -0.00921 -0.00138 -0.00320
Hg7 -0.00010 -0.00778 -0.00699
Hg8 -0.03829 -0.00131 -0.01771
Hg9 0.00382 0.01061 0.00779

strain xy -2%
b1 3×3×2 0.57100634 232.78586064 233.35686698
b2 3×3×2 0.78017615 236.65309176 237.43326790
b3 3×3×2 0.73988952 228.24803893 228.98792846
stress -0.2542 -0.1820 -0.1219 -0.0020 -0.0627 -0.3839
Cl1 0.00291 -0.00575 0.00530
Cl2 -0.00137 0.00242 -0.00130
Cl3 0.15850 0.21631 -0.05002
Cl4 -0.01876 -0.01584 -0.03675
Cl5 -0.00896 -0.01017 0.00432
Cl6 0.16919 0.19778 -0.02220
Cl7 0.00609 0.00380 0.03003
Cl8 0.10125 0.06605 0.07810
Cl9 0.09592 0.04740 0.08434
Cl10 -0.12045 -0.07762 -0.09939
Cl11 -0.09190 -0.04659 -0.07563
Cl12 -0.00685 0.00646 -0.00076
Cl13 -0.03375 -0.01406 -0.00788
Cl14 -0.10443 0.00481 -0.03323
Cl15 -0.02687 -0.00815 -0.00733
Cl16 0.08001 0.00582 0.02249
Cl17 -0.01739 -0.00407 0.00342
Cl18 0.02466 0.01580 0.02887
Cl19 0.00517 -0.00730 -0.01298
Cl20 -0.17201 -0.20946 0.03342
Cl21 -0.00231 -0.00417 0.00860
Cl22 -0.00606 0.00857 -0.00944
Cl23 -0.01146 -0.00847 -0.02639
Cl24 -0.16040 -0.20081 0.04323
Cl25 -0.00768 0.01231 -0.00979
Cl26 0.04019 0.00671 -0.00041
Cl27 0.02335 -0.00725 0.00366
K1 0.02065 0.02342 -0.00617
K2 0.00468 0.02092 0.00620
K3 -0.01101 -0.02417 0.00513
K4 0.01041 0.01895 -0.00111
Cs1 0.00411 -0.00344 0.00002
Cs2 -0.00277 0.00445 -0.00305
Cs3 -0.02066 -0.02727 0.00498
Au1 0.00137 0.00534 -0.00553
Au2 -0.00354 -0.00597 0.00672
Hg1 0.02242 0.02026 0.01231
Hg2 -0.01993 -0.00985 -0.01097
Hg3 -0.01632 0.00030 -0.00352
Hg4 0.03529 0.00139 0.02125
Hg5 0.01771 0.00377 0.00113
Hg6 0.00657 -0.00013 0.00182
Hg7 -0.00026 0.00744 0.00691
Hg8 0.03706 0.00140 0.01920
Hg9 -0.00236 -0.01129 -0.00758
```

A change of one cycle is a polarisation of one electron's charge times that vector over the volume. For the strain xy the phases change by 0.00272, 0.00357, 0.00005 over 4%. Multiplying by the unstrained vectors, dividing by 1294.84 Å³ and by the strain, and taking 1 e/Å² as 16.022 C/m² gives 0.007, 0.010, 0.000 C/m² along x, y and z. Here and below a 3×6 matrix has the polarisation along x, y and z as rows and the strains xx, yy, zz, yz, xz and xy as columns. With the atoms held, and averaged over the symmetry, the piezoelectric tensor e in C/m² is:

```
-0.007   0.008  -0.005  -0.002  -0.003   0.007
 0.004  -0.006  -0.001   0.001  -0.001   0.010
-0.004   0.001  -0.001  -0.003  -0.002   0.000
```

Real atoms don't stay put. The strain's forces on them, Λ, shift them by Φ⁻¹Λ, where Φ is the force constants, and the Born charges turn those shifts into a polarisation. The shifts, in Å for a strain of 1, are the following for one atom of each site, along x, y and z:

| Site | xx | yy | zz | yz | xz | xy |
| --- | --- | --- | --- | --- | --- | --- |
| Cl1 | -1.17 -0.52 -0.04 | 0.84 -0.28 1.25 | -0.85 -0.52 0.26 | -0.89 -0.13 -0.13 | -0.46 0.03 -0.48 | 0.63 0.01 0.16 |
| Cl2 | -0.39 -0.28 -0.11 | 0.74 -0.51 0.42 | 0.63 -0.10 0.30 | -0.04 -0.02 0.12 | -0.84 -0.01 -0.31 | -0.06 0.07 0.12 |
| Cl3 | -1.81 1.20 -0.67 | -1.95 -1.05 -0.07 | -0.46 1.43 1.35 | -0.38 0.73 -1.19 | 0.14 0.49 -0.08 | -0.62 -1.00 0.26 |
| Cl4 | 1.41 -0.09 -0.32 | 2.33 2.15 -1.67 | 0.10 0.46 -0.24 | 1.33 -0.24 -0.57 | 1.51 0.98 -0.53 | 0.85 1.21 -0.14 |
| Cl5 | 0.22 0.92 -0.15 | 0.18 -0.51 -0.42 | 0.25 3.75 -0.04 | -0.05 -0.42 0.92 | 0.18 -1.39 0.75 | 0.36 1.53 -0.31 |
| Cl6 | -1.60 0.08 -0.51 | -0.12 -0.69 -0.98 | -0.78 -0.11 -0.04 | -0.11 -0.88 -0.66 | -0.42 -0.03 -0.44 | -0.59 0.07 0.41 |
| Cl7 | -3.10 0.55 -0.50 | -1.04 -1.71 1.16 | -1.53 0.92 0.29 | -0.12 0.01 0.86 | -1.00 -0.16 -0.69 | -0.03 -0.48 0.33 |
| Cl8 | 0.85 -4.31 -0.93 | -0.46 -2.79 0.68 | 0.56 -3.40 -0.49 | 0.37 -2.09 -1.49 | -0.95 -0.57 0.07 | -0.85 -1.20 0.54 |
| Cl9 | 0.15 -3.33 0.66 | 0.22 -1.18 0.48 | -0.80 -2.36 0.33 | -0.39 -0.65 0.28 | -0.18 -1.72 0.07 | -0.36 -0.58 -0.31 |
| Cl10 | -0.43 1.59 -0.89 | -0.54 1.71 -0.51 | -0.08 1.70 -1.34 | 0.19 -0.31 -0.42 | 0.04 1.59 -0.21 | 0.21 0.72 0.03 |
| Cl11 | -0.58 3.81 0.23 | 0.21 3.31 -0.48 | -0.76 3.25 -0.57 | -0.39 3.05 -0.18 | 1.38 2.12 -1.45 | 0.58 1.21 -0.65 |
| Cl12 | 0.83 1.51 0.01 | -0.52 1.09 -0.46 | 0.45 -0.02 -0.67 | 0.91 -0.16 -0.23 | 0.38 0.09 -0.05 | -0.11 0.08 -0.14 |
| Cl13 | 1.38 2.91 1.73 | 0.64 2.27 -0.99 | 0.52 0.46 0.52 | -0.34 -0.88 2.23 | 0.86 -0.11 1.06 | 0.31 1.24 -0.91 |
| Cl14 | 2.74 3.91 -3.52 | 0.12 2.02 -2.32 | 0.38 0.57 -1.04 | 0.11 -0.36 -0.65 | 0.05 0.73 -0.04 | 0.74 -0.02 0.45 |
| Cl15 | 1.00 0.88 2.03 | 0.01 -0.39 1.40 | 1.49 0.69 0.18 | -0.44 -0.10 1.63 | -0.21 -0.73 2.97 | 0.24 1.08 -0.65 |
| Cl16 | -1.30 -1.96 1.04 | -0.40 -0.69 0.62 | -0.11 -1.55 1.75 | -0.29 0.29 0.03 | -0.26 -0.71 0.41 | -0.05 0.01 -0.11 |
| Cl17 | -1.18 -0.93 0.13 | -0.58 -1.42 1.69 | 0.20 1.29 -0.68 | -0.05 -0.24 0.57 | -0.61 -0.92 0.65 | -0.26 -0.54 0.29 |
| Cl18 | -0.90 0.48 0.57 | -0.95 -2.02 1.98 | -0.43 -0.35 -0.31 | 0.19 0.42 0.22 | -0.59 -0.04 -0.01 | -0.60 -0.92 0.35 |
| Cl19 | 0.27 0.47 0.00 | 0.78 0.31 -0.84 | -0.58 1.29 -0.20 | 0.92 0.41 0.26 | 1.92 0.32 -0.07 | 0.32 0.29 0.07 |
| Cl20 | 2.30 -0.36 2.09 | 1.62 1.64 0.04 | 0.75 -1.29 -1.67 | -0.37 -0.69 2.05 | -0.17 -0.41 1.37 | 0.91 1.35 -0.88 |
| Cl21 | 0.09 -0.96 0.24 | -1.14 -1.44 0.84 | 0.93 -0.90 -0.09 | -0.61 -0.12 -0.41 | -0.74 -0.65 0.48 | -0.46 -0.49 -0.08 |
| Cl22 | 0.84 0.49 -0.67 | 0.50 1.23 -1.85 | -0.09 -0.76 0.38 | -1.13 -0.32 -0.20 | -0.36 -0.24 0.04 | 0.27 0.45 -0.22 |
| Cl23 | 2.21 -0.63 0.81 | 0.92 0.87 -0.60 | 1.73 -0.67 0.85 | 0.17 -0.34 -0.02 | 0.80 0.15 0.23 | -0.34 0.50 -0.35 |
| Cl24 | 2.19 0.48 0.11 | 0.50 0.62 -0.07 | 0.88 0.51 0.59 | 0.05 0.02 0.27 | 0.37 -0.06 0.82 | 0.61 0.57 0.10 |
| Cl25 | -0.87 -1.35 0.53 | 0.23 1.11 0.17 | 0.21 -1.05 0.24 | 0.25 1.19 -0.48 | -0.61 -0.13 -0.40 | -0.65 -2.02 0.39 |
| Cl26 | -1.00 -0.92 -1.16 | 0.09 -0.94 1.34 | -1.11 -1.17 -0.68 | 0.99 0.97 -1.00 | -0.52 0.44 -0.72 | -0.16 -1.15 1.25 |
| Cl27 | -2.19 -1.15 -1.25 | -0.14 -1.02 -1.06 | -1.25 -0.36 -0.06 | 0.14 0.76 -2.59 | 0.14 1.37 -4.33 | 0.03 -0.94 0.02 |
| K1 | -1.52 -2.33 0.86 | -2.01 -2.13 -0.98 | -1.02 -0.12 -0.03 | -0.19 -1.02 -0.35 | 0.70 -0.38 0.14 | -0.83 -1.49 0.38 |
| K2 | -1.23 -1.52 0.19 | -1.82 -1.57 0.45 | 0.69 0.27 0.18 | -0.74 0.15 0.25 | -1.34 -1.00 0.00 | -1.33 -2.56 -0.15 |
| K3 | 1.16 1.59 -0.11 | 1.57 1.23 0.52 | 0.73 0.34 -0.10 | -0.01 0.61 0.61 | -0.35 -0.07 0.38 | 0.59 1.32 -0.03 |
| K4 | -0.72 -1.90 1.67 | -2.40 -1.55 -0.13 | 0.00 -1.30 0.13 | 0.47 -0.01 0.93 | 0.84 -0.14 0.71 | -1.46 -1.07 -0.34 |
| Cs1 | 0.50 -0.83 0.01 | -0.85 -1.34 0.83 | 0.86 0.43 -0.68 | 0.90 0.52 -0.25 | -0.74 -0.50 0.22 | -0.46 0.08 0.11 |
| Cs2 | -0.42 0.34 -0.42 | 0.43 0.45 -0.27 | -0.93 -0.36 0.53 | -0.81 -1.00 0.34 | 0.88 0.56 -0.20 | 0.46 0.01 0.09 |
| Cs3 | 1.00 3.60 -0.81 | 2.46 3.27 -0.27 | -0.01 0.45 -0.10 | 0.48 0.84 -0.70 | 0.35 0.59 -0.56 | 1.81 1.43 0.05 |
| Au1 | 0.30 -0.12 0.92 | 0.55 0.63 -0.18 | -0.08 -0.55 -0.32 | -0.24 -0.78 0.84 | -0.13 -0.31 0.52 | 0.12 0.74 -0.31 |
| Au2 | 0.19 0.84 -0.31 | -0.37 -0.47 -0.15 | 0.16 0.91 0.70 | 0.01 0.23 -0.52 | 0.31 0.09 0.14 | 0.05 -0.21 0.31 |
| Hg1 | 0.68 -2.00 -0.82 | -0.21 -0.73 -0.03 | 0.07 -1.26 -0.15 | 0.17 -1.33 -0.67 | -0.56 0.47 0.17 | 0.04 -0.47 0.04 |
| Hg2 | -1.13 -0.04 -0.91 | -0.11 -1.14 -0.13 | -0.40 1.36 -0.09 | 0.11 -0.39 0.67 | -0.34 -0.50 -0.07 | 0.10 0.49 0.13 |
| Hg3 | -0.85 -0.45 -0.66 | -0.40 -0.04 -0.65 | -1.53 -0.38 1.42 | -0.46 0.56 -1.38 | 0.26 0.49 -2.63 | 0.12 -0.11 -0.04 |
| Hg4 | 0.37 -0.16 0.48 | 0.06 -0.43 1.03 | 1.44 0.68 -1.25 | -0.21 -0.07 0.90 | -0.63 -0.37 2.05 | -0.18 0.41 -0.07 |
| Hg5 | 1.00 0.31 -1.67 | 0.01 0.06 -0.98 | 0.21 -0.45 0.03 | -0.09 -0.11 -0.26 | -0.10 0.03 0.30 | 0.28 0.20 0.12 |
| Hg6 | 0.03 -0.06 0.31 | 0.13 1.17 0.04 | -0.58 -0.04 0.12 | -0.48 1.17 0.17 | 0.53 0.00 -0.41 | 0.01 0.35 -0.40 |
| Hg7 | -0.27 0.17 -0.14 | 0.65 1.00 0.41 | -1.04 -0.08 0.06 | 0.73 0.42 -0.28 | 0.38 0.49 -0.45 | 0.52 -0.13 0.33 |
| Hg8 | 0.48 -0.71 1.10 | 0.20 0.31 0.33 | 0.83 -1.12 0.71 | 0.12 0.55 -0.32 | -0.15 0.16 0.18 | -0.54 -0.48 -0.06 |
| Hg9 | 0.47 0.79 0.84 | 0.02 -0.38 0.44 | 0.34 -0.50 -0.08 | 0.23 -0.23 0.79 | 0.25 -0.06 0.42 | -0.22 0.44 -0.17 |

They add this to e, in C/m²:

```
 0.020  -0.052  -0.010  -0.003   0.001  -0.023
-0.091  -0.027  -0.048   0.020   0.010  -0.014
-0.014   0.001   0.027   0.017   0.023  -0.003
```

So the whole tensor is:

```
 0.013  -0.043  -0.016  -0.005  -0.002  -0.016
-0.087  -0.033  -0.048   0.021   0.009  -0.004
-0.018   0.003   0.026   0.015   0.021  -0.003
```

Its largest entry has a size of 0.09 ± 0.01 C/m². Worked out again, it changes by 0.005 with the Born charges raised by the program's estimate of their error. With the field's response in HSE06 instead it is 0.09 C/m², which the error bar leaves out.

The same shifts lower the elastic constants by ΛᵀΦ⁻¹Λ/V, from a mean of 60.4 GPa for C₁₁, C₂₂ and C₃₃ with the atoms held to 27.4. At zero field, in GPa, they are:

```
29.9  12.1  12.6  -0.2   1.2  -1.6
12.1  23.9  11.9   1.7  -1.1  -3.6
12.6  11.9  28.3   2.0   0.4   0.8
-0.2   1.7   2.0   5.2  -0.1  -0.2
 1.2  -1.1   0.4  -0.1   7.1   0.8
-1.6  -3.6   0.8  -0.2   0.8   7.4
```

The response to a stress is d = e C⁻¹, in pC/N:

```
 1.48  -3.22   0.26  -0.12  -0.74  -3.37
-2.68  -0.01  -0.81   4.17   1.87  -1.05
-1.29  -0.10   1.36   2.21   3.17  -1.14
```

Over all directions, the largest longitudinal coefficient, the charge on two faces for a force across them, is 3.2 ± 0.3 pC/N, along (-0.64, -0.76, 0.12). Worked out again, it changes by 0.04 with every frequency raised by 0.07%, as the tests moved the first frozen mode, with its noise added in quadrature; by 0.26 with the Born charges raised by the program's estimate of their error. In quadrature those give 0.26. With the field's response in HSE06 instead it is 3.2 pC/N, which the error bar leaves out. The strained cells' mesh, cutoff and step weren't tested, and aren't in these error bars. In Kelvin's form, which doubles the shear constants, the lowest eigenvalue of the elastic constants is 9.2 GPa.

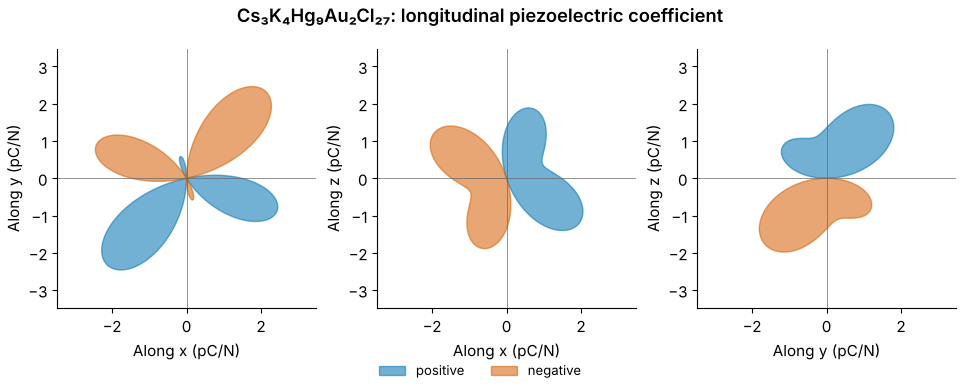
The longitudinal piezoelectric coefficient of ordering F1-1 (P1) in the three Cartesian planes. The distance from the centre is its size along that direction, and the colour its sign. A plane that looks empty has almost none.

#### Polarisation

The point group 1 is polar. A polarisation has a meaning only against a non-polar reference, and the nearest centrosymmetric arrangement that was found in this cell needs an atom to move by 2.65 Å, so none is given.

#### Second harmonics

Third-order perturbation theory in r²SCAN gives the electrons' static second-order susceptibility, half of which is the second-harmonic tensor. In pm/V, with the harmonic's polarisation as rows and the pump's pairs xx, yy, zz, yz, xz and xy as columns, it returned the susceptibility:

```
 0.0642  -0.4422   0.1619   0.1595  -0.1283  -0.2875
-0.2875   0.5575  -0.2762   0.1111   0.1595  -0.4422
-0.1283   0.1111  -0.5709  -0.2762   0.1619   0.1595
```

Halved and averaged over the symmetry, that is:

```
 0.032  -0.221   0.081   0.080  -0.064  -0.144
-0.144   0.279  -0.138   0.056   0.080  -0.221
-0.064   0.056  -0.285  -0.138   0.081   0.080
```

The largest static second-harmonic coefficient is d₃₃ = -0.285 ± 0.007 pm/V, and the root mean square for a powder is 0.257. That error bar is the program's own bound. These are the limits at long wavelength. The indices' dispersion, which decides whether the phases can be matched, isn't included.

### Ordering F1-2 (P1)

#### Strained cells

The point group 1 has no inversion centre, so a strain can polarise the crystal. The relaxed cell was strained in each of the six ways, in both senses, with the atoms held at their fractional places. Each cell gave its polarisation as a Berry phase, its stress and its forces, in r²SCAN+rVV10 in our DFT code, on a mesh of 3×3×2 k-points. Shears are engineering strains, and a positive stress is a tension. The phases are along the cell's three vectors, in cycles, and only their changes mean anything. For each cell our DFT code printed the axis, the mesh, and the electronic, ionic and total phases, and returned the stress in GPa, as xx, yy, zz, yz, xz and xy, and the forces in eV/Å:

```
strain xx +1%
b1 3×3×2 0.88931479 239.55697082 240.44628561
b2 3×3×2 -0.73988373 209.19809656 208.45821284
b3 3×3×2 0.77583014 228.20626548 228.98209561
stress 0.8565 0.2819 0.3511 0.0618 0.2390 0.1184
Cl1 -0.02027 -0.01228 0.01207
Cl2 0.00396 -0.00136 -0.00399
Cl3 -0.08078 -0.08051 0.00912
Cl4 0.10688 0.01041 0.07501
Cl5 0.12802 0.01133 0.08177
Cl6 -0.06586 -0.07479 0.00414
Cl7 -0.10373 -0.00691 -0.08006
Cl8 -0.07696 -0.05069 -0.07927
Cl9 -0.06722 -0.05540 -0.07811
Cl10 0.07938 0.05526 0.08083
Cl11 0.08452 0.06027 0.07917
Cl12 0.01416 0.00583 -0.00626
Cl13 0.10937 0.02413 0.08552
Cl14 0.21370 0.04264 0.04120
Cl15 0.12992 0.01201 0.08250
Cl16 -0.21304 -0.05067 -0.03833
Cl17 -0.12236 0.00260 -0.07848
Cl18 -0.09474 -0.00813 -0.07957
Cl19 0.01259 0.00425 -0.00750
Cl20 0.06830 0.07732 -0.01284
Cl21 0.00397 -0.01035 0.00827
Cl22 0.13838 0.00839 0.08387
Cl23 0.10631 -0.00077 0.08132
Cl24 0.06926 0.08196 -0.00196
Cl25 -0.11518 -0.00288 -0.07309
Cl26 -0.12795 -0.01615 -0.08021
Cl27 -0.14188 -0.01092 -0.08001
K1 -0.00855 -0.00500 0.01087
K2 -0.00976 -0.00528 -0.00471
K3 0.00742 0.00603 -0.00626
K4 0.00608 0.00464 -0.00705
Cs1 -0.00109 -0.00858 0.00524
Cs2 -0.00269 -0.00264 -0.00485
Cs3 -0.00183 0.00074 0.00370
Au1 -0.00527 -0.00034 0.00509
Au2 0.00181 0.00187 -0.00583
Hg1 -0.00022 -0.00261 -0.00779
Hg2 -0.01162 0.00553 -0.00934
Hg3 -0.00750 0.00419 0.00448
Hg4 0.00272 -0.00679 -0.00961
Hg5 0.00135 0.00792 -0.00067
Hg6 -0.01090 -0.00584 -0.00523
Hg7 0.01314 -0.00156 0.01215
Hg8 -0.00537 -0.00104 0.00719
Hg9 -0.00650 -0.00580 -0.01249

strain xx -1%
b1 3×3×2 0.88944404 239.55697082 240.44641486
b2 3×3×2 -0.74133476 209.19809656 208.45676180
b3 3×3×2 0.77487913 228.20626548 228.98114461
stress -0.9188 -0.2995 -0.3823 -0.0671 -0.2621 -0.1278
Cl1 0.01996 0.01298 -0.01311
Cl2 -0.00326 -0.00009 0.00520
Cl3 0.08365 0.08678 -0.01067
Cl4 -0.11376 -0.01072 -0.08178
Cl5 -0.13598 -0.01287 -0.08897
Cl6 0.06883 0.08013 -0.00637
Cl7 0.10950 0.00652 0.08616
Cl8 0.07745 0.05415 0.08219
Cl9 0.06695 0.05906 0.07945
Cl10 -0.07988 -0.05904 -0.08556
Cl11 -0.08725 -0.06460 -0.08409
Cl12 -0.01428 -0.00589 0.00715
Cl13 -0.11601 -0.02743 -0.09435
Cl14 -0.23580 -0.04771 -0.04560
Cl15 -0.13536 -0.01401 -0.08990
Cl16 0.23538 0.05741 0.04378
Cl17 0.13046 -0.00199 0.08552
Cl18 0.09975 0.00884 0.08653
Cl19 -0.01340 -0.00434 0.00689
Cl20 -0.07003 -0.08315 0.01527
Cl21 -0.00546 0.01148 -0.00970
Cl22 -0.14919 -0.01010 -0.09131
Cl23 -0.11274 0.00129 -0.08955
Cl24 -0.07172 -0.08663 0.00362
Cl25 0.12184 0.00272 0.07974
Cl26 0.13811 0.01952 0.08860
Cl27 0.15172 0.01370 0.09051
K1 0.00875 0.00688 -0.01212
K2 0.00978 0.00447 0.00326
K3 -0.00721 -0.00702 0.00645
K4 -0.00795 -0.00762 0.00813
Cs1 0.00096 0.01125 -0.00457
Cs2 0.00334 0.00139 0.00475
Cs3 0.00235 -0.00075 -0.00393
Au1 0.00367 0.00133 -0.00643
Au2 -0.00209 -0.00343 0.00510
Hg1 0.00090 0.00440 0.00935
Hg2 0.01542 -0.00717 0.00966
Hg3 0.00666 -0.00128 -0.00560
Hg4 -0.00418 0.00488 0.00884
Hg5 0.00118 -0.00783 0.00008
Hg6 0.01294 0.00888 0.01018
Hg7 -0.01777 0.00036 -0.01424
Hg8 0.00342 0.00143 -0.00527
Hg9 0.01038 0.00383 0.01670

strain yy +1%
b1 3×3×2 0.88926020 239.55697082 240.44623102
b2 3×3×2 -0.74065106 209.19809656 208.45744551
b3 3×3×2 0.77510519 228.20626548 228.98137066
stress 0.2818 0.4351 0.1662 0.0263 0.0249 0.0844
Cl1 0.00197 -0.02082 0.00110
Cl2 0.00204 -0.00281 -0.00134
Cl3 -0.10302 -0.12603 0.02056
Cl4 0.02493 0.01196 0.00280
Cl5 0.01831 -0.00229 0.01052
Cl6 -0.09793 -0.13158 0.02098
Cl7 -0.02272 -0.01950 -0.00281
Cl8 -0.03291 -0.02231 -0.03419
Cl9 -0.04137 -0.03161 -0.04512
Cl10 0.03199 0.01869 0.02768
Cl11 0.03968 0.02761 0.04250
Cl12 -0.00553 0.01985 -0.00307
Cl13 0.01733 -0.00542 0.00944
Cl14 0.02018 0.00484 0.00057
Cl15 0.01842 -0.00926 0.00834
Cl16 -0.01509 -0.00846 0.00211
Cl17 -0.01848 -0.00586 -0.00565
Cl18 -0.02427 -0.01313 -0.00391
Cl19 -0.00319 0.01514 -0.00059
Cl20 0.10656 0.13968 -0.03067
Cl21 0.00290 -0.03261 -0.00170
Cl22 0.01094 0.01114 0.00389
Cl23 0.01972 0.02173 0.00336
Cl24 0.09174 0.12651 -0.01421
Cl25 -0.01735 0.02237 -0.00782
Cl26 -0.02100 0.00613 -0.00169
Cl27 -0.00950 -0.00250 -0.00951
K1 -0.01271 -0.00499 -0.00586
K2 -0.01415 -0.00468 -0.00577
K3 0.01521 0.00073 0.00443
K4 0.00890 0.00659 0.00742
Cs1 -0.01388 -0.00427 -0.00949
Cs2 0.00271 -0.00428 0.00654
Cs3 -0.00207 0.00294 -0.00469
Au1 -0.00431 -0.00159 0.00714
Au2 0.00341 0.00109 -0.00546
Hg1 0.00481 0.00110 0.00079
Hg2 0.00986 -0.01096 -0.00582
Hg3 -0.00760 0.00608 0.00539
Hg4 0.00911 0.00243 -0.00108
Hg5 0.00527 0.00631 0.00201
Hg6 0.00936 0.00611 0.00252
Hg7 -0.00748 0.00953 0.00715
Hg8 -0.00826 0.01422 0.01170
Hg9 0.00747 -0.01782 -0.00846

strain yy -1%
b1 3×3×2 0.88950825 239.55697082 240.44647907
b2 3×3×2 -0.74059770 209.19809656 208.45749886
b3 3×3×2 0.77560582 228.20626548 228.98187129
stress -0.2998 -0.4756 -0.1756 -0.0297 -0.0243 -0.0854
Cl1 -0.00290 0.02399 -0.00209
Cl2 -0.00145 0.00173 0.00237
Cl3 0.11132 0.13454 -0.02282
Cl4 -0.02548 -0.01258 -0.00199
Cl5 -0.01778 0.00205 -0.01017
Cl6 0.10802 0.14172 -0.02442
Cl7 0.02210 0.02043 0.00088
Cl8 0.03296 0.02295 0.03384
Cl9 0.04206 0.03238 0.04464
Cl10 -0.03168 -0.01859 -0.02831
Cl11 -0.04157 -0.02831 -0.04428
Cl12 0.00613 -0.02268 0.00466
Cl13 -0.01684 0.00569 -0.00979
Cl14 -0.01809 -0.00444 0.00074
Cl15 -0.01547 0.01064 -0.00673
Cl16 0.01322 0.00849 -0.00206
Cl17 0.01716 0.00804 0.00457
Cl18 0.02479 0.01482 0.00380
Cl19 0.00289 -0.01818 0.00118
Cl20 -0.11526 -0.15018 0.03478
Cl21 -0.00362 0.03860 0.00091
Cl22 -0.01127 -0.01361 -0.00317
Cl23 -0.01890 -0.02349 -0.00343
Cl24 -0.09956 -0.13437 0.01633
Cl25 0.01581 -0.02597 0.00642
Cl26 0.02190 -0.00565 0.00067
Cl27 0.00745 0.00416 0.01163
K1 0.01382 0.00601 0.00649
K2 0.01541 0.00400 0.00379
K3 -0.01644 -0.00077 -0.00554
K4 -0.01174 -0.00911 -0.00809
Cs1 0.01525 0.00603 0.01184
Cs2 -0.00252 0.00353 -0.00764
Cs3 0.00228 -0.00314 0.00520
Au1 0.00237 0.00220 -0.00862
Au2 -0.00329 -0.00239 0.00446
Hg1 -0.00459 0.00029 0.00002
Hg2 -0.01019 0.01483 0.00552
Hg3 0.00821 -0.00471 -0.00619
Hg4 -0.01069 -0.00451 -0.00097
Hg5 -0.00373 -0.00589 -0.00284
Hg6 -0.00904 -0.00318 0.00094
Hg7 0.00710 -0.01541 -0.00803
Hg8 0.00920 -0.02042 -0.00986
Hg9 -0.00732 0.02042 0.01139

strain zz +1%
b1 3×3×2 0.88943143 239.55697082 240.44640225
b2 3×3×2 -0.74094482 209.19809656 208.45715174
b3 3×3×2 0.77515151 228.20626548 228.98141698
stress 0.3560 0.1660 0.4488 0.0565 0.1197 0.0578
Cl1 -0.01458 -0.01697 0.01887
Cl2 0.00192 -0.00015 -0.00477
Cl3 -0.01229 -0.00637 0.01859
Cl4 0.05993 0.00822 0.05390
Cl5 0.05744 0.01779 0.03704
Cl6 -0.01423 -0.00481 -0.00191
Cl7 -0.05951 -0.00307 -0.05257
Cl8 -0.06980 -0.05727 -0.04857
Cl9 -0.06160 -0.05790 -0.04401
Cl10 0.06578 0.04596 0.05171
Cl11 0.04533 0.04362 0.02526
Cl12 0.00441 0.01756 -0.00592
Cl13 0.05942 0.01775 0.04264
Cl14 0.02143 0.00267 -0.00425
Cl15 0.06287 0.00751 0.03727
Cl16 -0.02731 -0.00102 -0.00189
Cl17 -0.05097 0.01225 -0.03817
Cl18 -0.06935 -0.01022 -0.06498
Cl19 0.00140 0.00890 -0.00200
Cl20 0.00687 0.01230 -0.01471
Cl21 0.00216 -0.01105 0.01206
Cl22 0.06632 -0.00933 0.03955
Cl23 0.06464 -0.01129 0.04114
Cl24 0.01164 0.00934 0.00270
Cl25 -0.05446 -0.01139 -0.03093
Cl26 -0.05011 -0.01412 -0.04234
Cl27 -0.06118 -0.00747 -0.03549
K1 0.00177 -0.00033 -0.00472
K2 0.00525 0.00601 -0.00138
K3 0.00113 -0.00176 0.00852
K4 -0.00151 -0.00219 0.00415
Cs1 0.00196 0.00705 -0.00045
Cs2 -0.00159 0.00559 -0.00482
Cs3 -0.00016 -0.00613 0.00504
Au1 -0.00513 0.00216 0.00708
Au2 0.00090 -0.00156 -0.00579
Hg1 0.00877 0.00096 0.00115
Hg2 0.01134 0.00439 -0.00434
Hg3 -0.02474 0.00422 0.00652
Hg4 0.00733 -0.00299 -0.01131
Hg5 0.00448 0.00209 -0.00282
Hg6 0.01280 0.01014 0.00914
Hg7 -0.02019 0.00075 -0.00010
Hg8 -0.01825 -0.00277 0.00612
Hg9 0.02968 -0.00708 -0.00019

strain zz -1%
b1 3×3×2 0.88933219 239.55697082 240.44630301
b2 3×3×2 -0.74029026 209.19809656 208.45780630
b3 3×3×2 0.77557332 228.20626548 228.98183879
stress -0.3769 -0.1757 -0.4808 -0.0563 -0.1199 -0.0600
Cl1 0.01495 0.01836 -0.02108
Cl2 -0.00123 -0.00136 0.00583
Cl3 0.01253 0.00907 -0.02046
Cl4 -0.06222 -0.00761 -0.05405
Cl5 -0.05840 -0.01953 -0.03563
Cl6 0.01567 0.00765 0.00138
Cl7 0.06124 0.00178 0.05154
Cl8 0.07313 0.06123 0.04635
Cl9 0.06384 0.06143 0.04009
Cl10 -0.06823 -0.04859 -0.05121
Cl11 -0.04682 -0.04562 -0.02280
Cl12 -0.00453 -0.01829 0.00800
Cl13 -0.06146 -0.01942 -0.04390
Cl14 -0.02031 -0.00178 0.00635
Cl15 -0.06137 -0.00804 -0.03599
Cl16 0.02740 0.00058 0.00177
Cl17 0.05089 -0.01225 0.03763
Cl18 0.07257 0.01075 0.06633
Cl19 -0.00203 -0.00965 0.00214
Cl20 -0.00625 -0.01558 0.01682
Cl21 -0.00268 0.01283 -0.01342
Cl22 -0.06922 0.00921 -0.03923
Cl23 -0.06676 0.01313 -0.04131
Cl24 -0.01180 -0.01090 -0.00306
Cl25 0.05459 0.01176 0.02912
Cl26 0.05212 0.01623 0.04313
Cl27 0.06191 0.00954 0.03734
K1 -0.00257 -0.00001 0.00537
K2 -0.00718 -0.00927 -0.00200
K3 -0.00041 0.00332 -0.00988
K4 0.00046 0.00156 -0.00462
Cs1 -0.00258 -0.00761 0.00257
Cs2 0.00195 -0.00727 0.00531
Cs3 0.00031 0.00664 -0.00572
Au1 0.00326 -0.00167 -0.00838
Au2 -0.00087 0.00029 0.00444
Hg1 -0.00867 0.00032 -0.00011
Hg2 -0.01204 -0.00653 0.00375
Hg3 0.02635 -0.00039 -0.00758
Hg4 -0.00931 -0.00014 0.01044
Hg5 -0.00295 -0.00154 0.00253
Hg6 -0.01289 -0.00869 -0.00580
Hg7 0.02068 -0.00088 -0.00028
Hg8 0.01984 0.00350 -0.00423
Hg9 -0.03093 0.00345 0.00251

strain yz +2%
b1 3×3×2 0.89012185 239.55697082 240.44709267
b2 3×3×2 -0.74186832 209.19809656 208.45622824
b3 3×3×2 0.77505580 228.20626548 228.98132128
stress 0.1235 0.0478 0.1063 0.2186 0.1114 0.0038
Cl1 0.00326 0.00265 -0.01912
Cl2 -0.00021 -0.00281 0.00414
Cl3 0.03218 0.04025 -0.00741
Cl4 0.03562 -0.00864 0.02208
Cl5 0.00280 -0.00217 0.03388
Cl6 0.03593 0.04491 -0.00824
Cl7 -0.03201 0.00929 -0.01088
Cl8 -0.07094 -0.05744 -0.10513
Cl9 -0.09728 -0.08024 -0.10020
Cl10 0.07994 0.04761 0.08037
Cl11 0.08285 0.07618 0.07616
Cl12 0.00088 -0.00607 0.02318
Cl13 0.00511 -0.00501 0.03056
Cl14 0.03407 -0.00487 0.00316
Cl15 0.02467 -0.00388 0.02561
Cl16 -0.04599 0.01037 -0.00020
Cl17 -0.01958 0.00931 0.01804
Cl18 -0.04496 0.00651 -0.02693
Cl19 -0.00531 -0.00428 0.02302
Cl20 -0.03399 -0.06063 0.01867
Cl21 -0.00162 -0.00425 -0.02053
Cl22 0.02070 -0.01172 -0.01154
Cl23 0.03051 -0.00932 -0.01762
Cl24 -0.02291 -0.02612 0.01225
Cl25 0.00438 0.01191 -0.02304
Cl26 -0.00878 0.01897 -0.02778
Cl27 -0.00921 -0.00239 -0.02061
K1 0.00328 -0.01184 0.00121
K2 -0.01167 -0.00468 0.01408
K3 -0.01008 0.00826 -0.00631
K4 -0.00525 0.01541 -0.00687
Cs1 0.00716 -0.02164 0.01710
Cs2 -0.00053 0.01392 0.01052
Cs3 0.00040 -0.00981 -0.01095
Au1 0.00303 0.01176 0.00499
Au2 -0.00501 -0.00891 -0.00360
Hg1 0.00221 -0.00014 0.00409
Hg2 0.01007 -0.00218 0.02940
Hg3 0.00385 0.01078 0.00289
Hg4 -0.01810 -0.00545 -0.01212
Hg5 0.00401 0.00347 0.00078
Hg6 0.01473 0.00787 0.00821
Hg7 -0.00691 -0.00048 -0.01382
Hg8 0.00010 0.01043 -0.02249
Hg9 0.00862 -0.00488 0.01098

strain yz -2%
b1 3×3×2 0.88865398 239.55697082 240.44562480
b2 3×3×2 -0.73934591 209.19809656 208.45875065
b3 3×3×2 0.77566801 228.20626548 228.98193348
stress -0.1341 -0.0640 -0.1197 -0.2248 -0.1115 -0.0044
Cl1 -0.00337 -0.00351 0.01816
Cl2 0.00086 0.00154 -0.00314
Cl3 -0.03208 -0.03765 0.00749
Cl4 -0.03630 0.00878 -0.01946
Cl5 -0.00189 0.00117 -0.03205
Cl6 -0.03485 -0.04330 0.00755
Cl7 0.03205 -0.00981 0.00763
Cl8 0.07559 0.05967 0.10604
Cl9 0.10363 0.08379 0.10260
Cl10 -0.08412 -0.04916 -0.08304
Cl11 -0.08886 -0.07887 -0.08114
Cl12 -0.00135 0.00765 -0.02157
Cl13 -0.00477 0.00551 -0.03040
Cl14 -0.03217 0.00617 0.00072
Cl15 -0.02150 0.00435 -0.02377
Cl16 0.04499 -0.01112 -0.00238
Cl17 0.01765 -0.00996 -0.02167
Cl18 0.04557 -0.00567 0.02520
Cl19 0.00397 0.00593 -0.02074
Cl20 0.03401 0.05719 -0.01729
Cl21 0.00184 0.00449 0.01805
Cl22 -0.02137 0.01279 0.01551
Cl23 -0.02992 0.00938 0.01992
Cl24 0.02364 0.02596 -0.01127
Cl25 -0.00639 -0.01268 0.02109
Cl26 0.00921 -0.01911 0.02710
Cl27 0.00744 0.00360 0.02161
K1 -0.00356 0.01428 -0.00288
K2 0.01193 0.00270 -0.01483
K3 0.01021 -0.00948 0.00690
K4 0.00348 -0.01788 0.00893
Cs1 -0.00725 0.02392 -0.01914
Cs2 0.00065 -0.01647 -0.01153
Cs3 0.00006 0.01134 0.01113
Au1 -0.00418 -0.00990 -0.00569
Au2 0.00459 0.00639 0.00139
Hg1 -0.00187 0.00113 -0.00354
Hg2 -0.00960 0.00150 -0.03091
Hg3 -0.00382 -0.00681 -0.00336
Hg4 0.01753 0.00087 0.00990
Hg5 -0.00230 -0.00306 -0.00149
Hg6 -0.01522 -0.00676 -0.00616
Hg7 0.00502 -0.00005 0.01515
Hg8 -0.00016 -0.01123 0.02523
Hg9 -0.00702 0.00237 -0.00988

strain xz +2%
b1 3×3×2 0.89071056 239.55697082 240.44768138
b2 3×3×2 -0.74060806 209.19809656 208.45748850
b3 3×3×2 0.77475830 228.20626548 228.98102377
stress 0.4656 0.0415 0.2234 0.1075 0.4866 0.0595
Cl1 0.00320 -0.01645 -0.01515
Cl2 -0.00324 0.00228 0.00207
Cl3 0.02189 0.04475 -0.01947
Cl4 0.13129 0.02313 0.08186
Cl5 0.12734 0.00148 0.08682
Cl6 0.01741 0.04863 -0.02269
Cl7 -0.13983 -0.02490 -0.08973
Cl8 -0.13143 -0.06169 -0.10808
Cl9 -0.12531 -0.08554 -0.09410
Cl10 0.13112 0.07342 0.10412
Cl11 0.13182 0.08089 0.07023
Cl12 0.00327 0.02287 0.01092
Cl13 0.13993 -0.00245 0.09585
Cl14 0.07944 0.02190 0.01719
Cl15 0.15791 0.00543 0.10573
Cl16 -0.07845 -0.03034 -0.02366
Cl17 -0.14565 -0.01050 -0.07782
Cl18 -0.14126 -0.03201 -0.09452
Cl19 0.00801 0.00762 -0.00516
Cl20 -0.02974 -0.04825 0.00720
Cl21 0.00320 -0.01567 0.00731
Cl22 0.16180 0.01369 0.10732
Cl23 0.14263 0.02570 0.09576
Cl24 -0.01838 -0.03338 0.01948
Cl25 -0.10808 0.00803 -0.07645
Cl26 -0.12856 0.00026 -0.07711
Cl27 -0.15208 0.00184 -0.10018
K1 0.02507 0.00885 -0.00031
K2 -0.00108 -0.01423 0.01642
K3 -0.01563 -0.01244 0.00310
K4 -0.01651 -0.00497 0.00134
Cs1 0.00861 0.00798 0.00287
Cs2 -0.00718 -0.00154 -0.00170
Cs3 0.00687 -0.00083 0.00058
Au1 0.00332 0.00629 -0.00393
Au2 -0.00934 -0.00616 -0.00082
Hg1 -0.00903 -0.00234 0.00436
Hg2 -0.00776 0.00617 0.02214
Hg3 -0.00922 0.00301 -0.03193
Hg4 -0.01687 -0.00948 -0.00307
Hg5 0.00535 0.00070 -0.00132
Hg6 -0.01293 -0.00183 0.01157
Hg7 0.00757 -0.00092 -0.01668
Hg8 -0.00538 0.00073 -0.03353
Hg9 -0.00412 0.00030 0.02317

strain xz -2%
b1 3×3×2 0.88804146 239.55697082 240.44501228
b2 3×3×2 -0.74064521 209.19809656 208.45745136
b3 3×3×2 0.77590057 228.20626548 228.98216605
stress -0.5372 -0.0568 -0.2563 -0.1156 -0.5156 -0.0699
Cl1 -0.00174 0.01783 0.01463
Cl2 0.00394 -0.00383 -0.00068
Cl3 -0.02293 -0.04253 0.01779
Cl4 -0.14719 -0.02684 -0.09262
Cl5 -0.14334 -0.00342 -0.09542
Cl6 -0.01720 -0.04637 0.02096
Cl7 0.15507 0.02696 0.10057
Cl8 0.14251 0.07248 0.11788
Cl9 0.13409 0.09546 0.10092
Cl10 -0.14215 -0.08334 -0.11568
Cl11 -0.14294 -0.09091 -0.07927
Cl12 -0.00513 -0.02400 -0.01069
Cl13 -0.15713 -0.00245 -0.10805
Cl14 -0.07787 -0.02227 -0.01454
Cl15 -0.17291 -0.00772 -0.11345
Cl16 0.07828 0.03164 0.02253
Cl17 0.15982 0.01215 0.08630
Cl18 0.15814 0.03686 0.10917
Cl19 -0.01000 -0.00800 0.00349
Cl20 0.03075 0.04454 -0.00450
Cl21 -0.00407 0.01757 -0.00848
Cl22 -0.18241 -0.01695 -0.11750
Cl23 -0.15768 -0.02627 -0.10780
Cl24 0.02006 0.03247 -0.01769
Cl25 0.12156 -0.00841 0.08365
Cl26 0.14586 0.00414 0.08592
Cl27 0.16928 0.00189 0.11119
K1 -0.02436 -0.00623 -0.00239
K2 0.00485 0.01280 -0.01812
K3 0.01466 0.01089 -0.00187
K4 0.01462 0.00190 0.00080
Cs1 -0.00920 -0.00490 -0.00436
Cs2 0.00853 0.00035 0.00208
Cs3 -0.00756 0.00116 -0.00114
Au1 -0.00315 -0.00517 0.00331
Au2 0.00868 0.00450 -0.00058
Hg1 0.00934 0.00378 -0.00259
Hg2 0.00708 -0.00868 -0.02327
Hg3 0.01249 0.00014 0.03137
Hg4 0.01512 0.00784 0.00327
Hg5 -0.00396 -0.00013 0.00079
Hg6 0.01334 0.00360 -0.00749
Hg7 -0.00634 0.00023 0.01659
Hg8 0.00884 -0.00063 0.03626
Hg9 0.00235 -0.00215 -0.02131

strain xy +2%
b1 3×3×2 0.89026251 239.55697082 240.44723333
b2 3×3×2 -0.74197961 209.19809656 208.45611695
b3 3×3×2 0.77550421 228.20626548 228.98176969
stress 0.2333 0.1541 0.1127 0.0049 0.0648 0.3861
Cl1 -0.00990 0.00676 0.00082
Cl2 -0.00097 0.00061 0.00289
Cl3 -0.15345 -0.17914 0.03509
Cl4 0.02805 0.01818 0.03222
Cl5 0.01133 0.01492 -0.00088
Cl6 -0.14260 -0.17996 0.03424
Cl7 -0.01634 -0.01248 -0.02891
Cl8 -0.08790 -0.04912 -0.06519
Cl9 -0.10225 -0.06707 -0.09229
Cl10 0.09751 0.05265 0.07854
Cl11 0.10102 0.06811 0.08089
Cl12 0.00105 -0.00578 0.00786
Cl13 0.05088 0.00977 0.00363
Cl14 0.07978 0.00635 0.02326
Cl15 0.03136 0.00712 0.01054
Cl16 -0.10049 0.00770 -0.03392
Cl17 0.01528 0.00521 -0.00554
Cl18 -0.02288 -0.01763 -0.03821
Cl19 -0.00704 0.00535 0.01071
Cl20 0.14291 0.19563 -0.03729
Cl21 0.00318 0.00329 -0.01228
Cl22 0.01185 -0.01093 0.01266
Cl23 0.00488 0.00139 0.02828
Cl24 0.15531 0.16874 -0.02198
Cl25 0.00262 -0.01160 0.00857
Cl26 -0.02953 -0.01370 -0.00385
Cl27 -0.02513 0.00780 0.00043
K1 -0.01523 -0.02235 0.00211
K2 -0.00499 -0.02569 -0.01145
K3 0.01320 0.02879 -0.00676
K4 0.01137 0.01753 -0.00133
Cs1 -0.02052 -0.02767 0.00593
Cs2 -0.00210 0.00536 -0.00263
Cs3 0.00217 -0.00304 0.00106
Au1 -0.00275 -0.00956 0.00361
Au2 0.00099 0.00123 -0.00538
Hg1 -0.00245 -0.00177 -0.00270
Hg2 0.02945 0.00572 0.01490
Hg3 0.01250 0.00038 0.00397
Hg4 -0.03672 -0.00222 -0.01908
Hg5 0.01714 0.00423 -0.00072
Hg6 0.00061 0.00816 0.00421
Hg7 -0.01130 -0.01327 -0.01113
Hg8 -0.02604 -0.00399 -0.01066
Hg9 -0.00388 0.00598 0.00577

strain xy -2%
b1 3×3×2 0.88856225 239.55697082 240.44553307
b2 3×3×2 -0.73930854 209.19809656 208.45878802
b3 3×3×2 0.77522165 228.20626548 228.98148712
stress -0.2587 -0.1859 -0.1229 -0.0032 -0.0642 -0.3907
Cl1 0.00924 -0.00553 -0.00227
Cl2 0.00175 -0.00211 -0.00218
Cl3 0.17313 0.20705 -0.04073
Cl4 -0.02685 -0.01657 -0.03118
Cl5 -0.00790 -0.01434 0.00263
Cl6 0.16064 0.20750 -0.04060
Cl7 0.01404 0.01142 0.02624
Cl8 0.09352 0.05126 0.07088
Cl9 0.10937 0.07189 0.09952
Cl10 -0.10258 -0.05487 -0.08525
Cl11 -0.11068 -0.07349 -0.09127
Cl12 -0.00080 0.00522 -0.00579
Cl13 -0.04854 -0.00922 -0.00570
Cl14 -0.07952 -0.00615 -0.02235
Cl15 -0.02500 -0.00667 -0.00864
Cl16 0.10275 -0.00599 0.03384
Cl17 -0.01927 -0.00245 0.00406
Cl18 0.02148 0.01732 0.03805
Cl19 0.00633 -0.00520 -0.01048
Cl20 -0.16017 -0.22296 0.04492
Cl21 -0.00322 -0.00174 0.01163
Cl22 -0.01036 0.00804 -0.01112
Cl23 -0.00127 -0.00132 -0.02775
Cl24 -0.17383 -0.19534 0.02698
Cl25 -0.00738 0.01013 -0.01074
Cl26 0.02806 0.01378 0.00350
Cl27 0.02170 -0.00485 0.00159
K1 0.01577 0.02142 -0.00284
K2 0.00518 0.02206 0.00858
K3 -0.01413 -0.02651 0.00680
K4 -0.01287 -0.01887 0.00158
Cs1 0.01939 0.02727 -0.00376
Cs2 0.00296 -0.00585 0.00223
Cs3 -0.00296 0.00208 -0.00096
Au1 0.00146 0.00992 -0.00611
Au2 -0.00167 -0.00259 0.00544
Hg1 0.00306 0.00337 0.00386
Hg2 -0.02850 -0.00620 -0.01691
Hg3 -0.01302 0.00286 -0.00495
Hg4 0.03609 -0.00089 0.01770
Hg5 -0.01695 -0.00355 -0.00032
Hg6 0.00104 -0.00572 -0.00026
Hg7 0.01010 0.01183 0.01227
Hg8 0.02502 0.00283 0.01379
Hg9 0.00540 -0.00825 -0.00394
```

A change of one cycle is a polarisation of one electron's charge times that vector over the volume. For the strain xx the phases change by -0.00013, 0.00145, 0.00095 over 2%. Multiplying by the unstrained vectors, dividing by 1295.59 Å³ and by the strain, and taking 1 e/Å² as 16.022 C/m² gives -0.002, 0.006, 0.009 C/m² along x, y and z. Here and below a 3×6 matrix has the polarisation along x, y and z as rows and the strains xx, yy, zz, yz, xz and xy as columns. With the atoms held, and averaged over the symmetry, the piezoelectric tensor e in C/m² is:

```
-0.002  -0.001   0.001   0.005   0.008   0.005
 0.006   0.001  -0.003  -0.007   0.001  -0.008
 0.009  -0.005  -0.004  -0.003  -0.005   0.001
```

Real atoms don't stay put. The strain's forces on them, Λ, shift them by Φ⁻¹Λ, where Φ is the force constants, and the Born charges turn those shifts into a polarisation. The shifts, in Å for a strain of 1, are the following for one atom of each site, along x, y and z:

| Site | xx | yy | zz | yz | xz | xy |
| --- | --- | --- | --- | --- | --- | --- |
| Cl1 | -0.82 -1.30 0.00 | 0.54 -0.91 0.46 | -0.64 -0.08 0.86 | -0.52 -0.08 0.06 | -0.05 0.07 -0.24 | 0.02 0.10 0.22 |
| Cl2 | 0.25 0.23 0.07 | 0.53 0.13 0.20 | 0.23 0.03 0.01 | -0.05 0.10 0.00 | -0.37 -0.10 -0.14 | 0.50 0.10 0.06 |
| Cl3 | -2.33 0.69 -2.39 | -1.02 -1.29 -0.03 | -0.80 1.24 2.42 | 0.04 0.59 -1.90 | -0.22 0.59 -1.60 | -1.04 -1.08 0.89 |
| Cl4 | 1.01 -0.09 -0.61 | 0.84 2.07 -1.94 | 0.75 0.51 0.32 | 0.35 -0.20 -0.40 | 1.04 0.47 -0.17 | 0.74 0.75 -0.28 |
| Cl5 | 0.81 0.57 -0.22 | 0.24 -0.31 -0.08 | 0.16 4.02 0.07 | -0.17 -0.69 0.90 | 0.57 -1.57 0.85 | 0.86 2.21 -0.43 |
| Cl6 | -2.19 -0.18 -0.15 | -0.31 -0.22 -0.24 | -1.11 -0.89 -0.68 | -0.06 -0.44 -0.07 | -0.62 0.21 -0.67 | -0.34 -0.55 0.04 |
| Cl7 | -2.29 0.82 -0.78 | -0.80 -1.06 0.94 | -1.48 0.49 0.00 | -0.16 0.38 0.41 | -0.71 0.17 -0.38 | 0.34 -0.51 0.41 |
| Cl8 | 0.52 -3.25 -0.88 | -0.26 -2.85 0.35 | 0.28 -3.90 -0.46 | 0.46 -2.46 -1.27 | -1.22 -0.43 0.08 | -0.78 -0.69 0.72 |
| Cl9 | 0.59 -1.68 0.55 | 0.71 -1.72 0.18 | -0.02 -3.07 0.84 | -0.03 -0.76 0.24 | -0.15 -1.12 0.19 | -0.26 -0.12 -0.11 |
| Cl10 | -0.19 3.02 -1.03 | -0.17 0.93 -0.31 | 0.29 1.02 -0.90 | 0.41 -0.44 -0.46 | 0.16 1.53 -0.07 | 0.35 0.85 0.33 |
| Cl11 | -0.87 4.59 0.47 | 0.66 2.05 -0.36 | -0.61 2.94 -1.07 | -0.35 2.56 0.14 | 0.85 1.90 -0.91 | 0.45 1.59 -0.02 |
| Cl12 | 1.22 0.71 -0.05 | -0.98 0.32 -1.26 | 0.37 0.26 -0.26 | 1.21 -0.08 -0.07 | 0.82 0.20 0.27 | -0.72 0.13 -0.09 |
| Cl13 | 1.08 1.04 1.26 | -0.08 1.13 -1.37 | 0.95 1.35 0.79 | -0.60 -1.13 1.29 | 0.95 -0.37 0.97 | 0.23 1.37 -1.16 |
| Cl14 | 1.44 2.15 -1.20 | 0.44 0.76 -0.64 | -0.05 1.46 -2.20 | 0.43 -0.50 0.03 | 0.26 0.83 -0.33 | 0.12 0.22 0.17 |
| Cl15 | 1.44 1.02 2.58 | 0.18 0.36 1.11 | 1.22 0.55 0.10 | -0.44 -0.17 2.18 | -0.06 -0.96 3.60 | 0.51 0.95 -0.62 |
| Cl16 | -2.62 -3.67 3.39 | -0.09 -1.79 2.15 | -0.63 -0.40 0.58 | -0.03 0.20 0.77 | -0.08 -0.67 0.24 | -0.67 0.36 -0.47 |
| Cl17 | -0.30 -0.27 0.08 | -0.44 -0.81 1.55 | -0.12 0.94 -0.39 | 0.09 -0.09 0.87 | -0.28 -0.90 0.83 | -0.02 -0.53 0.31 |
| Cl18 | -1.30 0.53 0.29 | -2.11 -2.08 1.47 | -0.16 -0.84 0.29 | -0.84 0.58 0.31 | -0.86 -0.17 0.24 | -0.59 -1.35 0.13 |
| Cl19 | 1.01 0.86 0.17 | 0.95 0.95 -0.97 | -0.63 1.34 0.22 | 0.91 0.49 0.48 | 2.00 0.46 0.14 | 0.22 0.34 0.02 |
| Cl20 | 1.83 -0.92 0.58 | 2.10 1.59 -0.06 | 0.12 -1.64 -1.23 | 0.01 -0.79 1.62 | -0.53 -0.30 0.01 | 0.51 1.23 -0.53 |
| Cl21 | 0.39 -0.61 0.24 | -1.24 -0.81 0.68 | 0.30 -1.18 0.50 | -0.84 -0.19 -0.15 | -0.62 -0.56 0.65 | -0.24 -0.50 -0.13 |
| Cl22 | 1.59 1.19 -0.77 | 0.56 1.95 -1.96 | -0.40 -1.11 0.74 | -0.93 0.04 -0.14 | -0.16 -0.31 0.13 | 0.70 0.43 -0.17 |
| Cl23 | 2.87 -0.64 0.56 | 0.85 1.03 -0.82 | 1.71 -1.26 0.40 | 0.12 -0.08 -0.60 | 0.84 0.29 0.58 | -0.10 0.39 -0.31 |
| Cl24 | 1.70 0.29 0.71 | 0.16 1.41 0.83 | 0.63 -0.07 -0.02 | 0.16 0.47 0.77 | 0.29 0.09 0.67 | 0.79 -0.13 -0.30 |
| Cl25 | -0.38 -1.07 0.31 | 0.05 1.60 0.24 | 0.02 -1.37 0.26 | 0.05 1.01 -0.50 | -0.28 -0.05 -0.60 | -0.20 -1.90 0.20 |
| Cl26 | -1.24 -2.69 -1.77 | -0.73 -2.07 1.02 | -0.54 -0.36 0.13 | 0.78 0.75 -1.98 | -0.45 0.26 -0.94 | -0.29 -0.94 1.05 |
| Cl27 | -1.64 -0.81 -1.12 | 0.05 -0.30 -1.34 | -1.21 -0.40 -0.46 | 0.12 0.55 -2.06 | 0.19 1.19 -3.89 | 0.29 -1.19 0.36 |
| K1 | -1.10 -1.81 0.58 | -1.76 -1.54 -0.83 | -0.88 -0.21 0.18 | -0.15 -0.83 -0.45 | 0.95 -0.48 0.02 | -0.65 -1.58 -0.01 |
| K2 | -1.01 -1.13 -0.25 | -1.96 -1.04 0.20 | 0.21 -0.18 -0.29 | -0.93 0.09 -0.02 | -1.10 -0.98 0.11 | -1.02 -2.69 -0.10 |
| K3 | 1.51 1.98 -0.17 | 1.56 1.75 0.80 | 0.74 0.19 -0.04 | -0.04 0.96 0.52 | -0.09 -0.28 0.61 | 0.80 1.19 -0.45 |
| K4 | 0.78 2.14 -1.76 | 2.46 1.75 0.43 | 0.30 1.59 0.19 | -0.05 0.07 -0.86 | -0.57 0.37 -0.82 | 1.45 1.31 0.34 |
| Cs1 | -0.98 -3.31 0.65 | -2.40 -2.93 0.06 | -0.11 -0.09 0.18 | -0.07 -0.73 0.71 | 0.15 -0.24 0.37 | -1.74 -1.08 -0.20 |
| Cs2 | 0.38 -0.64 0.50 | -0.51 -0.86 0.67 | 1.00 0.26 -0.48 | 1.40 1.26 -0.30 | -0.76 -0.57 0.26 | -0.60 0.07 -0.03 |
| Cs3 | -0.39 0.59 0.14 | 1.14 1.22 -0.54 | -0.40 -0.41 0.44 | -0.31 -0.28 0.27 | 0.70 0.48 -0.05 | 0.15 0.02 -0.01 |
| Au1 | -0.25 -0.50 0.27 | 0.47 0.98 -0.01 | -0.55 -1.09 -0.36 | -0.22 -0.46 0.89 | -0.44 -0.06 -0.16 | 0.05 0.32 -0.44 |
| Au2 | -0.32 0.49 -1.02 | -0.36 -0.03 0.16 | -0.11 0.50 0.94 | 0.08 0.53 -0.66 | 0.01 0.34 -0.56 | -0.10 -0.60 0.36 |
| Hg1 | 0.14 -0.18 -0.96 | 0.28 -1.22 -0.33 | 0.46 -1.45 -0.83 | 0.61 -1.73 -0.83 | -0.75 0.52 0.25 | -0.06 0.12 0.31 |
| Hg2 | -0.54 0.53 -0.96 | -0.08 -0.37 0.07 | -0.46 1.62 -0.17 | 0.00 -0.18 0.53 | 0.14 -0.47 -0.02 | 0.57 0.61 0.10 |
| Hg3 | -0.37 -0.04 -0.37 | -0.29 0.89 -0.84 | -1.55 -0.26 1.22 | -0.42 0.56 -1.04 | 0.34 0.19 -2.30 | 0.41 -0.22 0.22 |
| Hg4 | 0.77 0.18 1.12 | 0.25 0.33 0.77 | 1.34 0.73 -1.46 | -0.18 -0.18 1.42 | -0.43 -0.64 2.55 | 0.09 0.41 -0.06 |
| Hg5 | -0.83 -0.11 1.40 | 0.05 0.09 0.83 | -0.22 0.21 -1.07 | 0.22 -0.10 0.34 | 0.02 0.21 0.11 | -0.18 0.00 -0.16 |
| Hg6 | -0.28 1.75 0.12 | 1.02 0.13 -0.46 | 0.24 -0.24 -0.54 | 0.03 0.86 -0.07 | 0.13 0.47 -0.18 | -0.30 1.16 0.01 |
| Hg7 | -0.40 -0.43 -0.77 | -0.08 0.63 -0.46 | -0.22 0.42 0.55 | 0.23 0.30 -0.74 | 0.15 0.40 -0.40 | 0.30 -0.31 0.24 |
| Hg8 | 0.94 -0.15 1.00 | 0.08 0.94 0.22 | 0.70 -1.09 0.53 | -0.06 0.70 -0.48 | 0.18 0.14 0.10 | -0.13 -0.55 -0.19 |
| Hg9 | 0.36 0.11 0.21 | -0.52 -0.78 -0.52 | 0.88 -0.13 0.16 | -0.29 -0.44 0.30 | 0.08 -0.14 0.59 | -0.42 0.28 -0.23 |

They add this to e, in C/m²:

```
-0.053  -0.011   0.066   0.002  -0.040  -0.040
 0.006   0.003   0.003   0.004  -0.013  -0.018
 0.017  -0.001  -0.058  -0.020   0.030  -0.008
```

So the whole tensor is:

```
-0.055  -0.011   0.067   0.006  -0.032  -0.035
 0.012   0.004   0.000  -0.003  -0.012  -0.026
 0.026  -0.006  -0.062  -0.023   0.025  -0.007
```

Its largest entry has a size of 0.07 ± 0.01 C/m². Worked out again, it changes by 0.004 with the Born charges raised by the program's estimate of their error.

The same shifts lower the elastic constants by ΛᵀΦ⁻¹Λ/V, from a mean of 60.3 GPa for C₁₁, C₂₂ and C₃₃ with the atoms held to 27.1. At zero field, in GPa, they are:

```
29.7  12.1  12.6  -0.3   1.3  -1.4
12.1  23.7  11.7   1.6  -1.0  -3.6
12.6  11.7  27.8   2.0   0.1   0.7
-0.3   1.6   2.0   5.1   0.0  -0.2
 1.3  -1.0   0.1   0.0   7.2   1.1
-1.4  -3.6   0.7  -0.2   1.1   7.4
```

The response to a stress is d = e C⁻¹, in pC/N:

```
-3.19  -2.46   5.11  -0.37  -3.35  -6.57
 0.51  -0.77   0.20  -0.47  -1.27  -3.60
 1.67   0.70  -3.05  -3.44   3.37  -0.53
```

Over all directions, the largest longitudinal coefficient, the charge on two faces for a force across them, is 5.9 ± 0.4 pC/N, along (-0.80, -0.59, -0.06). Worked out again, it changes by 0.06 with every frequency raised by 0.07%, as the tests moved the first frozen mode, with its noise added in quadrature; by 0.34 with the Born charges raised by the program's estimate of their error. In quadrature those give 0.35. The strained cells' mesh, cutoff and step weren't tested, and aren't in these error bars. In Kelvin's form, which doubles the shear constants, the lowest eigenvalue of the elastic constants is 8.9 GPa.

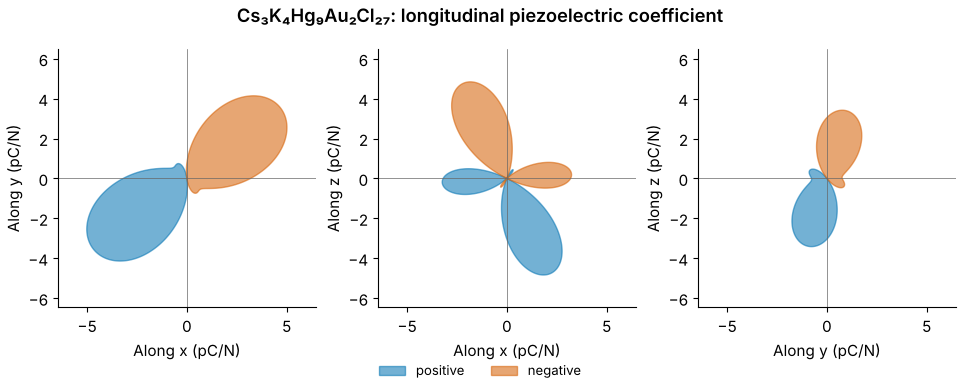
The longitudinal piezoelectric coefficient of ordering F1-2 (P1) in the three Cartesian planes. The distance from the centre is its size along that direction, and the colour its sign. A plane that looks empty has almost none.

#### Polarisation

The point group 1 is polar. A polarisation has a meaning only against a non-polar reference, and the nearest centrosymmetric arrangement that was found in this cell needs an atom to move by 2.66 Å, so none is given.

#### Second harmonics

The second-harmonic coefficients weren't calculated, since third-order perturbation theory was stopped at the time limit that had been set for it.

### Ordering F1-4 (P1)

#### Strained cells

The point group 1 has no inversion centre, so a strain can polarise the crystal. The relaxed cell was strained in each of the six ways, in both senses, with the atoms held at their fractional places. Each cell gave its polarisation as a Berry phase, its stress and its forces, in r²SCAN+rVV10 in our DFT code, on a mesh of 3×3×2 k-points. Shears are engineering strains, and a positive stress is a tension. The phases are along the cell's three vectors, in cycles, and only their changes mean anything. For each cell our DFT code printed the axis, the mesh, and the electronic, ionic and total phases, and returned the stress in GPa, as xx, yy, zz, yz, xz and xy, and the forces in eV/Å:

```
strain xx +1%
b1 3×3×2 0.52316097 225.89801880 226.42117977
b2 3×3×2 -0.91367789 229.37681082 228.46313294
b3 3×3×2 0.62642769 228.36320183 228.98962951
stress 0.8606 0.2762 0.3533 0.0628 0.2456 0.1124
Cl1 -0.01831 -0.01324 0.01160
Cl2 0.00563 -0.00111 -0.00344
Cl3 -0.07365 -0.07538 0.01092
Cl4 0.10909 0.00856 0.07964
Cl5 0.11053 0.02217 0.09068
Cl6 -0.06915 -0.08427 -0.00265
Cl7 -0.09078 -0.00443 -0.08483
Cl8 -0.07759 -0.05414 -0.07694
Cl9 -0.06316 -0.04698 -0.07560
Cl10 0.07076 0.05472 0.07349
Cl11 0.08599 0.05138 0.08133
Cl12 0.01643 0.00979 -0.00739
Cl13 0.12318 0.01523 0.07800
Cl14 0.21247 0.03044 0.05080
Cl15 0.12959 0.01932 0.08103
Cl16 -0.21320 -0.03180 -0.04747
Cl17 -0.11905 -0.01069 -0.07787
Cl18 -0.10128 -0.00693 -0.07633
Cl19 0.00879 0.00095 -0.00692
Cl20 0.07986 0.08418 -0.01068
Cl21 -0.00017 -0.01084 0.00684
Cl22 0.14510 0.01150 0.08604
Cl23 0.10341 0.00389 0.07776
Cl24 0.05988 0.07954 -0.00375
Cl25 -0.12450 -0.00585 -0.07466
Cl26 -0.12440 -0.01361 -0.07964
Cl27 -0.15932 -0.01461 -0.08565
K1 -0.00746 -0.00255 -0.00023
K2 0.00726 0.00576 -0.00708
K3 -0.00914 -0.00503 0.00791
K4 0.00717 0.00688 -0.00842
Cs1 -0.00354 -0.01091 0.00684
Cs2 0.00102 -0.00134 -0.00558
Cs3 -0.00584 -0.00125 0.00671
Au1 -0.00136 -0.00248 0.00405
Au2 0.00203 0.00182 -0.00544
Hg1 0.00276 0.00168 -0.00096
Hg2 -0.01599 -0.00055 -0.01011
Hg3 0.00321 0.00011 0.00401
Hg4 0.00191 -0.00310 -0.00872
Hg5 0.00284 0.00172 0.00161
Hg6 -0.01314 -0.01029 -0.00721
Hg7 0.00060 0.00333 0.01517
Hg8 0.01071 -0.00065 0.00586
Hg9 -0.00918 -0.00094 -0.01276

strain xx -1%
b1 3×3×2 0.52377491 225.89801880 226.42179372
b2 3×3×2 -0.91521421 229.37681082 228.46159661
b3 3×3×2 0.62533146 228.36320183 228.98853329
stress -0.9200 -0.2844 -0.3862 -0.0713 -0.2701 -0.1167
Cl1 0.01838 0.01394 -0.01059
Cl2 -0.00427 0.00171 0.00298
Cl3 0.07528 0.07527 -0.01177
Cl4 -0.11517 -0.00831 -0.08835
Cl5 -0.12050 -0.02451 -0.09951
Cl6 0.06580 0.08546 -0.00141
Cl7 0.09610 0.00360 0.09182
Cl8 0.07788 0.05390 0.08277
Cl9 0.06415 0.05011 0.08000
Cl10 -0.07280 -0.06171 -0.07924
Cl11 -0.08857 -0.05604 -0.08756
Cl12 -0.01573 -0.01312 0.00637
Cl13 -0.13201 -0.01530 -0.08612
Cl14 -0.23635 -0.03478 -0.05704
Cl15 -0.13894 -0.02233 -0.08680
Cl16 0.23784 0.03466 0.05508
Cl17 0.13246 0.01224 0.08573
Cl18 0.10983 0.00650 0.08165
Cl19 -0.00803 -0.00086 0.00762
Cl20 -0.08073 -0.08188 0.00975
Cl21 -0.00118 0.01113 -0.00710
Cl22 -0.16051 -0.01398 -0.09328
Cl23 -0.11135 -0.00196 -0.08756
Cl24 -0.05742 -0.08054 0.00531
Cl25 0.13132 0.00846 0.08407
Cl26 0.13197 0.01519 0.08786
Cl27 0.17442 0.01774 0.09428
K1 0.00906 0.00485 -0.00017
K2 -0.00581 -0.00569 0.00651
K3 0.00837 0.00533 -0.00766
K4 -0.00753 -0.00753 0.00752
Cs1 0.00137 0.01284 -0.00803
Cs2 -0.00151 0.00043 0.00551
Cs3 0.00457 0.00072 -0.00502
Au1 0.00122 0.00299 -0.00296
Au2 -0.00206 -0.00381 0.00482
Hg1 0.00011 0.00170 0.00338
Hg2 0.02197 -0.00007 0.01243
Hg3 -0.00291 -0.00085 -0.00656
Hg4 -0.00520 0.00467 0.01022
Hg5 -0.00309 -0.00128 -0.00011
Hg6 0.01348 0.01110 0.00883
Hg7 -0.00612 -0.00235 -0.01598
Hg8 -0.01211 0.00070 -0.00522
Hg9 0.01430 0.00170 0.01357

strain yy +1%
b1 3×3×2 0.52360910 225.89801880 226.42162790
b2 3×3×2 -0.91471087 229.37681082 228.46209995
b3 3×3×2 0.62567995 228.36320183 228.98888178
stress 0.2734 0.4365 0.1632 0.0255 0.0236 0.0814
Cl1 0.00291 -0.02619 0.00351
Cl2 -0.00031 -0.00070 -0.00303
Cl3 -0.10812 -0.13705 0.02726
Cl4 0.02409 0.01674 0.00271
Cl5 0.01517 -0.00107 0.01267
Cl6 -0.09708 -0.13149 0.01301
Cl7 -0.02174 -0.01862 -0.00716
Cl8 -0.03462 -0.02596 -0.03182
Cl9 -0.02840 -0.02174 -0.03297
Cl10 0.03553 0.02783 0.03455
Cl11 0.02950 0.01516 0.03252
Cl12 -0.00495 0.01990 -0.00177
Cl13 0.01973 -0.00726 0.00516
Cl14 0.01319 0.00487 -0.00064
Cl15 0.01668 -0.00662 0.00928
Cl16 -0.01373 -0.00582 0.00183
Cl17 -0.00741 -0.01226 -0.00265
Cl18 -0.02210 -0.01233 -0.00343
Cl19 -0.00395 0.02379 0.00151
Cl20 0.10513 0.13219 -0.02375
Cl21 0.00529 -0.03058 -0.00195
Cl22 0.00830 0.01062 0.00262
Cl23 0.01755 0.01923 0.00311
Cl24 0.10097 0.14398 -0.02370
Cl25 -0.01893 0.02409 -0.00488
Cl26 -0.01976 0.00808 -0.00576
Cl27 -0.00504 -0.00132 -0.00411
K1 -0.01446 -0.00081 -0.00687
K2 0.01468 -0.00015 0.00372
K3 -0.01134 -0.00623 -0.00609
K4 0.01025 0.00535 0.00599
Cs1 -0.01789 -0.00181 -0.00865
Cs2 0.00189 -0.00313 0.00444
Cs3 -0.00250 0.00128 -0.00172
Au1 -0.00144 -0.00272 0.00471
Au2 0.00236 -0.00314 -0.00402
Hg1 -0.00362 0.00129 -0.00368
Hg2 0.01158 -0.01931 -0.00467
Hg3 -0.00570 0.00110 0.00378
Hg4 0.00824 0.00481 -0.00045
Hg5 0.00122 -0.00037 0.00070
Hg6 0.00705 -0.00248 -0.00099
Hg7 -0.01131 0.01783 0.00916
Hg8 -0.00431 0.01210 0.00991
Hg9 0.00745 -0.01107 -0.00739

strain yy -1%
b1 3×3×2 0.52334001 225.89801880 226.42135882
b2 3×3×2 -0.91419556 229.37681082 228.46261526
b3 3×3×2 0.62607718 228.36320183 228.98927900
stress -0.2875 -0.4684 -0.1738 -0.0319 -0.0230 -0.0783
Cl1 -0.00352 0.02994 -0.00265
Cl2 0.00193 0.00166 0.00275
Cl3 0.11716 0.14134 -0.02963
Cl4 -0.02314 -0.01751 -0.00347
Cl5 -0.01866 0.00098 -0.01391
Cl6 0.09961 0.13626 -0.01762
Cl7 0.02254 0.01946 0.00685
Cl8 0.03442 0.02266 0.03452
Cl9 0.02989 0.02259 0.03488
Cl10 -0.03781 -0.03189 -0.03768
Cl11 -0.03021 -0.01593 -0.03457
Cl12 0.00624 -0.02597 0.00129
Cl13 -0.01987 0.01020 -0.00455
Cl14 -0.01304 -0.00563 0.00155
Cl15 -0.01731 0.00743 -0.00618
Cl16 0.01415 0.00494 -0.00097
Cl17 0.01095 0.01426 0.00243
Cl18 0.02478 0.01262 0.00134
Cl19 0.00541 -0.02792 0.00023
Cl20 -0.11196 -0.13275 0.02374
Cl21 -0.00635 0.03549 0.00224
Cl22 -0.01220 -0.01334 -0.00115
Cl23 -0.01889 -0.01885 -0.00518
Cl24 -0.10600 -0.15089 0.02657
Cl25 0.01613 -0.02539 0.00581
Cl26 0.01854 -0.00943 0.00500
Cl27 0.00551 0.00312 0.00295
K1 0.01742 0.00298 0.00651
K2 -0.01459 0.00143 -0.00575
K3 0.01155 0.00613 0.00793
K4 -0.01162 -0.00543 -0.00844
Cs1 0.01719 0.00192 0.00932
Cs2 -0.00233 0.00268 -0.00542
Cs3 0.00073 -0.00190 0.00411
Au1 0.00092 0.00305 -0.00350
Au2 -0.00181 0.00195 0.00300
Hg1 0.00765 0.00135 0.00643
Hg2 -0.01016 0.02412 0.00603
Hg3 0.00856 -0.00352 -0.00574
Hg4 -0.01241 -0.00307 0.00059
Hg5 -0.00111 0.00113 0.00052
Hg6 -0.00902 0.00342 0.00093
Hg7 0.00911 -0.02226 -0.00906
Hg8 0.00823 -0.01805 -0.00880
Hg9 -0.00656 0.01662 0.00674

strain zz +1%
b1 3×3×2 0.52351236 225.89801880 226.42153116
b2 3×3×2 -0.91485418 229.37681082 228.46195664
b3 3×3×2 0.62547118 228.36320183 228.98867301
stress 0.3607 0.1679 0.4525 0.0592 0.1210 0.0608
Cl1 -0.01291 -0.01743 0.02242
Cl2 0.00429 0.00129 -0.00860
Cl3 -0.01340 -0.00614 0.01710
Cl4 0.06390 -0.00582 0.03893
Cl5 0.06322 0.01928 0.03853
Cl6 -0.01615 -0.00882 -0.00517
Cl7 -0.06681 -0.00627 -0.06235
Cl8 -0.06674 -0.05929 -0.04471
Cl9 -0.07126 -0.05439 -0.06798
Cl10 0.06374 0.05131 0.05167
Cl11 0.05005 0.03845 0.03513
Cl12 0.00688 0.01710 -0.01296
Cl13 0.05251 0.01577 0.04304
Cl14 0.03070 -0.00038 0.00061
Cl15 0.05766 0.01046 0.03447
Cl16 -0.02901 -0.00229 0.00196
Cl17 -0.05348 0.01082 -0.04357
Cl18 -0.06051 -0.00563 -0.05736
Cl19 -0.00191 0.01039 0.00120
Cl20 0.01321 0.00953 -0.01798
Cl21 0.00084 -0.01190 0.00995
Cl22 0.06182 -0.00619 0.03742
Cl23 0.06137 0.00368 0.05475
Cl24 0.00718 0.01237 0.00530
Cl25 -0.04902 -0.01549 -0.01714
Cl26 -0.05426 -0.01410 -0.04199
Cl27 -0.05434 -0.00414 -0.03120
K1 0.00438 0.00883 -0.00405
K2 0.00189 -0.00184 0.00428
K3 -0.00016 0.00011 -0.00832
K4 -0.00016 -0.00156 0.00829
Cs1 0.00142 0.00346 0.00193
Cs2 -0.00046 0.00591 -0.00615
Cs3 -0.00234 -0.00628 0.00711
Au1 0.00145 0.00056 0.00442
Au2 0.00023 -0.00073 -0.00518
Hg1 0.00400 -0.00105 -0.00075
Hg2 0.01556 -0.00317 0.00298
Hg3 -0.02407 0.00139 0.00259
Hg4 0.01419 0.00001 -0.00872
Hg5 -0.00188 0.00033 -0.00085
Hg6 0.01870 0.01054 0.01856
Hg7 -0.02028 0.00487 0.00871
Hg8 -0.02358 -0.00236 -0.00569
Hg9 0.02357 -0.00121 -0.00064

strain zz -1%
b1 3×3×2 0.52343151 225.89801880 226.42145031
b2 3×3×2 -0.91404945 229.37681082 228.46276138
b3 3×3×2 0.62629968 228.36320183 228.98950151
stress -0.3783 -0.1691 -0.4861 -0.0624 -0.1215 -0.0591
Cl1 0.01365 0.01882 -0.02298
Cl2 -0.00303 -0.00078 0.00903
Cl3 0.01325 0.00337 -0.01824
Cl4 -0.06523 0.00793 -0.03946
Cl5 -0.06913 -0.02080 -0.03841
Cl6 0.01083 0.00665 0.00302
Cl7 0.07074 0.00532 0.06334
Cl8 0.06943 0.05951 0.04581
Cl9 0.07639 0.05815 0.06896
Cl10 -0.06830 -0.05780 -0.05302
Cl11 -0.05163 -0.04107 -0.03439
Cl12 -0.00635 -0.02126 0.01340
Cl13 -0.05409 -0.01483 -0.04393
Cl14 -0.03181 0.00053 0.00091
Cl15 -0.05964 -0.01137 -0.03146
Cl16 0.03077 0.00069 -0.00168
Cl17 0.05926 -0.01126 0.04412
Cl18 0.06525 0.00452 0.05625
Cl19 0.00293 -0.01085 0.00029
Cl20 -0.01164 -0.00398 0.01718
Cl21 -0.00150 0.01274 -0.01055
Cl22 -0.06804 0.00545 -0.03635
Cl23 -0.06533 -0.00123 -0.05767
Cl24 -0.00268 -0.01109 -0.00603
Cl25 0.04731 0.01844 0.01674
Cl26 0.05453 0.01478 0.04258
Cl27 0.05716 0.00601 0.03034
K1 -0.00446 -0.00916 0.00230
K2 -0.00016 0.00440 -0.00631
K3 -0.00151 -0.00202 0.01057
K4 0.00067 0.00346 -0.01109
Cs1 -0.00412 -0.00506 -0.00174
Cs2 0.00015 -0.00721 0.00633
Cs3 0.00057 0.00628 -0.00551
Au1 -0.00194 -0.00024 -0.00299
Au2 -0.00010 -0.00109 0.00394
Hg1 -0.00098 0.00470 0.00334
Hg2 -0.01446 0.00114 -0.00261
Hg3 0.02824 -0.00136 -0.00495
Hg4 -0.01901 0.00020 0.01007
Hg5 0.00204 0.00041 0.00192
Hg6 -0.02171 -0.01199 -0.01945
Hg7 0.01837 -0.00303 -0.00868
Hg8 0.02902 0.00318 0.00723
Hg9 -0.02368 0.00079 -0.00013

strain yz +2%
b1 3×3×2 0.52423700 225.89801880 226.42225580
b2 3×3×2 -0.91553190 229.37681082 228.46127892
b3 3×3×2 0.62555099 228.36320183 228.98875282
stress 0.1309 0.0535 0.1142 0.2140 0.1155 0.0032
Cl1 0.00243 0.00214 -0.02045
Cl2 -0.00018 -0.00017 0.00630
Cl3 0.03724 0.05329 -0.00634
Cl4 0.03493 -0.00897 -0.00794
Cl5 -0.00254 0.00297 0.03399
Cl6 0.02462 0.02484 -0.00732
Cl7 -0.04377 0.00360 -0.02126
Cl8 -0.07055 -0.05847 -0.10174
Cl9 -0.08581 -0.05917 -0.09478
Cl10 0.08851 0.06038 0.09337
Cl11 0.06809 0.05509 0.06744
Cl12 -0.00570 -0.00630 0.02732
Cl13 0.01220 -0.01152 0.02717
Cl14 0.03149 -0.00862 0.00016
Cl15 0.02630 -0.00150 0.03060
Cl16 -0.03128 0.00850 -0.00202
Cl17 -0.03650 0.01303 0.01587
Cl18 -0.03058 0.00821 -0.01663
Cl19 0.00208 0.00106 0.01939
Cl20 -0.03095 -0.04049 0.00528
Cl21 0.00148 -0.00432 -0.02016
Cl22 0.02216 -0.01398 -0.00529
Cl23 0.03556 -0.00449 0.01176
Cl24 -0.02012 -0.04232 0.01657
Cl25 -0.00216 0.01361 -0.03102
Cl26 -0.00924 0.01160 -0.02548
Cl27 -0.00480 0.00858 -0.01572
K1 -0.00908 -0.00717 0.01727
K2 -0.00983 0.00873 -0.00746
K3 0.00525 -0.01422 0.00501
K4 -0.00868 0.01416 -0.00814
Cs1 0.00514 -0.01799 0.00921
Cs2 0.00040 0.01043 0.01028
Cs3 -0.00153 -0.00662 -0.01010
Au1 0.00691 0.00654 0.00080
Au2 -0.00485 -0.00940 -0.00001
Hg1 -0.01064 -0.00363 -0.00525
Hg2 0.01529 -0.00409 0.02558
Hg3 -0.00133 0.00602 0.00016
Hg4 -0.01224 -0.00576 -0.00610
Hg5 0.00020 -0.00004 0.00075
Hg6 0.01629 0.00437 0.01213
Hg7 -0.00299 0.00621 -0.00978
Hg8 -0.00403 0.00457 -0.02662
Hg9 0.00282 0.00132 0.01319

strain yz -2%
b1 3×3×2 0.52272506 225.89801880 226.42074387
b2 3×3×2 -0.91334152 229.37681082 228.46346930
b3 3×3×2 0.62621545 228.36320183 228.98941728
stress -0.1370 -0.0612 -0.1293 -0.2235 -0.1158 0.0007
Cl1 -0.00197 -0.00332 0.02107
Cl2 0.00171 0.00083 -0.00664
Cl3 -0.03736 -0.05638 0.00729
Cl4 -0.03411 0.00951 0.01032
Cl5 -0.00047 -0.00356 -0.03316
Cl6 -0.03057 -0.02812 0.00427
Cl7 0.04487 -0.00414 0.01945
Cl8 0.07539 0.05768 0.10593
Cl9 0.09221 0.06138 0.09939
Cl10 -0.09623 -0.06682 -0.09890
Cl11 -0.07224 -0.05720 -0.07256
Cl12 0.00586 0.00471 -0.02740
Cl13 -0.01224 0.01428 -0.02640
Cl14 -0.03195 0.00954 0.00365
Cl15 -0.02700 0.00187 -0.02723
Cl16 0.03229 -0.01095 -0.00010
Cl17 0.03999 -0.01430 -0.01898
Cl18 0.03312 -0.00873 0.01257
Cl19 -0.00192 0.00048 -0.01585
Cl20 0.03257 0.04632 -0.00790
Cl21 -0.00153 0.00401 0.01887
Cl22 -0.02624 0.01466 0.00980
Cl23 -0.03713 0.00670 -0.01238
Cl24 0.02506 0.04480 -0.01545
Cl25 -0.00107 -0.01283 0.03172
Cl26 0.00761 -0.01281 0.02450
Cl27 0.00559 -0.00813 0.01387
K1 0.01077 0.00853 -0.01584
K2 0.01112 -0.00879 0.00719
K3 -0.00620 0.01425 -0.00579
K4 0.00854 -0.01424 0.00805
Cs1 -0.00752 0.02088 -0.01254
Cs2 -0.00097 -0.01264 -0.01108
Cs3 0.00006 0.00701 0.01232
Au1 -0.00711 -0.00519 0.00137
Au2 0.00464 0.00675 -0.00172
Hg1 0.01487 0.00754 0.00851
Hg2 -0.01269 0.00357 -0.02585
Hg3 0.00374 -0.00598 -0.00172
Hg4 0.00942 0.00504 0.00590
Hg5 -0.00003 0.00076 0.00051
Hg6 -0.01895 -0.00530 -0.01394
Hg7 -0.00106 -0.00489 0.01142
Hg8 0.00708 -0.00568 0.02901
Hg9 0.00002 -0.00109 -0.01559

strain xz +2%
b1 3×3×2 0.52452475 225.89801880 226.42254355
b2 3×3×2 -0.91433575 229.37681082 228.46247507
b3 3×3×2 0.62549899 228.36320183 228.98870082
stress 0.4814 0.0436 0.2255 0.1099 0.4905 0.0644
Cl1 -0.00014 -0.01666 -0.01686
Cl2 0.00103 0.00418 0.00818
Cl3 0.01912 0.04885 -0.01899
Cl4 0.13841 0.02661 0.08877
Cl5 0.14936 -0.00180 0.10771
Cl6 0.01271 0.03558 -0.02394
Cl7 -0.15040 -0.03399 -0.10353
Cl8 -0.12743 -0.06844 -0.10382
Cl9 -0.12623 -0.07576 -0.10866
Cl10 0.11940 0.07764 0.09989
Cl11 0.13224 0.06568 0.07923
Cl12 0.00647 0.01335 0.01083
Cl13 0.11996 0.00448 0.08009
Cl14 0.10061 0.02057 0.03135
Cl15 0.14978 0.00951 0.10071
Cl16 -0.08976 -0.02089 -0.02959
Cl17 -0.14680 -0.02482 -0.08161
Cl18 -0.12991 -0.02290 -0.08383
Cl19 0.00438 0.01505 -0.00496
Cl20 -0.01886 -0.04177 0.01762
Cl21 -0.00150 -0.01370 0.00556
Cl22 0.16988 0.01480 0.10393
Cl23 0.14469 0.02775 0.08773
Cl24 -0.01844 -0.03150 0.00470
Cl25 -0.11266 0.00564 -0.06752
Cl26 -0.12827 -0.00004 -0.08030
Cl27 -0.16016 0.00478 -0.09429
K1 0.00712 -0.01051 0.01367
K2 -0.01632 -0.01285 0.00348
K3 0.01567 0.00527 -0.00046
K4 -0.01614 -0.00755 0.00111
Cs1 0.01614 0.01143 0.00292
Cs2 -0.00962 0.00044 -0.00062
Cs3 0.01008 -0.00240 0.00131
Au1 0.00433 0.00613 0.00293
Au2 -0.01162 -0.00424 -0.00184
Hg1 -0.00354 0.00172 0.00478
Hg2 -0.01007 0.00327 0.01765
Hg3 -0.01245 -0.00267 -0.03407
Hg4 -0.00869 -0.00631 0.00509
Hg5 -0.00659 -0.00074 -0.00093
Hg6 -0.00685 -0.00269 0.01599
Hg7 0.00937 0.00081 -0.01702
Hg8 -0.01388 -0.00347 -0.03996
Hg9 -0.00444 0.00217 0.01757

strain xz -2%
b1 3×3×2 0.52240108 225.89801880 226.42041988
b2 3×3×2 -0.91460173 229.37681082 228.46220909
b3 3×3×2 0.62620910 228.36320183 228.98941092
stress -0.5504 -0.0496 -0.2601 -0.1216 -0.5195 -0.0712
Cl1 0.00273 0.01827 0.01778
Cl2 -0.00044 -0.00370 -0.00829
Cl3 -0.02030 -0.05202 0.01825
Cl4 -0.15265 -0.02876 -0.10057
Cl5 -0.17087 -0.00126 -0.12063
Cl6 -0.01974 -0.03844 0.02010
Cl7 0.16793 0.03642 0.11910
Cl8 0.13779 0.07520 0.11656
Cl9 0.13824 0.08613 0.12183
Cl10 -0.13105 -0.09123 -0.11203
Cl11 -0.14457 -0.07609 -0.09161
Cl12 -0.00781 -0.01766 -0.01234
Cl13 -0.13659 -0.00541 -0.08913
Cl14 -0.10493 -0.02248 -0.02960
Cl15 -0.16751 -0.01313 -0.10629
Cl16 0.09390 0.02097 0.02931
Cl17 0.16670 0.02742 0.09140
Cl18 0.14808 0.02553 0.09417
Cl19 -0.00455 -0.01579 0.00475
Cl20 0.02167 0.04787 -0.01846
Cl21 0.00117 0.01461 -0.00528
Cl22 -0.19383 -0.01909 -0.11269
Cl23 -0.16258 -0.02796 -0.10294
Cl24 0.02389 0.03276 -0.00320
Cl25 0.12413 -0.00298 0.07657
Cl26 0.14376 0.00243 0.08929
Cl27 0.17917 -0.00094 0.10094
K1 -0.00202 0.01224 -0.01463
K2 0.01656 0.01245 -0.00267
K3 -0.01585 -0.00474 -0.00036
K4 0.01542 0.00674 -0.00113
Cs1 -0.01839 -0.00824 -0.00644
Cs2 0.00987 -0.00146 0.00100
Cs3 -0.01242 0.00224 0.00009
Au1 -0.00425 -0.00536 -0.00100
Au2 0.01269 0.00226 0.00096
Hg1 0.00595 0.00187 -0.00233
Hg2 0.01180 -0.00447 -0.01806
Hg3 0.01868 0.00252 0.03334
Hg4 0.00313 0.00788 -0.00356
Hg5 0.00743 0.00148 0.00239
Hg6 0.00504 0.00169 -0.01660
Hg7 -0.01044 -0.00009 0.01646
Hg8 0.02165 0.00397 0.04459
Hg9 0.00342 -0.00165 -0.01906

strain xy +2%
b1 3×3×2 0.52455564 225.89801880 226.42257444
b2 3×3×2 -0.91482944 229.37681082 228.46198138
b3 3×3×2 0.62598558 228.36320183 228.98918740
stress 0.2195 0.1482 0.1145 0.0008 0.0679 0.3711
Cl1 -0.00749 0.00570 -0.00101
Cl2 -0.00072 0.00045 0.00068
Cl3 -0.14097 -0.19244 0.03897
Cl4 0.02318 0.01145 0.03274
Cl5 0.03593 0.01174 -0.00378
Cl6 -0.15820 -0.17791 0.02554
Cl7 -0.01114 -0.01123 -0.03493
Cl8 -0.08829 -0.05739 -0.06647
Cl9 -0.08425 -0.04400 -0.07800
Cl10 0.10197 0.05874 0.08636
Cl11 0.08394 0.04577 0.06566
Cl12 0.00337 -0.00657 0.00270
Cl13 0.02699 0.01561 0.00964
Cl14 0.05689 -0.00311 0.02105
Cl15 0.04229 0.00973 0.01518
Cl16 -0.05985 0.00189 -0.02163
Cl17 -0.00911 0.02143 -0.02206
Cl18 -0.01684 -0.01544 -0.02975
Cl19 -0.00998 0.00254 0.01534
Cl20 0.15219 0.18761 -0.03630
Cl21 0.00122 0.00475 -0.00794
Cl22 0.02083 -0.01129 0.01693
Cl23 0.01143 0.00545 0.02910
Cl24 0.14680 0.18954 -0.02301
Cl25 -0.00296 -0.01140 0.00692
Cl26 -0.02465 -0.01240 -0.00370
Cl27 -0.03024 0.01531 0.00287
K1 -0.00270 -0.02724 -0.00936
K2 0.01226 0.02705 -0.00785
K3 -0.01101 -0.02061 0.00314
K4 0.01428 0.02043 -0.00529
Cs1 -0.02579 -0.03429 0.00454
Cs2 -0.00155 0.00306 0.00033
Cs3 -0.00143 -0.00293 -0.00035
Au1 -0.00141 0.00225 0.00740
Au2 0.00115 -0.00479 -0.00362
Hg1 -0.00731 -0.01064 -0.00932
Hg2 0.01320 0.00640 0.00999
Hg3 0.00414 -0.00333 -0.00362
Hg4 -0.02976 -0.00066 -0.01545
Hg5 0.00523 0.00155 0.00240
Hg6 -0.00320 0.00635 0.00286
Hg7 -0.00903 -0.01118 -0.01066
Hg8 -0.02474 -0.00360 -0.01277
Hg9 0.00533 0.00766 0.00653

strain xy -2%
b1 3×3×2 0.52242462 225.89801880 226.42044342
b2 3×3×2 -0.91409661 229.37681082 228.46271422
b3 3×3×2 0.62577975 228.36320183 228.98898158
stress -0.2385 -0.1717 -0.1253 -0.0018 -0.0672 -0.3700
Cl1 0.00725 -0.00470 0.00158
Cl2 0.00293 0.00037 -0.00125
Cl3 0.15795 0.21464 -0.04438
Cl4 -0.01983 -0.01039 -0.03327
Cl5 -0.03641 -0.01117 0.00283
Cl6 0.17081 0.20110 -0.03314
Cl7 0.00968 0.01028 0.03433
Cl8 0.09386 0.05707 0.07624
Cl9 0.09012 0.04581 0.08484
Cl10 -0.11001 -0.06576 -0.09608
Cl11 -0.09071 -0.04913 -0.07450
Cl12 -0.00224 0.00289 -0.00289
Cl13 -0.02478 -0.01232 -0.00911
Cl14 -0.05635 0.00210 -0.01988
Cl15 -0.04032 -0.00941 -0.01236
Cl16 0.06031 -0.00263 0.02220
Cl17 0.01074 -0.01829 0.02099
Cl18 0.01743 0.01359 0.02701
Cl19 0.01057 -0.00239 -0.01379
Cl20 -0.16971 -0.20710 0.03956
Cl21 -0.00208 -0.00424 0.00804
Cl22 -0.02298 0.00818 -0.01469
Cl23 -0.01068 -0.00274 -0.03048
Cl24 -0.15862 -0.21272 0.02878
Cl25 -0.00292 0.01180 -0.00626
Cl26 0.02067 0.01108 0.00307
Cl27 0.02896 -0.01184 -0.00368
K1 0.00454 0.02625 0.00787
K2 -0.01162 -0.02384 0.00680
K3 0.01016 0.01869 -0.00233
K4 -0.01467 -0.01881 0.00372
Cs1 0.02364 0.03182 -0.00491
Cs2 0.00209 -0.00304 -0.00090
Cs3 -0.00132 0.00143 0.00271
Au1 0.00152 -0.00178 -0.00691
Au2 -0.00166 0.00277 0.00355
Hg1 0.01154 0.01442 0.01241
Hg2 -0.01034 -0.00686 -0.01004
Hg3 -0.00206 0.00244 0.00171
Hg4 0.02728 0.00153 0.01666
Hg5 -0.00536 -0.00073 -0.00125
Hg6 0.00289 -0.00569 -0.00211
Hg7 0.00510 0.01163 0.01221
Hg8 0.02753 0.00253 0.01580
Hg9 -0.00290 -0.00685 -0.00868
```

A change of one cycle is a polarisation of one electron's charge times that vector over the volume. For the strain xx the phases change by -0.00061, 0.00154, 0.00110 over 2%. Multiplying by the unstrained vectors, dividing by 1299.98 Å³ and by the strain, and taking 1 e/Å² as 16.022 C/m² gives -0.005, 0.007, 0.010 C/m² along x, y and z. Here and below a 3×6 matrix has the polarisation along x, y and z as rows and the strains xx, yy, zz, yz, xz and xy as columns. With the atoms held, and averaged over the symmetry, the piezoelectric tensor e in C/m² is:

```
-0.005   0.002   0.002   0.005   0.006   0.006
 0.007  -0.002  -0.003  -0.006   0.001  -0.002
 0.010  -0.004  -0.008  -0.003  -0.003   0.001
```

Real atoms don't stay put. The strain's forces on them, Λ, shift them by Φ⁻¹Λ, where Φ is the force constants, and the Born charges turn those shifts into a polarisation. The shifts, in Å for a strain of 1, are the following for one atom of each site, along x, y and z:

| Site | xx | yy | zz | yz | xz | xy |
| --- | --- | --- | --- | --- | --- | --- |
| Cl1 | -1.07 -0.53 0.15 | 0.78 -0.12 0.97 | -0.89 -0.59 0.99 | -0.44 0.09 0.01 | -0.23 0.22 -0.24 | -0.10 0.03 0.22 |
| Cl2 | 0.14 -0.15 0.23 | -0.11 -0.42 -0.40 | 0.50 0.24 -0.02 | -0.20 0.01 0.26 | -0.20 -0.13 0.52 | 0.17 0.19 0.09 |
| Cl3 | -2.33 1.13 -2.74 | -1.51 -0.93 -0.15 | -0.87 0.68 2.00 | 0.09 1.25 -1.45 | 0.11 0.78 -2.15 | -0.79 -0.98 0.47 |
| Cl4 | 1.36 0.17 -0.25 | 1.00 2.83 -2.04 | 0.74 -0.30 0.03 | 0.71 0.19 -1.08 | 1.34 0.81 -0.22 | 0.42 1.05 -0.11 |
| Cl5 | 0.25 2.08 0.12 | -0.14 -0.22 -0.33 | 0.78 4.51 -0.07 | -0.41 -0.62 1.07 | 0.65 -2.25 1.32 | 0.65 3.20 -0.88 |
| Cl6 | -2.27 0.30 -0.15 | -0.13 -0.83 -0.63 | -1.69 0.45 0.00 | -0.42 -1.13 -0.21 | -1.04 -0.10 -0.50 | -0.72 0.21 0.38 |
| Cl7 | -2.56 0.38 -0.37 | -1.65 -1.23 1.10 | -1.29 -0.23 0.31 | -0.66 0.82 0.73 | -0.88 -0.04 0.10 | -0.49 -1.20 0.80 |
| Cl8 | 1.09 -5.47 -1.18 | -0.19 -2.31 0.81 | 0.86 -4.29 -1.05 | 0.25 -2.62 -1.53 | -1.16 -1.08 -0.52 | -0.11 -1.36 0.33 |
| Cl9 | 0.08 -2.08 0.91 | 0.69 -2.51 -0.21 | -1.13 -2.15 0.24 | 0.06 -0.70 0.08 | 0.04 -1.39 0.13 | -0.75 -0.99 -0.06 |
| Cl10 | -0.30 1.82 -1.77 | -0.53 2.63 -0.27 | 0.20 0.84 -1.34 | 0.06 -0.78 -0.30 | -0.29 0.94 -0.26 | 0.76 0.56 -0.03 |
| Cl11 | -0.85 5.00 0.58 | 0.47 1.59 -0.70 | -0.82 3.06 -0.75 | -0.07 3.09 -0.21 | 1.32 2.34 -0.97 | 0.06 0.92 -0.41 |
| Cl12 | 1.51 1.06 0.04 | -0.84 0.81 -1.06 | 0.55 0.48 -0.61 | 0.80 -0.25 -0.27 | 0.68 0.13 0.00 | 0.12 0.14 -0.29 |
| Cl13 | 1.06 1.31 1.36 | 0.57 1.54 -0.83 | 0.48 0.84 0.89 | -0.05 -0.83 1.42 | 0.63 -0.15 1.30 | 0.15 1.10 -0.39 |
| Cl14 | 2.56 2.82 -2.33 | 0.41 1.86 -1.50 | 0.14 0.73 -1.68 | 0.19 -0.17 -0.30 | 0.45 0.78 -0.27 | 0.44 0.24 -0.08 |
| Cl15 | 1.41 1.42 2.46 | 0.30 0.53 1.16 | 1.53 1.21 -1.24 | -0.57 -0.62 3.06 | -0.19 -1.52 4.68 | 0.61 1.59 -2.09 |
| Cl16 | -2.33 -2.50 2.63 | -0.17 -1.13 1.07 | -1.08 -1.24 2.05 | -0.22 0.03 0.63 | -0.22 -0.55 0.15 | -0.16 -0.21 0.27 |
| Cl17 | -0.35 -1.25 0.27 | -0.52 -1.92 2.32 | -0.03 1.43 -1.39 | 0.18 0.31 1.03 | 0.46 -0.54 0.46 | -0.76 -0.18 -0.06 |
| Cl18 | -1.72 0.87 0.65 | -1.01 -1.85 1.75 | -0.61 0.32 0.29 | -0.11 0.24 0.50 | -0.84 0.09 0.17 | -0.30 -0.73 0.26 |
| Cl19 | 0.71 0.88 -0.03 | 0.83 0.75 -0.93 | -0.77 1.13 0.06 | 1.89 1.11 0.39 | 2.74 0.60 -0.07 | -0.88 0.34 -0.06 |
| Cl20 | 2.60 -1.00 1.74 | 1.75 1.34 0.21 | 0.84 -1.55 -1.32 | -0.52 -1.32 1.33 | -0.61 -0.59 1.71 | 1.28 1.13 -0.37 |
| Cl21 | 0.09 -1.19 0.02 | -0.99 -1.38 0.97 | 1.06 -0.89 -0.38 | -1.01 -0.61 -0.01 | -1.21 -0.64 0.46 | 0.25 -0.37 -0.35 |
| Cl22 | 0.44 1.13 -0.59 | 0.86 1.64 -2.16 | -0.47 -0.75 1.02 | -1.66 -0.82 0.42 | -1.09 -0.66 0.25 | 0.80 0.76 -0.41 |
| Cl23 | 2.86 -0.93 0.93 | 1.26 0.97 -1.09 | 2.03 -0.49 0.84 | 0.23 -0.84 0.10 | 0.36 -0.16 0.80 | 0.35 0.58 -0.29 |
| Cl24 | 1.84 0.73 0.77 | 0.75 1.08 0.26 | -0.18 0.13 0.74 | 0.55 0.75 0.80 | 0.37 0.58 0.36 | 0.64 0.45 0.31 |
| Cl25 | -0.26 -1.27 0.78 | 0.23 0.84 0.30 | 0.45 -1.91 1.22 | 0.21 1.08 -0.56 | -0.70 0.63 -0.37 | -0.15 -2.40 1.00 |
| Cl26 | -0.84 -1.22 -1.79 | -0.54 -0.95 0.66 | -0.48 -0.91 -0.12 | 0.48 0.65 -1.17 | -0.19 0.45 -0.98 | 0.01 -0.88 0.62 |
| Cl27 | -1.82 -1.25 -2.79 | -0.51 -1.70 0.27 | -0.69 0.12 -1.08 | 1.02 1.66 -4.85 | 0.63 2.10 -6.49 | -0.35 -1.54 1.35 |
| K1 | -1.35 -1.69 0.09 | -2.36 -1.77 0.14 | 0.51 -0.05 -0.52 | -0.92 -0.13 0.01 | -0.63 -0.46 0.03 | -1.28 -2.66 -0.42 |
| K2 | 1.58 2.53 0.15 | 2.27 1.80 0.85 | 1.03 0.68 -0.21 | -0.20 0.50 0.71 | -0.84 -0.44 1.01 | 1.05 1.62 -0.68 |
| K3 | -1.02 -2.30 1.49 | -2.30 -2.02 -0.40 | -0.29 -0.86 -0.05 | 0.19 -0.37 0.50 | 0.55 0.04 0.79 | -0.98 -1.14 0.05 |
| K4 | 0.78 2.48 -1.83 | 2.40 2.71 0.22 | 0.41 1.05 0.20 | 0.27 0.61 -0.60 | -0.11 0.41 -0.71 | 1.35 1.35 0.15 |
| Cs1 | -1.90 -3.06 0.70 | -2.03 -2.47 -0.40 | -1.23 -0.17 0.76 | -0.54 -1.05 -0.29 | 0.37 -0.77 -0.16 | -1.94 -1.83 0.78 |
| Cs2 | 1.34 -0.13 0.12 | -1.06 -1.16 0.53 | 1.59 1.08 -0.66 | 0.86 0.39 -0.06 | -0.82 -0.69 0.21 | 0.29 0.33 -0.10 |
| Cs3 | -1.25 -0.41 0.32 | 1.33 1.39 -0.53 | -1.31 -1.64 0.98 | -0.04 0.23 0.25 | 0.94 0.36 0.06 | -0.32 -0.35 0.06 |
| Au1 | 0.14 -0.36 0.92 | 0.72 0.34 -0.01 | -0.43 -0.45 -0.16 | -0.48 -1.18 0.73 | -0.71 -0.38 0.78 | 0.24 0.68 -0.09 |
| Au2 | -0.40 1.05 -1.11 | -0.56 0.16 -0.04 | -0.48 0.26 0.98 | 0.23 1.03 -0.45 | 0.10 0.77 -0.94 | -0.19 -0.20 0.38 |
| Hg1 | 0.98 -2.66 -1.30 | -0.30 0.39 0.08 | 0.87 -2.29 -1.02 | 0.13 -1.90 -0.70 | -0.76 -0.38 -0.08 | 0.73 -0.69 -0.09 |
| Hg2 | -0.77 0.53 -0.74 | -0.53 -0.90 -0.02 | -0.09 1.24 0.14 | -0.18 -0.01 0.54 | 0.26 -0.54 0.15 | -0.02 0.77 0.10 |
| Hg3 | -0.73 -0.27 -1.45 | -0.34 0.07 -0.28 | -1.32 0.15 1.18 | -0.33 0.57 -2.00 | 0.24 0.36 -3.69 | 0.16 -0.14 0.47 |
| Hg4 | 0.66 0.12 1.17 | 0.31 -0.36 1.13 | 1.52 0.93 -2.49 | -0.13 -0.12 1.77 | -0.30 -0.34 3.03 | -0.27 0.73 -0.84 |
| Hg5 | 0.12 0.22 0.02 | 0.13 0.30 -0.23 | -0.43 -0.22 -0.10 | 0.00 -0.07 0.13 | 0.09 0.12 -0.06 | 0.17 0.02 0.04 |
| Hg6 | -0.37 1.66 0.28 | 0.98 -0.76 -0.72 | -0.61 0.35 -0.44 | 0.26 1.04 -0.26 | 0.52 0.62 -0.33 | -0.44 0.22 -0.30 |
| Hg7 | -0.17 0.28 -0.39 | -0.11 1.33 -0.26 | -0.29 0.08 0.44 | 0.25 0.57 -0.68 | 0.55 0.51 -0.56 | 0.38 -0.09 0.02 |
| Hg8 | 1.05 -0.61 1.39 | 0.36 0.40 0.15 | 1.19 -1.05 0.90 | 0.11 0.26 -0.20 | -0.43 0.25 0.50 | 0.07 -0.55 0.22 |
| Hg9 | 0.02 0.36 0.54 | 0.03 -0.36 0.22 | 0.22 0.07 0.44 | 0.17 -0.35 0.69 | 0.07 -0.10 0.58 | -0.15 0.30 0.03 |

They add this to e, in C/m²:

```
-0.024  -0.025   0.045   0.001  -0.014  -0.026
-0.060  -0.024  -0.029   0.000  -0.016  -0.039
-0.002   0.009  -0.018  -0.010   0.012  -0.019
```

So the whole tensor is:

```
-0.029  -0.023   0.046   0.006  -0.008  -0.020
-0.053  -0.026  -0.032  -0.006  -0.015  -0.041
 0.008   0.005  -0.026  -0.013   0.009  -0.018
```

Its largest entry has a size of 0.05 ± 0.01 C/m². Worked out again, it changes by 0.003 with the Born charges raised by the program's estimate of their error.

The same shifts lower the elastic constants by ΛᵀΦ⁻¹Λ/V, from a mean of 60.4 GPa for C₁₁, C₂₂ and C₃₃ with the atoms held to 26.7. At zero field, in GPa, they are:

```
29.3  11.8  12.4  -0.3   1.3  -2.2
11.8  23.2  11.8   2.1  -0.9  -3.6
12.4  11.8  27.6   2.3   1.0  -0.1
-0.3   2.1   2.3   5.2  -0.4   0.0
 1.3  -0.9   1.0  -0.4   6.8   1.6
-2.2  -3.6  -0.1   0.0   1.6   6.8
```

The response to a stress is d = e C⁻¹, in pC/N:

```
-1.71  -2.70   3.55   0.47  -0.50  -4.67
-1.92  -1.41   0.34  -0.89  -0.35  -7.32
 0.25   0.53  -1.19  -2.10   2.07  -2.77
```

Over all directions, the largest longitudinal coefficient, the charge on two faces for a force across them, is 7.0 ± 0.5 pC/N, along (-0.68, -0.73, -0.07). Worked out again, it changes by 0.05 with every frequency raised by 0.02%, as the tests moved the first frozen mode, with its noise added in quadrature; by 0.42 with the Born charges raised by the program's estimate of their error. In quadrature those give 0.42. The strained cells' mesh, cutoff and step weren't tested, and aren't in these error bars. In Kelvin's form, which doubles the shear constants, the lowest eigenvalue of the elastic constants is 8.4 GPa.

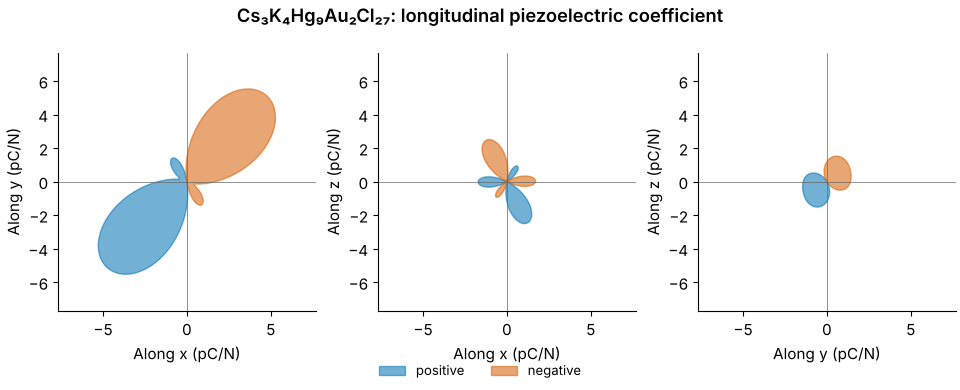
The longitudinal piezoelectric coefficient of ordering F1-4 (P1) in the three Cartesian planes. The distance from the centre is its size along that direction, and the colour its sign. A plane that looks empty has almost none.

#### Polarisation

The point group 1 is polar. A polarisation has a meaning only against a non-polar reference, and the nearest centrosymmetric arrangement that was found in this cell needs an atom to move by 2.21 Å, so none is given.

#### Second harmonics

Third-order perturbation theory in r²SCAN gives the electrons' static second-order susceptibility, half of which is the second-harmonic tensor. In pm/V, with the harmonic's polarisation as rows and the pump's pairs xx, yy, zz, yz, xz and xy as columns, it returned the susceptibility:

```
 0.5690   0.1359   0.1810   0.0942  -0.2637  -0.2617
-0.2617   0.0967  -0.0707   0.2881   0.0942   0.1359
-0.2637   0.2881   0.2351  -0.0707   0.1810   0.0942
```

Halved and averaged over the symmetry, that is:

```
 0.284   0.068   0.091   0.047  -0.132  -0.131
-0.131   0.048  -0.035   0.144   0.047   0.068
-0.132   0.144   0.118  -0.035   0.091   0.047
```

The largest static second-harmonic coefficient is d₁₁ = 0.284 ± 0.006 pm/V, and the root mean square for a powder is 0.228. That error bar is the program's own bound. These are the limits at long wavelength. The indices' dispersion, which decides whether the phases can be matched, isn't included.

These values belong to single orderings and aren't averaged. A disordered crystal that holds each ordering and its inverse equally has no net piezoelectricity, polarisation or second harmonic.

The error bars are numerical, and rounded up. They leave out the functional's own error, which is usually the larger, and all effects of temperature.

```
Our DFT code, r²SCAN+rVV10, the stress and forces of a strained cell: 45 atoms (P1 at rest), 3×3×2 k-points, 500 eV, 17 s (median of 12 runs) on one NVIDIA GB200 GPU
Our DFT code, r²SCAN+rVV10, the stress and forces of a strained cell: 45 atoms (P1 at rest), 3×3×2 k-points, 500 eV, 26 s (median of 12 runs) on one NVIDIA H100 GPU
Our DFT code, r²SCAN+rVV10, the stress and forces of a strained cell: 45 atoms (P1 at rest), 3×3×2 k-points, 500 eV, 17 s (median of 12 runs) on one NVIDIA GB200 GPU
```

### Limits

All values are at 0 K, for a single domain.

## Infrared spectrum and reflectivity: polymorph F1 of Cs3K4Hg9Au2Cl27

Polymorph F1 of Cs3K4Hg9Au2Cl27 has several orderings, and each that is calculated stands for those nearest to it. At 300 K, ordering F1-1 (P1) stands for 51%, ordering F1-2 (P1) stands for 38% and ordering F1-4 (P1) stands for 10% of the polymorph.

### Ordering F1-1 (P1)

#### The lines

A vibration absorbs infrared light if it moves charge. Its dipole p is the sum over the atoms of the Born charge times the mass-weighted eigenvector over the root of the mass. The modes are from r²SCAN+rVV10 and the Born charges from r²SCAN, both in our DFT code. A line's strength, averaged over directions, is 974.88 |p|² in km/mol of cells, with p in e/√amu. For the strongest, at 327 cm⁻¹ (A), that is 974.88 × 0.29188 = 284.6 km/mol, and the cell holds one formula unit.

| cm⁻¹ | µm | Symmetry | Strength (km/mol per formula unit) | Share of all (%) | Share along x, y, z (%) | Kinetic energy and motion |
| --- | --- | --- | --- | --- | --- | --- |
| 17.2 | 581.4 | A | 4.03 | 0.1 | 77 1 23 | Hg 71%, Cl 18% |
| 19.8 | 505.8 | A | 1.07 | 0.0 | 60 11 29 | Hg 58%, Cl 22% |
| 20.5 | 487.0 | A | 1.88 | 0.0 | 0 98 2 | Hg 36%, Cl 26%, Au 22% |
| 20.8 | 481.6 | A | 6.72 | 0.2 | 25 30 45 | Hg 67%, Cl 15% |
| 22.4 | 447.0 | A | 10.2 | 0.2 | 24 67 8 | Hg 43%, Cl 28%, Au 15% |
| 24.8 | 402.5 | A | 2.48 | 0.1 | 13 58 29 | Hg 45%, Au 24%, Cl 22% |
| 25.9 | 386.8 | A | 8.55 | 0.2 | 7 93 0 | Hg 40%, Cs 25%, Cl 19% |
| 27.0 | 370.6 | A | 14.0 | 0.3 | 19 51 30 | Hg 47%, Au 23%, Cl 21% |
| 27.5 | 363.6 | A | 0.629 | 0.0 | 98 2 0 | Hg 49%, Cl 18%, Au 16% |
| 28.0 | 357.2 | A | 0.495 | 0.0 | 20 36 44 | Hg 50%, Au 18%, Cl 17% |
| 29.2 | 343.0 | A | 2.85 | 0.1 | 4 40 56 | Hg 58%, Cl 24% |
| 31.5 | 317.3 | A | 3.65 | 0.1 | 2 85 13 | Hg 52%, Cs 20%, Cl 18% |
| 32.8 | 305.3 | A | 5.73 | 0.1 | 22 59 20 | Hg 61%, Cl 19% |
| 33.4 | 299.0 | A | 12.1 | 0.3 | 30 13 57 | Hg 62%, Cl 17% |
| 34.4 | 290.9 | A | 14.4 | 0.3 | 9 42 48 | Hg 62%, Cl 17% |
| 35.4 | 282.6 | A | 9.62 | 0.2 | 12 85 3 | Hg 54%, Cl 21%, Cs 16% |
| 36.7 | 272.2 | A | 4.08 | 0.1 | 21 6 73 | Hg 60%, Cs 20%, Cl 16% |
| 37.3 | 268.1 | A | 9.90 | 0.2 | 1 86 13 | Hg 49%, Cl 21%, Cs 17% |
| 38.3 | 261.2 | A | 6.98 | 0.2 | 58 0 42 | Hg 39%, Au 22%, Cs 21% |
| 39.0 | 256.4 | A | 6.12 | 0.1 | 22 13 65 | Hg 64%, Cl 17% |
| 40.3 | 248.3 | A | 9.42 | 0.2 | 9 21 69 | Hg 63%, Cl 20% |
| 40.5 | 246.9 | A | 15.2 | 0.4 | 26 8 66 | Hg 54%, Cs 20% |
| 41.0 | 243.8 | A | 0.922 | 0.0 | 1 95 3 | Hg 54%, Cl 25% |
| 42.3 | 236.3 | A | 15.0 | 0.4 | 5 94 1 | Hg 59%, Cl 19% |
| 43.0 | 232.5 | A | 13.6 | 0.3 | 24 67 9 | Hg 51%, Cl 21%, Au 16% |
| 44.1 | 226.8 | A | 10.0 | 0.2 | 2 97 0 | Hg 53%, Cl 24% |
| 44.6 | 224.3 | A | 16.5 | 0.4 | 13 62 26 | Hg 46%, Cl 22%, Cs 17% |
| 45.4 | 220.3 | A | 83.4 | 2.0 | 24 30 47 | Hg 50%, Cl 22%, Cs 17% |
| 46.8 | 213.8 | A | 14.1 | 0.3 | 25 5 70 | Hg 51%, Cl 23% |
| 47.9 | 208.7 | A | 4.12 | 0.1 | 27 67 6 | Cl 35%, Hg 33%, Cs 20% |
| 48.8 | 204.8 | A | 3.11 | 0.1 | 17 27 55 | Hg 35%, Cs 27%, Cl 26% |
| 49.5 | 201.8 | A | 5.77 | 0.1 | 95 4 0 | Hg 37%, Cl 37%, Cs 16% |
| 51.5 | 194.4 | A | 26.8 | 0.7 | 32 60 8 | Hg 35%, Cl 28%, Cs 21% |
| 52.1 | 192.0 | A | 8.81 | 0.2 | 7 32 62 | Cl 34%, Hg 33% |
| 52.7 | 189.7 | A | 1.19 | 0.0 | 48 8 44 | Hg 49%, Cl 21%, Cs 16% |
| 54.0 | 185.1 | A | 12.2 | 0.3 | 58 37 4 | Cl 35%, Hg 29%, Cs 21% |
| 54.6 | 183.3 | A | 1.51 | 0.0 | 44 31 25 | Cl 34%, Hg 27%, Cs 24% |
| 56.4 | 177.2 | A | 24.2 | 0.6 | 5 39 57 | Cl 37%, Hg 28%, Cs 20% |
| 57.2 | 174.8 | A | 7.49 | 0.2 | 53 47 0 | Cl 48%, Hg 26% |
| 58.8 | 170.0 | A | 11.6 | 0.3 | 2 87 11 | Cl 32%, Hg 30%, Cs 26% |
| 59.2 | 168.9 | A | 0.0973 | 0.0 | 52 11 37 | Cl 42%, Hg 33% |
| 60.8 | 164.4 | A | 10.1 | 0.2 | 22 1 77 | Hg 43%, Cl 37% |
| 63.9 | 156.4 | A | 40.8 | 1.0 | 0 20 80 | Cl 63% |
| 64.8 | 154.4 | A | 4.28 | 0.1 | 8 32 60 | Hg 42%, Cl 34% |
| 65.7 | 152.2 | A | 31.2 | 0.8 | 3 21 77 | Cl 50%, Hg 18% |
| 66.9 | 149.4 | A | 5.41 | 0.1 | 0 77 23 | Cl 58%, Hg 18% |
| 68.7 | 145.6 | A | 12.7 | 0.3 | 40 14 46 | Cl 62% |
| 70.0 | 142.9 | A | 13.7 | 0.3 | 2 97 0 | Cl 46%, Hg 22%, Cs 16% |
| 71.4 | 140.1 | A | 2.10 | 0.1 | 4 4 93 | Cl 50%, Hg 26% |
| 75.1 | 133.2 | A | 39.5 | 1.0 | 45 20 36 | Cl 61%, K 17% |
| 76.0 | 131.6 | A | 4.91 | 0.1 | 1 80 18 | Cl 60%, K 15% |
| 77.2 | 129.6 | A | 85.3 | 2.1 | 89 11 1 | Cl 49%, K 25% |
| 81.3 | 123.0 | A | 13.8 | 0.3 | 0 91 9 | Cl 73% |
| 83.5 | 119.8 | A | 32.4 | 0.8 | 0 60 40 | Cl 68% |
| 85.4 | 117.1 | A | 47.9 | 1.2 | 9 1 90 | Cl 71% |
| 86.5 | 115.6 | A | 16.4 | 0.4 | 49 6 46 | Cl 70%, K 18% |
| 87.8 | 113.9 | A | 0.751 | 0.0 | 99 0 1 | Cl 62%, K 23% |
| 87.9 | 113.8 | A | 35.6 | 0.9 | 91 1 8 | Cl 79% |
| 89.4 | 111.9 | A | 21.3 | 0.5 | 79 7 14 | K 42%, Cl 40% |
| 91.4 | 109.5 | A | 33.7 | 0.8 | 26 73 1 | Cl 74%, K 17% |
| 92.8 | 107.8 | A | 3.25 | 0.1 | 35 64 1 | Cl 73%, K 20% |
| 93.7 | 106.7 | A | 65.6 | 1.6 | 7 84 10 | Cl 54%, K 31% |
| 95.8 | 104.4 | A | 34.4 | 0.8 | 66 0 34 | Cl 55%, K 36% |
| 96.0 | 104.1 | A | 32.3 | 0.8 | 0 82 18 | Cl 60%, K 28% |
| 98.4 | 101.7 | A | 18.5 | 0.4 | 14 1 85 | Cl 71% |
| 99.4 | 100.6 | A | 19.9 | 0.5 | 20 54 26 | Cl 76%, K 18% |
| 102.8 | 97.2 | A | 79.8 | 1.9 | 38 15 47 | Cl 75% |
| 103.1 | 97.0 | A | 146 | 3.6 | 37 3 60 | Cl 73% |
| 104.3 | 95.9 | A | 13.6 | 0.3 | 17 1 82 | Cl 83% |
| 104.9 | 95.3 | A | 17.3 | 0.4 | 98 0 2 | Cl 73%, K 19% |
| 108.8 | 91.9 | A | 143 | 3.5 | 6 76 17 | Cl 85% |
| 109.4 | 91.4 | A | 27.6 | 0.7 | 85 5 10 | Cl 81% |
| 111.0 | 90.1 | A | 9.52 | 0.2 | 5 90 5 | Cl 81% |
| 111.8 | 89.5 | A | 152 | 3.7 | 1 74 24 | Cl 75% |
| 113.1 | 88.4 | A | 20.3 | 0.5 | 30 6 65 | Cl 90% |
| 115.2 | 86.8 | A | 44.9 | 1.1 | 12 62 26 | Cl 78% |
| 115.5 | 86.6 | A | 17.1 | 0.4 | 12 8 79 | Cl 89% |
| 116.7 | 85.7 | A | 35.5 | 0.9 | 45 54 1 | Cl 79%, K 16% |
| 119.4 | 83.8 | A | 155 | 3.8 | 41 15 44 | Cl 77%, K 20% |
| 121.5 | 82.3 | A | 50.5 | 1.2 | 0 11 89 | Cl 86% |
| 122.3 | 81.7 | A | 12.8 | 0.3 | 1 94 6 | Cl 76%, K 17% |
| 123.8 | 80.7 | A | 100 | 2.4 | 1 97 2 | Cl 79% |
| 124.5 | 80.3 | A | 37.0 | 0.9 | 2 13 85 | Cl 81% |
| 127.6 | 78.4 | A | 87.7 | 2.1 | 6 77 17 | Cl 82% |
| 128.8 | 77.6 | A | 43.1 | 1.0 | 6 57 37 | Cl 76%, K 21% |
| 129.9 | 77.0 | A | 10.1 | 0.2 | 17 79 4 | Cl 73%, K 21% |
| 131.2 | 76.2 | A | 42.1 | 1.0 | 47 39 14 | Cl 82% |
| 132.0 | 75.8 | A | 74.0 | 1.8 | 33 17 49 | Cl 82% |
| 134.9 | 74.1 | A | 36.8 | 0.9 | 97 0 3 | Cl 87% |
| 136.7 | 73.2 | A | 21.3 | 0.5 | 23 54 23 | Cl 77%, K 19% |
| 137.9 | 72.5 | A | 3.94 | 0.1 | 25 71 4 | Cl 91% |
| 138.1 | 72.4 | A | 8.11 | 0.2 | 42 55 3 | Cl 88% |
| 139.9 | 71.5 | A | 7.31 | 0.2 | 7 91 2 | Cl 75%, K 22% |
| 142.5 | 70.2 | A | 22.6 | 0.6 | 62 7 31 | Cl 81%, K 16% |
| 142.9 | 70.0 | A | 69.8 | 1.7 | 1 55 44 | Cl 86% |
| 144.1 | 69.4 | A | 16.6 | 0.4 | 9 69 22 | Cl 81%, K 16% |
| 146.5 | 68.2 | A | 16.0 | 0.4 | 5 34 61 | Cl 89% |
| 149.3 | 67.0 | A | 44.7 | 1.1 | 5 22 73 | Cl 92% |
| 150.4 | 66.5 | A | 45.2 | 1.1 | 23 16 61 | Cl 82%, K 16% |
| 153.2 | 65.3 | A | 7.38 | 0.2 | 1 27 73 | Cl 89% |
| 155.2 | 64.4 | A | 4.02 | 0.1 | 0 88 11 | Cl 79%, K 19% |
| 157.0 | 63.7 | A | 3.78 | 0.1 | 34 11 55 | Cl 87% |
| 157.5 | 63.5 | A | 22.7 | 0.6 | 6 93 1 | Cl 88% |
| 161.0 | 62.1 | A | 13.6 | 0.3 | 42 4 53 | Cl 81%, K 15% |
| 164.0 | 61.0 | A | 5.18 | 0.1 | 11 61 27 | Cl 85% |
| 166.0 | 60.2 | A | 6.70 | 0.2 | 74 25 1 | Cl 90% |
| 167.8 | 59.6 | A | 8.95 | 0.2 | 9 77 14 | Cl 92% |
| 169.8 | 58.9 | A | 41.1 | 1.0 | 41 40 19 | Cl 79%, K 20% |
| 174.4 | 57.3 | A | 38.7 | 0.9 | 7 8 86 | Cl 59%, K 40% |
| 178.4 | 56.1 | A | 6.48 | 0.2 | 1 76 23 | Cl 87% |
| 260.5 | 38.4 | A | 17.6 | 0.4 | 4 5 91 | Cl 99%; stretches Hg–Cl |
| 270.3 | 37.0 | A | 8.86 | 0.2 | 51 25 25 | Cl 100%; stretches Hg–Cl |
| 275.4 | 36.3 | A | 1.43 | 0.0 | 0 64 35 | Cl 99%; stretches Hg–Cl |
| 278.1 | 36.0 | A | 1.26 | 0.0 | 32 8 60 | Cl 100%; stretches Hg–Cl |
| 281.8 | 35.5 | A | 0.803 | 0.0 | 8 7 85 | Cl 100%; stretches Hg–Cl |
| 296.8 | 33.7 | A | 1.92 | 0.0 | 100 0 0 | Cl 99%; stretches Hg–Cl |
| 299.6 | 33.4 | A | 0.0903 | 0.0 | 31 3 66 | Cl 99%; stretches Hg–Cl |
| 305.2 | 32.8 | A | 0.705 | 0.0 | 44 0 56 | Cl 99%; stretches Hg–Cl |
| 307.7 | 32.5 | A | 7.86 | 0.2 | 79 6 16 | Cl 99% |
| 312.3 | 32.0 | A | 2.26 | 0.1 | 16 63 21 | Cl 99% |
| 315.9 | 31.7 | A | 267 | 6.5 | 66 0 34 | Cl 78%, Hg 22%; stretches Hg–Cl |
| 316.2 | 31.6 | A | 12.2 | 0.3 | 76 13 11 | Cl 99%; stretches Au–Cl |
| 326.6 | 30.6 | A | 285 | 6.9 | 71 3 26 | Cl 77%, Hg 23%; stretches Hg–Cl |
| 328.3 | 30.5 | A | 28.6 | 0.7 | 44 10 46 | Cl 77%, Hg 22%; stretches Hg–Cl |
| 329.3 | 30.4 | A | 70.5 | 1.7 | 13 75 11 | Cl 75%, Au 20%; stretches Au–Cl |
| 331.7 | 30.1 | A | 86.0 | 2.1 | 63 31 6 | Cl 77%, Hg 19%; stretches Hg–Cl |
| 333.2 | 30.0 | A | 36.2 | 0.9 | 77 1 22 | Cl 77%, Hg 22%; stretches Hg–Cl |
| 335.4 | 29.8 | A | 84.8 | 2.1 | 22 70 8 | Cl 75%, Au 24%; stretches Au–Cl |
| 351.0 | 28.5 | A | 255 | 6.2 | 68 4 29 | Cl 76%, Hg 24%; stretches Hg–Cl |
| 355.4 | 28.1 | A | 78.5 | 1.9 | 83 12 5 | Cl 76%, Hg 24%; stretches Hg–Cl |
| 359.3 | 27.8 | A | 32.4 | 0.8 | 15 25 60 | Cl 77%, Hg 23%; stretches Hg–Cl |
| 364.1 | 27.5 | A | 25.5 | 0.6 | 18 42 40 | Cl 76%, Hg 24%; stretches Hg–Cl |

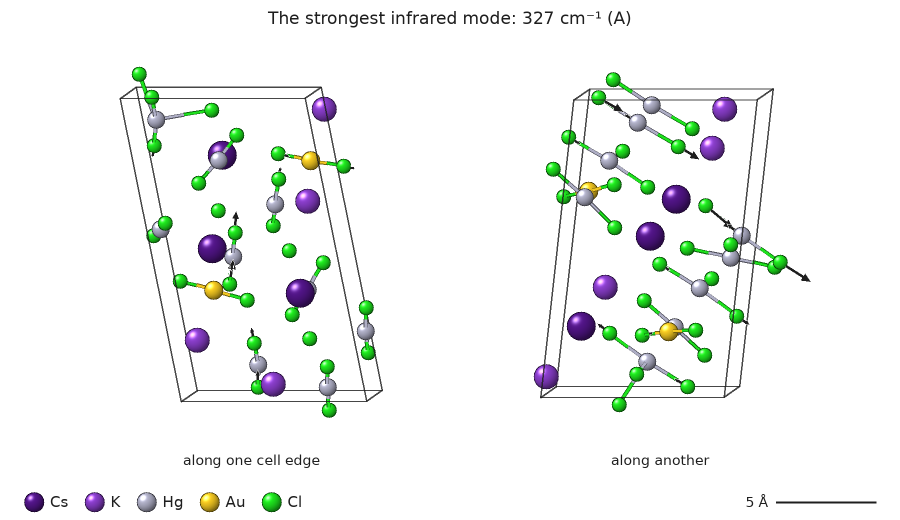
The strongest infrared mode of ordering F1-1 (P1), at 327 cm⁻¹ (A). Its kinetic energy and motion: Cl 77%, Hg 23%; stretches Hg–Cl. The arrows give the atoms' displacements, much enlarged and seen along two edges of the cell. Those under 15% of the largest are left out.

#### The spectrum

A line's oscillator tensor is S(αβ) = 4π(e²/4πε₀) p(α) p(β)/V, with e²/4πε₀ = 14.400 eV Å and V = 1294.84 Å³, times 521.47² to put it in cm⁻². With ε∞, from the permittivity's run, in the last row:

| cm⁻¹ | S xx | yy | zz | yz | xz | xy |
| --- | --- | --- | --- | --- | --- | --- |
| 17.2 | 120 | 1 | 36 | 5 | -66 | -10 |
| 19.8 | 25 | 4 | 12 | -7 | -18 | 11 |
| 20.5 | 0 | 71 | 2 | -11 | 0 | 0 |
| 20.8 | 65 | 78 | 118 | 96 | -88 | -71 |
| 22.4 | 97 | 269 | 34 | -96 | -57 | 161 |
| 24.8 | 13 | 56 | 28 | -40 | -19 | 27 |
| 25.9 | 22 | 311 | 0 | 10 | 3 | 83 |
| 27.0 | 105 | 279 | 164 | -214 | -131 | 171 |
| 27.5 | 24 | 0 | 0 | 0 | 0 | 3 |
| 28.0 | 4 | 7 | 9 | -8 | -6 | 5 |
| 29.2 | 4 | 44 | 63 | -53 | 16 | -14 |
| 31.5 | 3 | 121 | 18 | -47 | -7 | 18 |
| 32.8 | 48 | 131 | 44 | 76 | -46 | -79 |
| 33.4 | 142 | 62 | 268 | -129 | -195 | 94 |
| 34.4 | 53 | 236 | 271 | 253 | -120 | -112 |
| 35.4 | 44 | 318 | 13 | 64 | -24 | -118 |
| 36.7 | 34 | 10 | 115 | 33 | -63 | -18 |
| 37.3 | 6 | 330 | 50 | -129 | -17 | 44 |
| 38.3 | 159 | 0 | 113 | -3 | -134 | 3 |
| 39.0 | 52 | 31 | 156 | 69 | -90 | -40 |
| 40.3 | 34 | 78 | 255 | 141 | -94 | -52 |
| 40.5 | 155 | 48 | 391 | 136 | -246 | -86 |
| 41.0 | 0 | 34 | 1 | -6 | 1 | -4 |
| 42.3 | 30 | 552 | 4 | -48 | 11 | -129 |
| 43.0 | 126 | 355 | 50 | 134 | -80 | -212 |
| 44.1 | 9 | 381 | 1 | 17 | 3 | 59 |
| 44.6 | 81 | 396 | 165 | 256 | -116 | -179 |
| 45.4 | 767 | 964 | 1519 | 1210 | -1079 | -860 |
| 46.8 | 136 | 30 | 382 | -107 | -228 | 64 |
| 47.9 | 44 | 107 | 10 | 32 | -20 | -68 |
| 48.8 | 21 | 33 | 67 | 47 | -38 | -26 |
| 49.5 | 215 | 10 | 0 | 2 | -10 | -46 |
| 51.5 | 330 | 631 | 83 | 229 | -165 | -456 |
| 52.1 | 23 | 109 | 211 | -152 | -69 | 50 |
| 52.7 | 22 | 4 | 21 | -9 | -21 | 9 |
| 54.0 | 277 | 178 | 21 | 61 | -76 | -222 |
| 54.6 | 26 | 18 | 15 | 16 | -20 | -22 |
| 56.4 | 43 | 368 | 534 | -443 | -151 | 125 |
| 57.2 | 154 | 137 | 1 | -12 | -12 | 145 |
| 58.8 | 8 | 394 | 49 | -139 | -20 | 57 |
| 59.2 | 2 | 0 | 1 | 1 | 2 | 1 |
| 60.8 | 88 | 3 | 304 | -28 | -163 | 15 |
| 63.9 | 1 | 323 | 1264 | -639 | -42 | 21 |
| 64.8 | 14 | 53 | 100 | -73 | 38 | -27 |
| 65.7 | 34 | 251 | 930 | -483 | -177 | 92 |
| 66.9 | 0 | 163 | 48 | 88 | -2 | -5 |
| 68.7 | 197 | 71 | 229 | -127 | 212 | -118 |
| 70.0 | 12 | 521 | 2 | 28 | 4 | 79 |
| 71.4 | 3 | 3 | 76 | -15 | 16 | -3 |
| 75.1 | 687 | 303 | 548 | -408 | -614 | 456 |
| 76.0 | 3 | 154 | 35 | -73 | 10 | -20 |
| 77.2 | 2943 | 364 | 19 | 82 | 234 | 1034 |
| 81.3 | 0 | 490 | 46 | 150 | -5 | -15 |
| 83.5 | 1 | 764 | 499 | 617 | 20 | 25 |
| 85.4 | 167 | 27 | 1672 | -213 | 529 | -67 |
| 86.5 | 311 | 36 | 291 | -102 | -301 | 105 |
| 87.8 | 29 | 0 | 0 | 0 | -2 | -2 |
| 87.9 | 1266 | 18 | 106 | -43 | 366 | -150 |
| 89.4 | 653 | 61 | 116 | -84 | 275 | -199 |
| 91.4 | 336 | 963 | 17 | -127 | -75 | 568 |
| 92.8 | 44 | 81 | 1 | -9 | -6 | 60 |
| 93.7 | 168 | 2143 | 248 | 728 | 204 | 600 |
| 95.8 | 885 | 0 | 456 | 4 | 635 | 6 |
| 96.0 | 0 | 1031 | 229 | 486 | 8 | 17 |
| 98.4 | 103 | 8 | 609 | -70 | -250 | 29 |
| 99.4 | 156 | 420 | 200 | -289 | 177 | -256 |
| 102.8 | 1183 | 474 | 1454 | 830 | -1312 | -749 |
| 103.1 | 2104 | 182 | 3405 | 787 | -2677 | -619 |
| 104.3 | 92 | 4 | 435 | 40 | 200 | 19 |
| 104.9 | 658 | 2 | 14 | -5 | -97 | 37 |
| 108.8 | 362 | 4264 | 957 | 2020 | -589 | -1243 |
| 109.4 | 911 | 58 | 106 | 78 | 311 | 229 |
| 111.0 | 17 | 335 | 19 | 80 | 18 | 76 |
| 111.8 | 79 | 4427 | 1438 | -2523 | 336 | -590 |
| 113.1 | 236 | 44 | 512 | 149 | -348 | -101 |
| 115.2 | 209 | 1082 | 459 | 705 | -310 | -475 |
| 115.5 | 81 | 55 | 528 | 171 | -207 | -67 |
| 116.7 | 629 | 744 | 13 | 99 | -91 | -684 |
| 119.4 | 2462 | 927 | 2665 | 1572 | -2562 | -1511 |
| 121.5 | 0 | 220 | 1749 | 620 | 26 | 9 |
| 122.3 | 4 | 469 | 28 | 114 | -10 | -41 |
| 123.8 | 32 | 3802 | 81 | -556 | 51 | -351 |
| 124.5 | 29 | 186 | 1226 | 478 | -189 | -74 |
| 127.6 | 188 | 2646 | 584 | 1243 | -332 | -706 |
| 128.8 | 105 | 953 | 623 | -771 | 255 | -316 |
| 129.9 | 66 | 314 | 15 | 69 | -32 | -144 |
| 131.2 | 764 | 641 | 237 | 390 | -426 | -699 |
| 132.0 | 965 | 501 | 1421 | -844 | -1171 | 695 |
| 134.9 | 1385 | 1 | 48 | 7 | -258 | -35 |
| 136.7 | 189 | 446 | 193 | -294 | -191 | 291 |
| 137.9 | 38 | 110 | 6 | -26 | -15 | 64 |
| 138.1 | 132 | 174 | 10 | -42 | -36 | 152 |
| 139.9 | 19 | 260 | 6 | 40 | -11 | -70 |
| 142.5 | 549 | 64 | 269 | -131 | -385 | 187 |
| 142.9 | 36 | 1497 | 1187 | -1333 | -207 | 233 |
| 144.1 | 55 | 447 | 145 | -254 | -89 | 157 |
| 146.5 | 30 | 212 | 383 | -285 | -108 | 80 |
| 149.3 | 82 | 387 | 1275 | -703 | -323 | 178 |
| 150.4 | 408 | 276 | 1079 | 546 | -663 | -336 |
| 153.2 | 2 | 77 | 209 | 126 | 22 | 13 |
| 155.2 | 1 | 139 | 17 | 49 | -3 | -10 |
| 157.0 | 51 | 16 | 81 | -36 | -64 | 28 |
| 157.5 | 53 | 826 | 7 | -77 | -19 | 210 |
| 161.0 | 223 | 23 | 282 | -81 | -251 | 72 |
| 164.0 | 22 | 124 | 56 | -83 | 35 | -53 |
| 166.0 | 194 | 66 | 2 | 10 | 17 | 113 |
| 167.8 | 31 | 269 | 49 | -115 | -39 | 91 |
| 169.8 | 654 | 645 | 302 | 442 | -445 | -650 |
| 174.4 | 101 | 114 | 1293 | 384 | -362 | -108 |
| 178.4 | 3 | 191 | 59 | -106 | 13 | -23 |
| 260.5 | 29 | 31 | 627 | 140 | -134 | -30 |
| 270.3 | 175 | 85 | 85 | 85 | -122 | -122 |
| 275.4 | 0 | 36 | 20 | -27 | -2 | 2 |
| 278.1 | 16 | 4 | 29 | 11 | -22 | -8 |
| 281.8 | 3 | 2 | 27 | 7 | 8 | 2 |
| 296.8 | 75 | 0 | 0 | 0 | -4 | 0 |
| 299.6 | 1 | 0 | 2 | 0 | 2 | 0 |
| 305.2 | 12 | 0 | 15 | 1 | 14 | 1 |
| 307.7 | 242 | 17 | 48 | 29 | 108 | 64 |
| 312.3 | 14 | 56 | 19 | -32 | -16 | 28 |
| 315.9 | 6886 | 7 | 3532 | 153 | 4932 | 214 |
| 316.2 | 360 | 63 | 52 | 57 | 137 | 151 |
| 326.6 | 7827 | 340 | 2925 | 997 | 4785 | 1631 |
| 328.3 | 486 | 110 | 517 | -239 | 502 | -232 |
| 329.3 | 365 | 2075 | 309 | -801 | -336 | 870 |
| 331.7 | 2113 | 1048 | 194 | 450 | 639 | 1488 |
| 333.2 | 1088 | 11 | 311 | 59 | 582 | 111 |
| 335.4 | 723 | 2315 | 267 | -787 | -440 | 1294 |
| 351.0 | 6710 | 354 | 2873 | 1008 | 4390 | 1540 |
| 355.4 | 2551 | 355 | 153 | 233 | 625 | 951 |
| 359.3 | 185 | 320 | 756 | 492 | 374 | 244 |
| 364.1 | 177 | 421 | 396 | 408 | 264 | 273 |
| ε∞ | 3.422 | 3.207 | 3.205 | 0.154 | 0.059 | 0.088 |

Each line is a damped oscillator, which adds S/(ω₀² − ω² − iγω) to ε∞. A harmonic calculation gives no γ, so for drawing and tabulating the curves it is set to 3 cm⁻¹ plus 2% of ω₀, which is a setting and not a result. The peaks' heights rest on that, and their areas don't. With the complex index N = √ε, the reflectivity at normal incidence is |(N − 1)/(N + 1)|² and the absorption coefficient is 4πω Im N, with ω in cm⁻¹. Where a line is strong enough for its longitudinal frequency to lie well above it compared with the damping, the real part of the permittivity along its polarisation is negative over much of the range between the two, so light of that polarisation is strongly reflected there (a reststrahlen band), with a peak reflectivity that depends on the assumed damping. The permittivity has off-diagonal entries, which mix the polarisations, so these curves from its diagonal are approximate.

| cm⁻¹ | ε xx (real, imaginary) | ε yy (real, imaginary) | ε zz (real, imaginary) | Reflectivity along x, y, z (%) | Mean absorption (cm⁻¹) |
| --- | --- | --- | --- | --- | --- |
| 4 | 8.62, 0.06 | 11.53, 0.08 | 9.90, 0.06 | 24.2 29.7 26.8 | 0.525 |
| 8 | 8.82, 0.14 | 11.82, 0.19 | 10.10, 0.13 | 24.6 30.2 27.2 | 2.45 |
| 12 | 9.30, 0.36 | 12.41, 0.39 | 10.50, 0.28 | 25.6 31.1 27.9 | 7.86 |
| 16 | 10.15, 1.85 | 13.62, 0.91 | 11.25, 0.92 | 27.8 33.0 29.3 | 36.7 |
| 20 | 8.73, 2.40 | 15.44, 4.06 | 11.35, 2.37 | 25.5 36.3 30.1 | 106 |
| 24 | 7.84, 1.83 | 12.71, 5.77 | 10.83, 1.88 | 23.2 34.4 29.0 | 141 |
| 28 | 7.61, 1.91 | 8.82, 5.54 | 10.77, 2.90 | 22.8 29.6 29.5 | 196 |
| 32 | 9.04, 2.09 | 11.59, 5.30 | 12.59, 4.01 | 25.9 32.7 32.8 | 223 |
| 36 | 8.44, 2.57 | 9.58, 7.08 | 10.44, 5.18 | 25.1 32.7 31.1 | 346 |
| 40 | 8.40, 3.55 | 11.21, 6.51 | 9.98, 7.71 | 26.2 33.5 33.9 | 450 |
| 44 | 8.71, 5.41 | 7.39, 13.03 | 10.36, 9.46 | 29.3 41.0 36.6 | 771 |
| 48 | 5.07, 4.26 | 2.31, 6.01 | 1.85, 6.28 | 22.4 28.0 29.6 | 774 |
| 52 | 4.82, 3.78 | 3.64, 5.81 | 4.77, 3.73 | 20.7 26.3 20.5 | 627 |
| 56 | 4.62, 2.38 | 4.35, 4.55 | 6.20, 4.10 | 16.6 22.5 23.5 | 542 |
| 60 | 5.42, 1.41 | 3.77, 3.19 | 7.23, 3.97 | 16.9 17.4 24.9 | 447 |
| 64 | 6.62, 1.11 | 5.48, 3.37 | 6.15, 8.26 | 19.8 20.7 32.7 | 629 |
| 68 | 7.89, 1.76 | 5.33, 3.17 | 2.17, 4.27 | 23.3 20.0 21.6 | 603 |
| 72 | 9.57, 2.72 | 5.38, 2.51 | 4.20, 2.34 | 27.3 18.6 15.6 | 456 |
| 76 | 8.95, 9.03 | 6.29, 3.29 | 4.75, 2.72 | 35.1 22.0 17.8 | 831 |
| 80 | 2.52, 4.44 | 6.91, 3.11 | 6.66, 2.23 | 22.0 22.9 21.1 | 717 |
| 84 | 5.90, 3.22 | 6.22, 3.78 | 7.39, 5.63 | 21.2 22.9 28.1 | 824 |
| 88 | 5.13, 6.26 | 8.14, 3.12 | 3.82, 4.02 | 27.8 25.2 20.4 | 989 |
| 92 | 3.73, 4.06 | 8.73, 7.04 | 6.11, 2.76 | 20.5 31.8 20.7 | 1003 |
| 96 | 4.54, 4.18 | 4.41, 6.58 | 7.46, 4.47 | 21.5 28.5 26.1 | 1212 |
| 100 | 6.06, 4.67 | 5.84, 4.20 | 8.42, 6.59 | 24.6 23.2 30.8 | 1164 |
| 104 | 2.06, 7.96 | 8.27, 4.91 | 2.10, 10.63 | 34.1 27.9 39.9 | 2033 |
| 108 | 1.65, 4.55 | 10.23, 11.18 | 2.63, 5.85 | 23.7 38.8 27.1 | 1904 |
| 112 | 1.83, 3.36 | 1.48, 13.29 | 2.66, 6.49 | 17.8 45.0 29.1 | 2304 |
| 116 | 2.95, 4.03 | 0.18, 7.96 | 2.70, 5.91 | 20.1 37.9 27.2 | 2119 |
| 120 | 0.53, 4.90 | 2.09, 6.99 | 1.44, 8.06 | 28.4 31.4 35.4 | 2479 |
| 124 | 1.00, 2.11 | 0.69, 10.05 | -0.75, 5.84 | 12.7 41.0 36.5 | 2496 |
| 128 | 2.51, 2.35 | -2.44, 8.66 | -0.42, 4.42 | 12.5 46.8 31.5 | 2484 |
| 132 | 1.89, 3.89 | -3.67, 4.96 | -0.83, 3.99 | 20.4 52.5 33.2 | 2703 |
| 136 | 0.26, 3.12 | -1.85, 3.03 | -0.31, 2.16 | 22.7 42.3 24.4 | 2254 |
| 140 | 0.59, 1.65 | -0.80, 2.97 | 1.12, 2.12 | 11.9 31.3 12.3 | 1732 |
| 144 | 0.80, 1.29 | -1.48, 3.31 | 0.76, 2.98 | 7.8 38.2 19.1 | 1975 |
| 148 | 1.34, 0.92 | -1.18, 2.03 | 0.80, 3.19 | 3.7 37.3 20.0 | 1748 |
| 152 | 1.38, 0.77 | -0.74, 1.50 | -0.82, 2.51 | 3.0 32.4 31.2 | 1739 |
| 156 | 1.80, 0.53 | -0.18, 1.52 | -0.23, 1.17 | 2.9 21.3 22.6 | 1284 |
| 160 | 2.06, 0.58 | -0.30, 1.09 | 0.44, 0.89 | 4.0 24.5 8.2 | 1053 |
| 164 | 2.22, 0.59 | 0.29, 0.87 | 0.81, 0.70 | 4.6 10.4 3.3 | 767 |
| 168 | 2.27, 0.80 | 0.50, 1.11 | 1.30, 0.79 | 5.4 8.9 3.0 | 838 |
| 172 | 1.92, 0.64 | 0.24, 0.83 | 1.43, 1.16 | 3.7 11.3 5.2 | 893 |
| 176 | 2.05, 0.32 | 0.51, 0.52 | 0.69, 1.17 | 3.4 4.7 7.6 | 750 |
| 180 | 2.26, 0.17 | 0.69, 0.37 | 0.84, 0.48 | 4.1 1.9 1.7 | 393 |
| 184 | 2.43, 0.12 | 0.94, 0.21 | 1.18, 0.25 | 4.8 0.3 0.5 | 199 |
| 188 | 2.56, 0.09 | 1.16, 0.15 | 1.42, 0.17 | 5.3 0.3 0.9 | 131 |
| 192 | 2.67, 0.07 | 1.34, 0.12 | 1.61, 0.13 | 5.8 0.6 1.5 | 98.7 |
| 196 | 2.76, 0.07 | 1.49, 0.10 | 1.76, 0.10 | 6.2 1.0 2.0 | 80.3 |
| 200 | 2.84, 0.06 | 1.61, 0.08 | 1.89, 0.09 | 6.5 1.4 2.5 | 68.2 |
| 204 | 2.92, 0.05 | 1.72, 0.07 | 2.00, 0.07 | 6.8 1.9 3.0 | 59.8 |
| 208 | 2.99, 0.05 | 1.82, 0.07 | 2.10, 0.07 | 7.1 2.2 3.4 | 53.6 |
| 212 | 3.05, 0.05 | 1.91, 0.06 | 2.18, 0.06 | 7.4 2.6 3.7 | 49.0 |
| 216 | 3.11, 0.05 | 1.99, 0.05 | 2.26, 0.06 | 7.6 2.9 4.1 | 45.4 |
| 220 | 3.16, 0.04 | 2.07, 0.05 | 2.33, 0.05 | 7.8 3.2 4.4 | 42.8 |
| 224 | 3.21, 0.04 | 2.13, 0.05 | 2.40, 0.05 | 8.1 3.5 4.6 | 40.8 |
| 228 | 3.27, 0.04 | 2.20, 0.04 | 2.46, 0.05 | 8.3 3.8 4.9 | 39.5 |
| 232 | 3.32, 0.04 | 2.25, 0.04 | 2.53, 0.05 | 8.5 4.0 5.2 | 38.8 |
| 236 | 3.36, 0.04 | 2.31, 0.04 | 2.58, 0.05 | 8.7 4.3 5.4 | 38.8 |
| 240 | 3.41, 0.05 | 2.36, 0.04 | 2.64, 0.05 | 8.9 4.5 5.7 | 39.6 |
| 244 | 3.46, 0.05 | 2.41, 0.04 | 2.70, 0.05 | 9.1 4.7 5.9 | 41.8 |
| 248 | 3.52, 0.05 | 2.46, 0.04 | 2.77, 0.07 | 9.3 4.9 6.2 | 46.5 |
| 252 | 3.57, 0.06 | 2.50, 0.04 | 2.84, 0.09 | 9.5 5.1 6.5 | 57.3 |
| 256 | 3.63, 0.07 | 2.55, 0.04 | 2.92, 0.17 | 9.7 5.3 6.9 | 86.6 |
| 260 | 3.68, 0.08 | 2.59, 0.05 | 2.86, 0.33 | 9.9 5.4 6.8 | 148 |
| 264 | 3.74, 0.10 | 2.62, 0.05 | 2.73, 0.22 | 10.2 5.6 6.1 | 120 |
| 268 | 3.80, 0.13 | 2.66, 0.07 | 2.79, 0.14 | 10.4 5.8 6.3 | 109 |
| 272 | 3.81, 0.15 | 2.67, 0.07 | 2.84, 0.12 | 10.4 5.8 6.5 | 110 |
| 276 | 3.88, 0.12 | 2.70, 0.06 | 2.90, 0.10 | 10.7 5.9 6.8 | 93.0 |
| 280 | 3.97, 0.12 | 2.73, 0.05 | 2.96, 0.10 | 11.0 6.1 7.0 | 86.7 |
| 284 | 4.08, 0.14 | 2.77, 0.04 | 3.02, 0.09 | 11.4 6.2 7.3 | 86.2 |
| 288 | 4.20, 0.16 | 2.82, 0.04 | 3.09, 0.09 | 11.9 6.4 7.6 | 94.0 |
| 292 | 4.35, 0.21 | 2.87, 0.05 | 3.17, 0.10 | 12.4 6.6 7.9 | 113 |
| 296 | 4.52, 0.29 | 2.91, 0.05 | 3.27, 0.13 | 13.0 6.8 8.3 | 146 |
| 300 | 4.74, 0.38 | 2.97, 0.06 | 3.39, 0.17 | 13.8 7.1 8.8 | 192 |
| 304 | 5.05, 0.58 | 3.03, 0.08 | 3.54, 0.26 | 14.9 7.3 9.4 | 282 |
| 308 | 5.42, 0.98 | 3.10, 0.11 | 3.72, 0.45 | 16.4 7.6 10.3 | 462 |
| 312 | 5.75, 1.87 | 3.18, 0.16 | 3.88, 0.88 | 18.4 7.9 11.3 | 854 |
| 316 | 4.82, 3.10 | 3.27, 0.22 | 3.39, 1.47 | 18.9 8.4 11.0 | 1491 |
| 320 | 4.06, 2.57 | 3.41, 0.33 | 2.98, 1.14 | 15.9 9.0 8.8 | 1377 |
| 324 | 4.26, 3.11 | 3.58, 0.63 | 3.07, 1.27 | 17.9 9.9 9.5 | 1674 |
| 328 | 2.80, 3.64 | 3.43, 1.20 | 2.50, 1.43 | 18.5 10.4 8.4 | 2339 |
| 332 | 1.93, 2.75 | 2.79, 1.40 | 2.22, 0.96 | 14.6 9.1 5.8 | 2182 |
| 336 | 1.78, 1.80 | 2.24, 1.17 | 2.30, 0.62 | 9.2 6.6 5.0 | 1681 |
| 340 | 2.26, 1.21 | 2.10, 0.63 | 2.50, 0.45 | 6.9 4.3 5.5 | 1064 |
| 344 | 2.85, 1.24 | 2.29, 0.36 | 2.74, 0.48 | 8.7 4.4 6.5 | 900 |
| 348 | 3.13, 1.95 | 2.45, 0.30 | 2.84, 0.78 | 11.9 5.0 7.4 | 1247 |
| 352 | 2.11, 2.56 | 2.50, 0.32 | 2.43, 0.98 | 13.4 5.3 6.5 | 1752 |
| 356 | 1.27, 1.86 | 2.50, 0.32 | 2.23, 0.69 | 10.1 5.3 4.9 | 1538 |
| 360 | 1.24, 1.04 | 2.48, 0.29 | 2.20, 0.53 | 4.5 5.1 4.4 | 1066 |
| 364 | 1.50, 0.60 | 2.46, 0.25 | 2.20, 0.37 | 2.4 5.0 4.1 | 678 |
| 368 | 1.75, 0.38 | 2.46, 0.15 | 2.25, 0.23 | 2.4 4.9 4.1 | 409 |
| 372 | 1.95, 0.25 | 2.51, 0.09 | 2.34, 0.14 | 2.9 5.1 4.4 | 256 |
| 376 | 2.11, 0.18 | 2.57, 0.06 | 2.42, 0.09 | 3.5 5.4 4.8 | 178 |
| 380 | 2.24, 0.14 | 2.61, 0.05 | 2.48, 0.07 | 4.0 5.5 5.0 | 134 |
| 384 | 2.34, 0.11 | 2.64, 0.04 | 2.54, 0.06 | 4.4 5.7 5.2 | 106 |
| 388 | 2.42, 0.09 | 2.67, 0.03 | 2.58, 0.05 | 4.7 5.8 5.4 | 86.9 |
| 392 | 2.49, 0.08 | 2.70, 0.03 | 2.61, 0.04 | 5.0 5.9 5.6 | 73.1 |
| 396 | 2.55, 0.07 | 2.72, 0.02 | 2.64, 0.03 | 5.3 6.0 5.7 | 62.7 |
| 400 | 2.60, 0.06 | 2.74, 0.02 | 2.67, 0.03 | 5.5 6.1 5.8 | 54.7 |
| 404 | 2.65, 0.05 | 2.76, 0.02 | 2.69, 0.02 | 5.7 6.2 5.9 | 48.3 |
| 408 | 2.69, 0.05 | 2.77, 0.02 | 2.72, 0.02 | 5.9 6.2 6.0 | 43.1 |
| 412 | 2.73, 0.04 | 2.79, 0.01 | 2.74, 0.02 | 6.0 6.3 6.1 | 38.9 |
| 416 | 2.76, 0.04 | 2.80, 0.01 | 2.75, 0.02 | 6.2 6.4 6.1 | 35.3 |
| 420 | 2.79, 0.03 | 2.82, 0.01 | 2.77, 0.02 | 6.3 6.4 6.2 | 32.2 |
| 424 | 2.82, 0.03 | 2.83, 0.01 | 2.78, 0.02 | 6.4 6.5 6.3 | 29.6 |

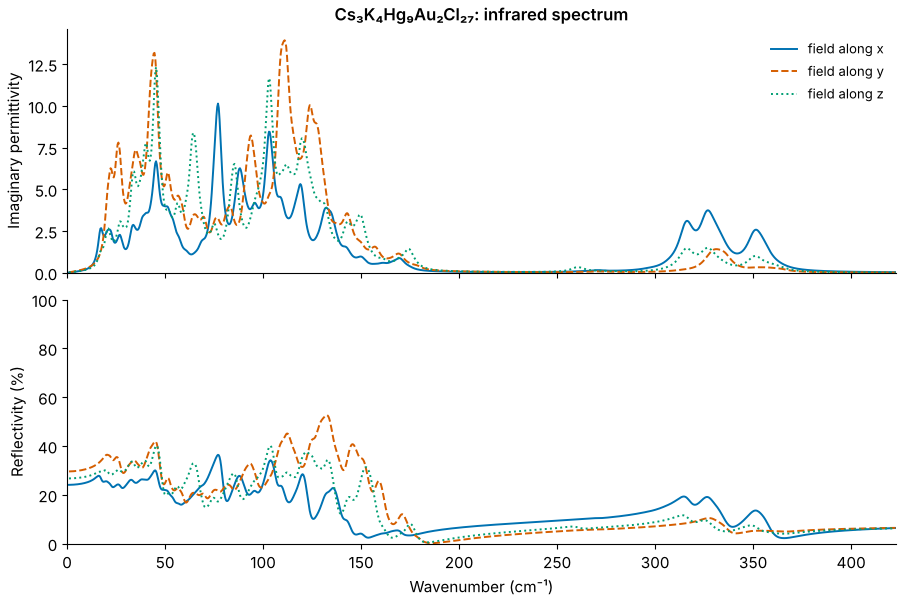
The imaginary permittivity (top) and the reflectivity at normal incidence (bottom) of ordering F1-1 (P1), for light polarised along each Cartesian axis. Each line has an assumed width of 3 cm⁻¹ plus 2% of its frequency.

Without damping, the widest bands of negative permittivity are 120–123 cm⁻¹ along x; 129–136 cm⁻¹ along y; 151–156 cm⁻¹ along z.

#### Error bars

The whole strength is 4112 ± 485 km/mol per formula unit. Worked out again, it changes by 485.0 with the Born charges raised by the program's estimate of their error. With the field's response in HSE06 instead it is 4145 km/mol per formula unit, which the error bar leaves out.

The error bars are numerical, and rounded up. They leave out the functional's own error, which is usually the larger, and all effects of temperature.

### Ordering F1-2 (P1)

#### The lines

A vibration absorbs infrared light if it moves charge. Its dipole p is the sum over the atoms of the Born charge times the mass-weighted eigenvector over the root of the mass. The modes are from r²SCAN+rVV10 and the Born charges from r²SCAN, both in our DFT code. A line's strength, averaged over directions, is 974.88 |p|² in km/mol of cells, with p in e/√amu. For the strongest, at 319 cm⁻¹ (A), that is 974.88 × 0.33395 = 325.6 km/mol, and the cell holds one formula unit.

| cm⁻¹ | µm | Symmetry | Strength (km/mol per formula unit) | Share of all (%) | Share along x, y, z (%) | Kinetic energy and motion |
| --- | --- | --- | --- | --- | --- | --- |
| 16.9 | 590.3 | A | 3.65 | 0.1 | 51 28 21 | Hg 75%, Cl 16% |
| 18.8 | 531.0 | A | 6.41 | 0.2 | 64 5 31 | Hg 64%, Cl 19% |
| 20.0 | 499.5 | A | 3.19 | 0.1 | 25 32 43 | Hg 60%, Cl 20%, Cs 17% |
| 20.5 | 487.4 | A | 0.478 | 0.0 | 52 33 15 | Hg 34%, Cl 28%, Au 22% |
| 22.8 | 439.4 | A | 7.64 | 0.2 | 10 77 13 | Hg 45%, Cl 23%, Au 18% |
| 24.4 | 409.6 | A | 15.1 | 0.4 | 18 76 6 | Hg 29%, Au 28%, Cl 24% |
| 25.1 | 398.6 | A | 0.984 | 0.0 | 3 95 3 | Hg 39%, Au 29%, Cl 22% |
| 26.6 | 376.5 | A | 2.16 | 0.1 | 8 66 26 | Hg 57%, Cl 20% |
| 27.3 | 365.7 | A | 1.52 | 0.0 | 45 26 29 | Hg 54%, Cs 20% |
| 28.0 | 357.5 | A | 5.87 | 0.1 | 27 66 6 | Hg 48%, Au 21%, Cl 20% |
| 29.1 | 343.8 | A | 4.82 | 0.1 | 0 66 34 | Hg 43%, Cl 23%, Au 16% |
| 30.5 | 327.9 | A | 3.31 | 0.1 | 1 31 69 | Hg 57%, Cs 20%, Cl 17% |
| 32.2 | 310.3 | A | 5.02 | 0.1 | 28 50 21 | Hg 68%, Cl 18% |
| 33.0 | 303.4 | A | 11.8 | 0.3 | 11 2 87 | Hg 58%, Cl 20% |
| 35.0 | 285.8 | A | 16.3 | 0.4 | 5 95 0 | Hg 49%, Cs 34% |
| 35.3 | 283.2 | A | 5.61 | 0.1 | 40 3 56 | Hg 69%, Cl 18% |
| 36.8 | 271.9 | A | 8.91 | 0.2 | 13 60 28 | Hg 59%, Cl 23% |
| 37.1 | 269.8 | A | 8.46 | 0.2 | 40 0 60 | Hg 60% |
| 38.0 | 263.1 | A | 1.17 | 0.0 | 4 3 92 | Hg 50%, Cl 27% |
| 39.0 | 256.7 | A | 7.38 | 0.2 | 24 5 71 | Hg 53%, Cl 18%, Au 16% |
| 40.1 | 249.2 | A | 11.2 | 0.3 | 39 3 59 | Hg 55%, Cl 18% |
| 40.5 | 247.1 | A | 6.32 | 0.2 | 22 11 68 | Hg 48%, Cs 24%, Cl 17% |
| 41.5 | 241.0 | A | 4.98 | 0.1 | 0 64 36 | Hg 57%, Cl 21% |
| 41.9 | 238.7 | A | 18.6 | 0.5 | 8 84 8 | Hg 61%, Cl 18%, Au 16% |
| 43.0 | 232.8 | A | 24.3 | 0.6 | 6 72 23 | Hg 51%, Cl 24% |
| 44.4 | 225.1 | A | 21.9 | 0.5 | 5 76 19 | Hg 44%, Au 21%, Cl 20% |
| 44.9 | 222.7 | A | 21.6 | 0.5 | 24 43 33 | Hg 56%, Cl 20%, Cs 16% |
| 45.1 | 221.7 | A | 62.2 | 1.5 | 29 15 56 | Hg 53%, Cl 23% |
| 46.9 | 213.4 | A | 3.36 | 0.1 | 2 98 0 | Hg 42%, Cl 35% |
| 47.5 | 210.4 | A | 2.65 | 0.1 | 21 51 29 | Hg 44%, Cl 21%, Cs 21% |
| 48.8 | 204.8 | A | 8.74 | 0.2 | 1 76 23 | Hg 37%, Cl 27%, Cs 21% |
| 49.6 | 201.8 | A | 2.78 | 0.1 | 1 79 20 | Hg 37%, Cl 34%, Cs 21% |
| 51.0 | 196.1 | A | 30.9 | 0.8 | 58 22 21 | Hg 38%, Cl 35% |
| 52.3 | 191.1 | A | 4.98 | 0.1 | 15 8 77 | Hg 34%, Cl 24%, Cs 18% |
| 53.1 | 188.3 | A | 7.54 | 0.2 | 35 55 10 | Hg 35%, Cl 27%, Cs 22% |
| 53.8 | 185.8 | A | 1.21 | 0.0 | 26 12 62 | Hg 40%, Cl 26%, Cs 23% |
| 54.9 | 182.1 | A | 22.2 | 0.5 | 1 78 21 | Cl 38%, Hg 25%, Cs 18% |
| 55.8 | 179.1 | A | 8.01 | 0.2 | 27 32 41 | Cl 45%, Hg 26%, Cs 21% |
| 57.9 | 172.7 | A | 15.9 | 0.4 | 1 9 91 | Cl 39%, Cs 24%, Hg 20% |
| 58.9 | 169.7 | A | 0.377 | 0.0 | 14 84 2 | Cl 52%, Hg 32% |
| 59.5 | 168.1 | A | 7.29 | 0.2 | 18 6 76 | Hg 45%, Cl 29% |
| 61.4 | 163.0 | A | 24.9 | 0.6 | 0 74 26 | Cl 43%, Hg 25%, Cs 17% |
| 63.6 | 157.1 | A | 7.31 | 0.2 | 56 34 10 | Cl 47%, Hg 30% |
| 63.9 | 156.6 | A | 36.3 | 0.9 | 3 49 48 | Cl 56%, Hg 19% |
| 65.2 | 153.4 | A | 8.50 | 0.2 | 53 0 47 | Cl 53%, Hg 22% |
| 66.8 | 149.8 | A | 30.1 | 0.7 | 0 1 99 | Cl 60%, Hg 23% |
| 69.1 | 144.7 | A | 4.10 | 0.1 | 23 8 69 | Cl 54%, K 18%, Hg 15% |
| 70.1 | 142.6 | A | 14.0 | 0.3 | 33 3 64 | Cl 46%, Hg 29% |
| 71.0 | 140.8 | A | 14.1 | 0.3 | 51 49 0 | Cl 52%, Hg 21%, Cs 15% |
| 74.3 | 134.7 | A | 9.47 | 0.2 | 100 0 0 | Cl 55% |
| 76.1 | 131.3 | A | 19.5 | 0.5 | 7 46 47 | Cl 61% |
| 77.3 | 129.3 | A | 115 | 2.8 | 79 19 2 | Cl 54%, K 25% |
| 79.6 | 125.7 | A | 18.8 | 0.5 | 2 84 14 | Cl 64% |
| 83.4 | 120.0 | A | 3.70 | 0.1 | 5 13 81 | Cl 69%, K 17% |
| 83.9 | 119.2 | A | 29.1 | 0.7 | 54 1 45 | Cl 71%, K 17% |
| 85.9 | 116.4 | A | 43.1 | 1.1 | 11 3 87 | Cl 69%, K 23% |
| 87.1 | 114.8 | A | 5.19 | 0.1 | 30 25 46 | Cl 74% |
| 87.6 | 114.1 | A | 20.6 | 0.5 | 73 3 24 | Cl 45%, K 33% |
| 88.0 | 113.7 | A | 12.4 | 0.3 | 7 58 35 | Cl 66%, K 23% |
| 91.8 | 109.0 | A | 12.2 | 0.3 | 5 0 95 | Cl 43%, K 39% |
| 92.0 | 108.7 | A | 35.4 | 0.9 | 13 60 27 | Cl 71%, K 19% |
| 93.4 | 107.1 | A | 8.48 | 0.2 | 25 11 64 | Cl 65%, K 26% |
| 94.5 | 105.8 | A | 93.1 | 2.3 | 22 77 0 | Cl 71% |
| 97.0 | 103.1 | A | 23.2 | 0.6 | 18 62 20 | Cl 65%, K 23% |
| 98.4 | 101.6 | A | 47.3 | 1.2 | 71 15 15 | Cl 65%, K 21% |
| 99.4 | 100.6 | A | 32.2 | 0.8 | 38 10 51 | Cl 72%, K 18% |
| 101.7 | 98.3 | A | 74.5 | 1.8 | 55 20 25 | Cl 77% |
| 104.0 | 96.2 | A | 13.9 | 0.3 | 2 23 75 | Cl 73%, K 17% |
| 105.1 | 95.1 | A | 97.3 | 2.4 | 30 14 57 | Cl 83% |
| 106.2 | 94.2 | A | 67.2 | 1.6 | 5 28 67 | Cl 77% |
| 107.5 | 93.0 | A | 108 | 2.6 | 1 83 16 | Cl 83% |
| 110.0 | 90.9 | A | 25.0 | 0.6 | 20 66 15 | Cl 76% |
| 110.9 | 90.2 | A | 55.6 | 1.4 | 26 35 39 | Cl 83% |
| 112.2 | 89.1 | A | 11.7 | 0.3 | 15 64 21 | Cl 81% |
| 113.0 | 88.5 | A | 28.8 | 0.7 | 0 16 83 | Cl 90% |
| 114.2 | 87.6 | A | 16.1 | 0.4 | 0 4 96 | Cl 80% |
| 115.6 | 86.5 | A | 13.8 | 0.3 | 18 37 45 | Cl 91% |
| 117.8 | 84.9 | A | 155 | 3.8 | 29 70 1 | Cl 76%, K 17% |
| 119.7 | 83.5 | A | 118 | 2.9 | 41 15 44 | Cl 72%, K 23% |
| 121.3 | 82.5 | A | 20.3 | 0.5 | 1 25 74 | Cl 74%, K 19% |
| 121.9 | 82.0 | A | 59.6 | 1.5 | 9 75 15 | Cl 74%, K 19% |
| 122.6 | 81.6 | A | 62.9 | 1.5 | 2 55 42 | Cl 88% |
| 126.3 | 79.2 | A | 120 | 2.9 | 0 96 4 | Cl 79% |
| 127.8 | 78.3 | A | 47.2 | 1.2 | 1 79 20 | Cl 73%, K 23% |
| 128.5 | 77.8 | A | 34.1 | 0.8 | 45 10 45 | Cl 84% |
| 130.9 | 76.4 | A | 12.9 | 0.3 | 14 20 66 | Cl 85% |
| 131.1 | 76.3 | A | 37.1 | 0.9 | 7 25 68 | Cl 84% |
| 132.5 | 75.5 | A | 99.8 | 2.4 | 49 1 50 | Cl 82% |
| 135.3 | 73.9 | A | 36.1 | 0.9 | 49 34 17 | Cl 79%, K 19% |
| 135.9 | 73.6 | A | 15.4 | 0.4 | 6 17 77 | Cl 71%, K 26% |
| 137.1 | 72.9 | A | 20.0 | 0.5 | 61 28 11 | Cl 88% |
| 138.0 | 72.4 | A | 6.80 | 0.2 | 0 93 7 | Cl 89% |
| 142.0 | 70.4 | A | 8.15 | 0.2 | 73 19 7 | Cl 87% |
| 142.8 | 70.0 | A | 88.8 | 2.2 | 19 51 30 | Cl 86% |
| 144.0 | 69.4 | A | 13.6 | 0.3 | 2 52 45 | Cl 86% |
| 144.7 | 69.1 | A | 6.64 | 0.2 | 16 3 80 | Cl 82% |
| 146.7 | 68.2 | A | 50.9 | 1.2 | 4 38 58 | Cl 92% |
| 149.5 | 66.9 | A | 13.6 | 0.3 | 26 13 61 | Cl 90% |
| 150.6 | 66.4 | A | 49.3 | 1.2 | 14 11 75 | Cl 85% |
| 153.7 | 65.1 | A | 9.93 | 0.2 | 3 67 29 | Cl 80%, K 18% |
| 155.7 | 64.2 | A | 10.8 | 0.3 | 1 99 0 | Cl 81%, K 18% |
| 157.3 | 63.6 | A | 4.49 | 0.1 | 19 1 80 | Cl 84%, K 15% |
| 158.5 | 63.1 | A | 12.1 | 0.3 | 11 83 7 | Cl 91% |
| 160.2 | 62.4 | A | 6.62 | 0.2 | 29 0 71 | Cl 81%, K 15% |
| 165.3 | 60.5 | A | 4.94 | 0.1 | 37 52 11 | Cl 93% |
| 165.7 | 60.4 | A | 2.69 | 0.1 | 62 38 0 | Cl 91% |
| 167.7 | 59.6 | A | 2.42 | 0.1 | 44 11 45 | Cl 88% |
| 169.8 | 58.9 | A | 47.7 | 1.2 | 44 30 27 | Cl 78%, K 21% |
| 176.9 | 56.5 | A | 8.00 | 0.2 | 4 77 19 | Cl 90% |
| 183.3 | 54.6 | A | 32.1 | 0.8 | 3 0 97 | Cl 56%, K 43% |
| 263.7 | 37.9 | A | 16.7 | 0.4 | 5 9 86 | Cl 99%; stretches Hg–Cl |
| 267.9 | 37.3 | A | 8.55 | 0.2 | 55 12 34 | Cl 100%; stretches Hg–Cl |
| 274.8 | 36.4 | A | 1.92 | 0.0 | 1 79 20 | Cl 99%; stretches Hg–Cl |
| 279.4 | 35.8 | A | 0.349 | 0.0 | 3 22 75 | Cl 100%; stretches Hg–Cl |
| 286.3 | 34.9 | A | 1.37 | 0.0 | 8 2 90 | Cl 100%; stretches Hg–Cl |
| 291.8 | 34.3 | A | 2.27 | 0.1 | 89 0 11 | Cl 99%; stretches Hg–Cl |
| 298.0 | 33.6 | A | 0.858 | 0.0 | 92 6 2 | Cl 99%; stretches Hg–Cl |
| 303.1 | 33.0 | A | 0.484 | 0.0 | 1 18 81 | Cl 99%; stretches Hg–Cl |
| 308.8 | 32.4 | A | 1.40 | 0.0 | 84 13 3 | Cl 100%; stretches Au–Cl |
| 314.5 | 31.8 | A | 4.95 | 0.1 | 19 23 57 | Cl 99%; stretches Hg–Cl |
| 316.3 | 31.6 | A | 7.32 | 0.2 | 69 26 5 | Cl 99%; stretches Au–Cl |
| 318.6 | 31.4 | A | 326 | 7.9 | 68 0 32 | Cl 77%, Hg 23%; stretches Hg–Cl |
| 324.8 | 30.8 | A | 128 | 3.1 | 62 0 38 | Cl 77%, Hg 22%; stretches Hg–Cl |
| 329.0 | 30.4 | A | 15.5 | 0.4 | 37 8 55 | Cl 77%, Hg 21%; stretches Hg–Cl |
| 329.5 | 30.3 | A | 195 | 4.8 | 59 39 2 | Cl 75%, Au 20%; stretches Au–Cl |
| 331.5 | 30.2 | A | 27.6 | 0.7 | 8 39 53 | Cl 77%, Hg 20%; stretches Hg–Cl |
| 335.3 | 29.8 | A | 105 | 2.6 | 38 61 1 | Cl 75%, Au 24%; stretches Au–Cl |
| 338.1 | 29.6 | A | 84.3 | 2.1 | 68 0 32 | Cl 77%, Hg 23%; stretches Hg–Cl |
| 346.2 | 28.9 | A | 177 | 4.3 | 64 2 34 | Cl 77%, Hg 23%; stretches Hg–Cl |
| 354.3 | 28.2 | A | 131 | 3.2 | 73 14 13 | Cl 76%, Hg 24%; stretches Hg–Cl |
| 357.3 | 28.0 | A | 11.6 | 0.3 | 60 14 26 | Cl 76%, Hg 24%; stretches Hg–Cl |
| 365.8 | 27.3 | A | 53.3 | 1.3 | 29 29 43 | Cl 76%, Hg 23%; stretches Hg–Cl |

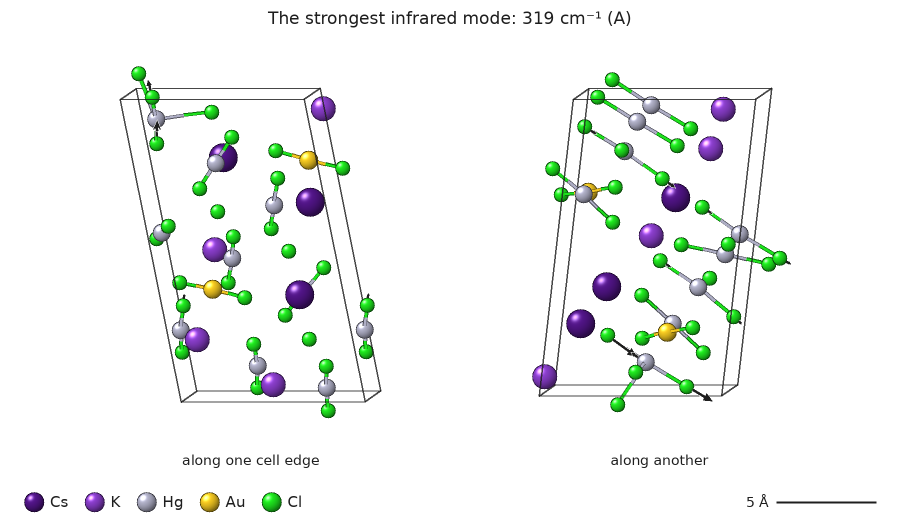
The strongest infrared mode of ordering F1-2 (P1), at 319 cm⁻¹ (A). Its kinetic energy and motion: Cl 77%, Hg 23%; stretches Hg–Cl. The arrows give the atoms' displacements, much enlarged and seen along two edges of the cell. Those under 15% of the largest are left out.

#### The spectrum

A line's oscillator tensor is S(αβ) = 4π(e²/4πε₀) p(α) p(β)/V, with e²/4πε₀ = 14.400 eV Å and V = 1295.59 Å³, times 521.47² to put it in cm⁻². With ε∞, from the permittivity's run, in the last row:

| cm⁻¹ | S xx | yy | zz | yz | xz | xy |
| --- | --- | --- | --- | --- | --- | --- |
| 16.9 | 72 | 40 | 30 | 35 | -46 | -54 |
| 18.8 | 159 | 12 | 78 | -31 | -112 | 44 |
| 20.0 | 31 | 40 | 54 | 46 | -41 | -35 |
| 20.5 | 10 | 6 | 3 | -4 | -5 | 8 |
| 22.8 | 29 | 230 | 39 | -94 | -34 | 82 |
| 24.4 | 108 | 446 | 33 | -122 | -60 | 219 |
| 25.1 | 1 | 36 | 1 | 6 | 1 | 6 |
| 26.6 | 6 | 56 | 22 | 35 | -12 | -19 |
| 27.3 | 27 | 15 | 17 | -16 | -21 | 20 |
| 28.0 | 63 | 151 | 15 | -47 | -30 | 97 |
| 29.1 | 0 | 124 | 63 | -89 | -4 | 6 |
| 30.5 | 1 | 39 | 89 | 59 | -10 | -7 |
| 32.2 | 56 | 98 | 42 | 64 | -48 | -74 |
| 33.0 | 52 | 10 | 397 | -62 | -143 | 22 |
| 35.0 | 30 | 605 | 0 | 17 | -4 | -134 |
| 35.3 | 88 | 7 | 123 | -30 | -104 | 25 |
| 36.8 | 43 | 207 | 97 | 142 | -65 | -95 |
| 37.1 | 131 | 1 | 197 | -17 | -161 | 14 |
| 38.0 | 2 | 1 | 42 | 8 | -9 | -2 |
| 39.0 | 70 | 14 | 204 | -53 | -119 | 31 |
| 40.1 | 168 | 11 | 255 | 54 | -207 | -44 |
| 40.5 | 54 | 26 | 166 | 66 | -94 | -37 |
| 41.5 | 0 | 125 | 69 | -93 | 1 | -1 |
| 41.9 | 59 | 607 | 60 | 191 | -60 | -189 |
| 43.0 | 54 | 680 | 213 | 381 | -108 | -192 |
| 44.4 | 41 | 645 | 166 | 327 | -83 | -163 |
| 44.9 | 205 | 363 | 275 | 316 | -237 | -272 |
| 45.1 | 712 | 360 | 1352 | 698 | -981 | -507 |
| 46.9 | 3 | 128 | 0 | -1 | 0 | 19 |
| 47.5 | 21 | 52 | 30 | -39 | 25 | -33 |
| 48.8 | 3 | 260 | 77 | -142 | 16 | -29 |
| 49.6 | 1 | 86 | 21 | 43 | 4 | 9 |
| 51.0 | 696 | 259 | 248 | 253 | -415 | -425 |
| 52.3 | 28 | 16 | 150 | -48 | -65 | 21 |
| 53.1 | 102 | 161 | 31 | 70 | -56 | -128 |
| 53.8 | 12 | 6 | 29 | -13 | -19 | 8 |
| 54.9 | 10 | 671 | 184 | -351 | 42 | -81 |
| 55.8 | 85 | 100 | 128 | -113 | -104 | 92 |
| 57.9 | 3 | 54 | 562 | -173 | -43 | 13 |
| 58.9 | 2 | 12 | 0 | -2 | -1 | 5 |
| 59.5 | 51 | 16 | 217 | 59 | 105 | 29 |
| 61.4 | 2 | 717 | 251 | -424 | -22 | 37 |
| 63.6 | 159 | 97 | 29 | -53 | -67 | 124 |
| 63.9 | 49 | 688 | 675 | -681 | -182 | 184 |
| 65.2 | 176 | 1 | 154 | -11 | 165 | -11 |
| 66.8 | 4 | 12 | 1159 | -117 | -67 | 7 |
| 69.1 | 37 | 13 | 110 | -37 | -64 | 22 |
| 70.1 | 181 | 17 | 346 | -77 | -250 | 56 |
| 71.0 | 280 | 269 | 2 | 22 | -22 | -274 |
| 74.3 | 368 | 0 | 0 | 0 | 13 | 3 |
| 76.1 | 51 | 351 | 358 | -354 | -135 | 134 |
| 77.3 | 3546 | 848 | 89 | 275 | 563 | 1734 |
| 79.6 | 11 | 617 | 105 | 255 | 34 | 83 |
| 83.4 | 8 | 19 | 117 | 47 | -30 | -12 |
| 83.9 | 617 | 9 | 508 | 69 | -560 | -76 |
| 85.9 | 178 | 47 | 1455 | 261 | 509 | 91 |
| 87.1 | 60 | 50 | 92 | -68 | 75 | -55 |
| 87.6 | 583 | 26 | 192 | 71 | 335 | 124 |
| 88.0 | 32 | 281 | 168 | 218 | -73 | -94 |
| 91.8 | 24 | 0 | 452 | 7 | 104 | 2 |
| 92.0 | 176 | 831 | 371 | -555 | -255 | 382 |
| 93.4 | 83 | 35 | 212 | 87 | 132 | 54 |
| 94.5 | 814 | 2804 | 9 | -159 | 86 | -1510 |
| 97.0 | 161 | 558 | 185 | -321 | -173 | 300 |
| 98.4 | 1301 | 268 | 274 | 271 | 597 | 591 |
| 99.4 | 482 | 131 | 641 | 289 | -556 | -251 |
| 101.7 | 1595 | 590 | 718 | 651 | -1070 | -970 |
| 104.0 | 9 | 126 | 407 | -227 | -61 | 34 |
| 105.1 | 1130 | 515 | 2145 | 1051 | -1557 | -763 |
| 106.2 | 129 | 729 | 1761 | 1133 | -477 | -307 |
| 107.5 | 47 | 3479 | 665 | 1520 | 176 | 403 |
| 110.0 | 193 | 641 | 142 | -302 | 166 | -352 |
| 110.9 | 570 | 762 | 836 | -798 | -690 | 659 |
| 112.2 | 71 | 292 | 94 | -165 | 81 | -143 |
| 113.0 | 3 | 183 | 936 | -414 | 57 | -25 |
| 114.2 | 1 | 27 | 600 | -126 | -27 | 6 |
| 115.6 | 97 | 199 | 243 | 220 | 153 | 139 |
| 117.8 | 1729 | 4209 | 85 | 597 | -382 | -2698 |
| 119.7 | 1893 | 680 | 2009 | 1169 | -1950 | -1135 |
| 121.3 | 7 | 199 | 583 | 341 | -65 | -38 |
| 121.9 | 214 | 1752 | 358 | 792 | -277 | -612 |
| 122.6 | 56 | 1357 | 1036 | 1186 | -241 | -276 |
| 126.3 | 10 | 4478 | 187 | -915 | -43 | 213 |
| 127.8 | 27 | 1445 | 367 | -728 | -99 | 197 |
| 128.5 | 601 | 135 | 592 | 283 | -596 | -285 |
| 130.9 | 71 | 99 | 333 | 182 | -153 | -84 |
| 131.1 | 103 | 358 | 983 | -594 | 317 | -192 |
| 132.5 | 1921 | 38 | 1928 | 270 | -1925 | -270 |
| 135.3 | 688 | 475 | 242 | -339 | 408 | -572 |
| 135.9 | 33 | 105 | 462 | 220 | -124 | -59 |
| 137.1 | 478 | 219 | 83 | -135 | -199 | 324 |
| 138.0 | 0 | 246 | 19 | 68 | -2 | -6 |
| 142.0 | 232 | 62 | 23 | 38 | -74 | -120 |
| 142.8 | 652 | 1778 | 1030 | -1353 | -820 | 1077 |
| 144.0 | 13 | 277 | 239 | -258 | -55 | 59 |
| 144.7 | 42 | 9 | 208 | -42 | -94 | 19 |
| 146.7 | 77 | 757 | 1151 | -933 | -297 | 241 |
| 149.5 | 140 | 67 | 324 | -147 | -213 | 97 |
| 150.6 | 272 | 204 | 1446 | 543 | -627 | -235 |
| 153.7 | 12 | 261 | 114 | -172 | 37 | -56 |
| 155.7 | 3 | 420 | 1 | -15 | -1 | 33 |
| 157.3 | 33 | 2 | 140 | -17 | 68 | -8 |
| 158.5 | 51 | 390 | 31 | -110 | -40 | 141 |
| 160.2 | 74 | 0 | 184 | -4 | -117 | 2 |
| 165.3 | 72 | 100 | 21 | -46 | -39 | 85 |
| 165.7 | 65 | 40 | 0 | -3 | -3 | 51 |
| 167.7 | 41 | 10 | 43 | -21 | 42 | -21 |
| 169.8 | 810 | 549 | 501 | 524 | -637 | -667 |
| 176.9 | 11 | 241 | 59 | 120 | -26 | -52 |
| 183.3 | 40 | 1 | 1209 | -26 | -220 | 5 |
| 263.7 | 34 | 57 | 558 | 179 | -138 | -44 |
| 267.9 | 182 | 39 | 112 | 66 | -143 | -84 |
| 274.8 | 1 | 59 | 15 | -30 | 4 | -7 |
| 279.4 | 0 | 3 | 10 | 5 | -2 | -1 |
| 286.3 | 4 | 1 | 48 | 7 | -15 | -2 |
| 291.8 | 78 | 0 | 10 | 1 | 28 | 3 |
| 298.0 | 31 | 2 | 1 | 1 | 4 | 8 |
| 303.1 | 0 | 3 | 15 | -7 | -1 | 1 |
| 308.8 | 46 | 7 | 2 | 3 | 9 | 18 |
| 314.5 | 37 | 45 | 110 | -71 | 64 | -41 |
| 316.3 | 198 | 74 | 14 | 32 | 52 | 121 |
| 318.6 | 8617 | 23 | 4044 | 304 | 5903 | 443 |
| 324.8 | 3087 | 0 | 1894 | 16 | 2418 | 21 |
| 329.0 | 221 | 50 | 332 | -129 | 271 | -105 |
| 329.5 | 4477 | 2978 | 150 | 668 | 819 | 3651 |
| 331.5 | 85 | 423 | 569 | -490 | 220 | -189 |
| 335.3 | 1552 | 2512 | 29 | -271 | -213 | 1975 |
| 338.1 | 2223 | 3 | 1058 | 58 | 1534 | 84 |
| 346.2 | 4452 | 115 | 2343 | 518 | 3230 | 714 |
| 354.3 | 3729 | 687 | 671 | 679 | 1582 | 1601 |
| 357.3 | 272 | 62 | 118 | 85 | -179 | -130 |
| 365.8 | 597 | 593 | 889 | 726 | 728 | 595 |
| ε∞ | 3.423 | 3.205 | 3.198 | 0.156 | 0.060 | 0.092 |

Each line is a damped oscillator, which adds S/(ω₀² − ω² − iγω) to ε∞. A harmonic calculation gives no γ, so for drawing and tabulating the curves it is set to 3 cm⁻¹ plus 2% of ω₀, which is a setting and not a result. The peaks' heights rest on that, and their areas don't. With the complex index N = √ε, the reflectivity at normal incidence is |(N − 1)/(N + 1)|² and the absorption coefficient is 4πω Im N, with ω in cm⁻¹. Where a line is strong enough for its longitudinal frequency to lie well above it compared with the damping, the real part of the permittivity along its polarisation is negative over much of the range between the two, so light of that polarisation is strongly reflected there (a reststrahlen band), with a peak reflectivity that depends on the assumed damping. The permittivity has off-diagonal entries, which mix the polarisations, so these curves from its diagonal are approximate.

| cm⁻¹ | ε xx (real, imaginary) | ε yy (real, imaginary) | ε zz (real, imaginary) | Reflectivity along x, y, z (%) | Mean absorption (cm⁻¹) |
| --- | --- | --- | --- | --- | --- |
| 4 | 8.69, 0.06 | 11.55, 0.09 | 9.90, 0.06 | 24.4 29.7 26.8 | 0.550 |
| 8 | 8.92, 0.16 | 11.85, 0.20 | 10.10, 0.14 | 24.8 30.2 27.2 | 2.60 |
| 12 | 9.45, 0.40 | 12.48, 0.43 | 10.54, 0.30 | 25.9 31.2 28.0 | 8.65 |
| 16 | 10.45, 1.96 | 13.64, 1.37 | 11.36, 1.13 | 28.3 33.1 29.6 | 43.9 |
| 20 | 7.41, 2.96 | 14.71, 3.00 | 10.15, 2.29 | 23.6 35.0 28.0 | 107 |
| 24 | 7.84, 2.27 | 12.38, 8.46 | 10.61, 1.69 | 23.7 36.7 28.5 | 181 |
| 28 | 7.67, 1.76 | 9.73, 5.31 | 11.83, 2.36 | 22.8 30.4 30.8 | 174 |
| 32 | 8.69, 1.84 | 11.23, 4.32 | 12.32, 4.94 | 25.0 31.3 33.2 | 219 |
| 36 | 8.76, 2.92 | 9.54, 6.86 | 11.11, 5.45 | 26.1 32.3 32.2 | 352 |
| 40 | 8.39, 3.62 | 12.83, 6.75 | 10.17, 7.39 | 26.3 35.4 33.6 | 439 |
| 44 | 8.53, 5.72 | 6.34, 13.41 | 9.17, 11.04 | 29.5 41.7 38.2 | 849 |
| 48 | 5.47, 3.38 | 2.83, 6.42 | 2.82, 5.18 | 20.7 28.7 24.6 | 679 |
| 52 | 4.33, 4.09 | 4.35, 4.83 | 5.05, 4.10 | 21.0 23.4 21.9 | 608 |
| 56 | 4.96, 1.72 | 3.54, 4.75 | 6.26, 4.31 | 16.1 22.8 24.1 | 538 |
| 60 | 6.36, 1.30 | 5.77, 4.12 | 5.65, 4.59 | 19.3 22.9 23.9 | 496 |
| 64 | 7.26, 2.14 | 3.45, 4.83 | 5.91, 6.04 | 22.3 23.1 27.6 | 706 |
| 68 | 8.17, 2.14 | 4.56, 2.02 | 2.59, 5.36 | 24.2 15.6 25.4 | 607 |
| 72 | 9.07, 3.74 | 5.95, 2.28 | 3.32, 2.48 | 27.5 19.5 14.2 | 515 |
| 76 | 9.47, 9.25 | 7.25, 4.18 | 5.11, 2.55 | 35.8 25.3 18.1 | 850 |
| 80 | 1.46, 5.42 | 4.75, 3.72 | 6.22, 2.35 | 27.5 20.5 20.2 | 907 |
| 84 | 3.79, 3.99 | 6.47, 2.05 | 7.32, 5.00 | 20.3 20.4 26.8 | 775 |
| 88 | 3.80, 3.56 | 8.35, 3.09 | 4.06, 4.72 | 18.8 25.5 22.9 | 886 |
| 92 | 5.42, 3.22 | 9.74, 6.31 | 4.96, 4.06 | 20.3 31.7 21.7 | 956 |
| 96 | 5.59, 4.73 | 4.72, 7.55 | 6.15, 3.31 | 24.2 31.0 21.8 | 1215 |
| 100 | 3.77, 6.40 | 5.86, 4.88 | 7.09, 5.23 | 28.1 24.8 27.0 | 1349 |
| 104 | 1.91, 5.11 | 8.22, 6.54 | 6.98, 8.67 | 25.4 30.6 33.7 | 1674 |
| 108 | 1.89, 3.18 | 4.23, 10.43 | 1.29, 7.54 | 16.8 37.5 34.3 | 2084 |
| 112 | 2.75, 2.93 | 3.15, 6.92 | 2.00, 6.06 | 15.4 29.9 28.7 | 1768 |
| 116 | 4.33, 4.01 | 6.11, 8.40 | 2.02, 4.83 | 20.8 32.9 24.1 | 1757 |
| 120 | 1.01, 5.53 | 2.09, 10.44 | 2.14, 6.63 | 29.0 39.5 30.2 | 2584 |
| 124 | 0.95, 2.46 | 0.22, 10.05 | 0.23, 4.66 | 15.2 41.8 28.9 | 2402 |
| 128 | 2.47, 2.65 | -4.75, 9.14 | 1.72, 4.51 | 14.0 54.5 23.4 | 2547 |
| 132 | 2.03, 4.09 | -3.78, 4.02 | 0.29, 5.82 | 21.0 55.5 32.3 | 2735 |
| 136 | 0.38, 3.06 | -1.90, 3.07 | -0.83, 3.44 | 21.6 42.7 32.2 | 2450 |
| 140 | 0.73, 1.81 | -0.71, 2.83 | 0.58, 2.40 | 12.1 30.2 16.8 | 1819 |
| 144 | 0.68, 1.59 | -1.44, 3.51 | 0.73, 3.30 | 10.9 37.7 20.9 | 2108 |
| 148 | 1.11, 0.99 | -1.60, 2.19 | 0.07, 3.27 | 4.3 42.7 24.6 | 1962 |
| 152 | 1.26, 0.75 | -0.87, 1.50 | -0.95, 2.48 | 2.7 35.0 32.8 | 1784 |
| 156 | 1.68, 0.47 | -0.56, 1.42 | -0.36, 1.19 | 2.4 29.0 25.7 | 1371 |
| 160 | 1.98, 0.46 | -0.43, 0.96 | 0.20, 0.84 | 3.4 29.7 12.3 | 1073 |
| 164 | 2.28, 0.50 | 0.13, 0.67 | 0.70, 0.59 | 4.7 13.7 3.2 | 700 |
| 168 | 2.36, 0.83 | 0.46, 0.78 | 1.10, 0.72 | 5.8 7.1 2.6 | 750 |
| 172 | 1.86, 0.65 | 0.38, 0.63 | 1.05, 0.61 | 3.5 7.6 2.0 | 681 |
| 176 | 2.08, 0.27 | 0.64, 0.47 | 1.42, 0.47 | 3.4 2.9 1.7 | 419 |
| 180 | 2.29, 0.17 | 0.77, 0.30 | 1.76, 0.70 | 4.2 1.1 3.4 | 364 |
| 184 | 2.43, 0.14 | 1.01, 0.18 | 1.26, 1.08 | 4.8 0.2 4.8 | 448 |
| 188 | 2.55, 0.10 | 1.21, 0.13 | 1.17, 0.44 | 5.3 0.3 1.1 | 228 |
| 192 | 2.66, 0.08 | 1.38, 0.11 | 1.44, 0.22 | 5.8 0.7 1.0 | 128 |
| 196 | 2.76, 0.07 | 1.52, 0.09 | 1.65, 0.14 | 6.2 1.1 1.6 | 92.2 |
| 200 | 2.84, 0.06 | 1.64, 0.08 | 1.81, 0.11 | 6.5 1.5 2.2 | 74.0 |
| 204 | 2.92, 0.05 | 1.75, 0.07 | 1.94, 0.09 | 6.8 1.9 2.7 | 63.0 |
| 208 | 2.98, 0.05 | 1.84, 0.06 | 2.04, 0.07 | 7.1 2.3 3.1 | 55.5 |
| 212 | 3.05, 0.05 | 1.93, 0.06 | 2.14, 0.07 | 7.4 2.7 3.5 | 50.1 |
| 216 | 3.10, 0.05 | 2.01, 0.05 | 2.22, 0.06 | 7.6 3.0 3.9 | 46.1 |
| 220 | 3.16, 0.04 | 2.08, 0.05 | 2.30, 0.05 | 7.8 3.3 4.2 | 43.2 |
| 224 | 3.21, 0.04 | 2.15, 0.04 | 2.37, 0.05 | 8.1 3.6 4.5 | 41.0 |
| 228 | 3.26, 0.04 | 2.21, 0.04 | 2.43, 0.05 | 8.3 3.8 4.8 | 39.5 |
| 232 | 3.31, 0.04 | 2.27, 0.04 | 2.49, 0.05 | 8.5 4.1 5.0 | 38.5 |
| 236 | 3.36, 0.04 | 2.32, 0.04 | 2.55, 0.05 | 8.7 4.3 5.3 | 38.3 |
| 240 | 3.41, 0.05 | 2.37, 0.04 | 2.61, 0.05 | 8.9 4.5 5.5 | 38.7 |
| 244 | 3.46, 0.05 | 2.42, 0.04 | 2.67, 0.05 | 9.1 4.7 5.8 | 40.1 |
| 248 | 3.51, 0.05 | 2.46, 0.03 | 2.73, 0.06 | 9.3 4.9 6.0 | 43.1 |
| 252 | 3.57, 0.06 | 2.51, 0.04 | 2.79, 0.07 | 9.5 5.1 6.3 | 49.1 |
| 256 | 3.63, 0.06 | 2.56, 0.04 | 2.87, 0.10 | 9.7 5.3 6.6 | 63.0 |
| 260 | 3.69, 0.08 | 2.60, 0.05 | 2.94, 0.19 | 9.9 5.5 7.0 | 101 |
| 264 | 3.74, 0.12 | 2.63, 0.07 | 2.84, 0.32 | 10.2 5.6 6.7 | 164 |
| 268 | 3.75, 0.16 | 2.65, 0.07 | 2.75, 0.22 | 10.2 5.7 6.2 | 142 |
| 272 | 3.79, 0.12 | 2.68, 0.06 | 2.80, 0.13 | 10.3 5.8 6.4 | 100 |
| 276 | 3.87, 0.11 | 2.70, 0.06 | 2.87, 0.09 | 10.6 5.9 6.7 | 85.6 |
| 280 | 3.96, 0.11 | 2.74, 0.05 | 2.94, 0.09 | 11.0 6.1 7.0 | 79.9 |
| 284 | 4.07, 0.13 | 2.78, 0.04 | 3.01, 0.09 | 11.4 6.3 7.2 | 85.9 |
| 288 | 4.18, 0.17 | 2.82, 0.04 | 3.07, 0.10 | 11.8 6.4 7.5 | 98.7 |
| 292 | 4.30, 0.21 | 2.87, 0.05 | 3.14, 0.10 | 12.2 6.6 7.8 | 116 |
| 296 | 4.45, 0.26 | 2.92, 0.05 | 3.23, 0.12 | 12.8 6.8 8.1 | 135 |
| 300 | 4.66, 0.33 | 2.97, 0.06 | 3.34, 0.15 | 13.5 7.1 8.6 | 171 |
| 304 | 4.94, 0.46 | 3.03, 0.08 | 3.48, 0.22 | 14.5 7.3 9.2 | 235 |
| 308 | 5.33, 0.74 | 3.11, 0.11 | 3.66, 0.34 | 15.9 7.6 9.9 | 359 |
| 312 | 5.82, 1.36 | 3.19, 0.15 | 3.89, 0.63 | 17.9 8.0 11.0 | 632 |
| 316 | 5.89, 2.84 | 3.28, 0.23 | 3.90, 1.31 | 20.4 8.4 12.2 | 1272 |
| 320 | 4.14, 3.65 | 3.41, 0.33 | 3.06, 1.68 | 19.4 9.0 10.8 | 1855 |
| 324 | 3.48, 3.12 | 3.60, 0.60 | 2.66, 1.39 | 16.8 9.9 8.7 | 1824 |
| 328 | 3.03, 3.04 | 3.50, 1.22 | 2.45, 1.08 | 16.1 10.7 6.9 | 2001 |
| 332 | 2.43, 2.60 | 2.78, 1.44 | 2.47, 0.85 | 13.7 9.2 6.2 | 2001 |
| 336 | 2.39, 2.26 | 2.23, 1.20 | 2.57, 0.77 | 12.0 6.7 6.4 | 1825 |
| 340 | 2.29, 1.96 | 2.09, 0.65 | 2.57, 0.78 | 10.4 4.3 6.4 | 1515 |
| 344 | 2.43, 2.01 | 2.27, 0.38 | 2.57, 0.89 | 10.8 4.4 6.7 | 1441 |
| 348 | 1.94, 1.98 | 2.41, 0.30 | 2.25, 0.85 | 10.3 4.9 5.5 | 1488 |
| 352 | 1.85, 1.74 | 2.50, 0.32 | 2.22, 0.59 | 8.9 5.3 4.6 | 1301 |
| 356 | 1.42, 1.49 | 2.46, 0.31 | 2.24, 0.46 | 7.4 5.1 4.4 | 1216 |
| 360 | 1.44, 0.87 | 2.49, 0.23 | 2.32, 0.35 | 3.6 5.1 4.5 | 807 |
| 364 | 1.68, 0.59 | 2.52, 0.24 | 2.38, 0.36 | 2.8 5.3 4.8 | 634 |
| 368 | 1.81, 0.43 | 2.48, 0.20 | 2.30, 0.30 | 2.7 5.0 4.4 | 493 |
| 372 | 1.97, 0.27 | 2.50, 0.11 | 2.34, 0.17 | 3.0 5.1 4.4 | 295 |
| 376 | 2.12, 0.19 | 2.56, 0.07 | 2.41, 0.11 | 3.5 5.3 4.7 | 192 |
| 380 | 2.25, 0.14 | 2.60, 0.05 | 2.48, 0.07 | 4.0 5.5 5.0 | 139 |
| 384 | 2.35, 0.11 | 2.64, 0.04 | 2.53, 0.06 | 4.4 5.7 5.2 | 108 |
| 388 | 2.43, 0.09 | 2.67, 0.03 | 2.57, 0.05 | 4.8 5.8 5.4 | 87.5 |
| 392 | 2.50, 0.08 | 2.69, 0.03 | 2.61, 0.04 | 5.1 5.9 5.5 | 73.2 |
| 396 | 2.56, 0.07 | 2.72, 0.02 | 2.64, 0.03 | 5.3 6.0 5.7 | 62.7 |
| 400 | 2.61, 0.06 | 2.74, 0.02 | 2.67, 0.03 | 5.5 6.1 5.8 | 54.6 |
| 404 | 2.65, 0.05 | 2.76, 0.02 | 2.69, 0.02 | 5.7 6.2 5.9 | 48.1 |
| 408 | 2.70, 0.04 | 2.77, 0.02 | 2.71, 0.02 | 5.9 6.2 6.0 | 43.0 |
| 412 | 2.73, 0.04 | 2.79, 0.01 | 2.73, 0.02 | 6.1 6.3 6.1 | 38.7 |
| 416 | 2.76, 0.04 | 2.80, 0.01 | 2.75, 0.02 | 6.2 6.3 6.1 | 35.1 |
| 420 | 2.79, 0.03 | 2.81, 0.01 | 2.76, 0.02 | 6.3 6.4 6.2 | 32.1 |
| 424 | 2.82, 0.03 | 2.83, 0.01 | 2.78, 0.01 | 6.4 6.5 6.3 | 29.5 |

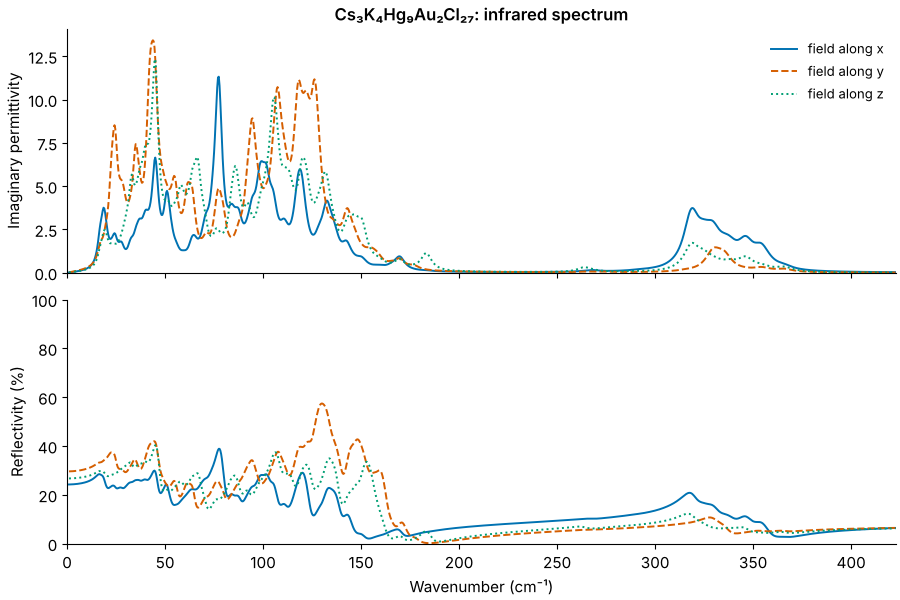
The imaginary permittivity (top) and the reflectivity at normal incidence (bottom) of ordering F1-2 (P1), for light polarised along each Cartesian axis. Each line has an assumed width of 3 cm⁻¹ plus 2% of its frequency.

Without damping, the widest bands of negative permittivity are 78–80 cm⁻¹ along x; 147–153 cm⁻¹ along y; 151–156 cm⁻¹ along z.

#### Error bars

The whole strength is 4104 ± 486 km/mol per formula unit. Worked out again, it changes by 485.8 with the Born charges raised by the program's estimate of their error.

The error bars are numerical, and rounded up. They leave out the functional's own error, which is usually the larger, and all effects of temperature.

### Ordering F1-4 (P1)

#### The lines

A vibration absorbs infrared light if it moves charge. Its dipole p is the sum over the atoms of the Born charge times the mass-weighted eigenvector over the root of the mass. The modes are from r²SCAN+rVV10 and the Born charges from r²SCAN, both in our DFT code. A line's strength, averaged over directions, is 974.88 |p|² in km/mol of cells, with p in e/√amu. For the strongest, at 321 cm⁻¹ (A), that is 974.88 × 0.44655 = 435.3 km/mol, and the cell holds one formula unit.

| cm⁻¹ | µm | Symmetry | Strength (km/mol per formula unit) | Share of all (%) | Share along x, y, z (%) | Kinetic energy and motion |
| --- | --- | --- | --- | --- | --- | --- |
| 16.6 | 602.6 | A | 1.94 | 0.0 | 76 4 20 | Hg 63%, Cl 25% |
| 19.5 | 514.1 | A | 2.36 | 0.1 | 60 17 24 | Hg 53%, Cl 25% |
| 19.9 | 502.4 | A | 3.63 | 0.1 | 3 93 4 | Hg 51%, Cl 23% |
| 22.4 | 446.3 | A | 5.01 | 0.1 | 14 78 8 | Hg 60%, Cl 19% |
| 23.0 | 435.7 | A | 0.830 | 0.0 | 22 22 56 | Hg 43%, Cl 24%, Cs 17% |
| 24.0 | 416.9 | A | 11.5 | 0.3 | 34 49 17 | Hg 44%, Cl 22%, Au 20% |
| 24.6 | 407.1 | A | 1.05 | 0.0 | 0 32 68 | Hg 40%, Cl 22%, Cs 21% |
| 25.5 | 392.3 | A | 11.8 | 0.3 | 6 80 14 | Au 38%, Hg 28%, Cl 25% |
| 26.2 | 381.3 | A | 1.70 | 0.0 | 21 71 8 | Hg 48%, Cs 26%, Cl 18% |
| 26.8 | 373.7 | A | 1.15 | 0.0 | 31 63 6 | Hg 63%, Cl 21% |
| 29.2 | 342.3 | A | 1.73 | 0.0 | 14 10 75 | Hg 55%, Cl 25% |
| 29.8 | 335.5 | A | 1.63 | 0.0 | 7 10 83 | Hg 42%, Cs 28%, Cl 18% |
| 31.2 | 320.2 | A | 2.90 | 0.1 | 20 71 9 | Hg 45%, Cl 27% |
| 33.5 | 298.3 | A | 12.8 | 0.3 | 6 49 45 | Hg 57%, Cl 18%, Au 15% |
| 34.1 | 293.7 | A | 0.482 | 0.0 | 24 47 29 | Hg 51%, Cl 23%, Cs 19% |
| 35.5 | 281.9 | A | 5.00 | 0.1 | 29 5 66 | Hg 53%, Cl 18%, Cs 16% |
| 35.7 | 280.3 | A | 23.7 | 0.6 | 41 0 59 | Hg 68%, Cl 16% |
| 36.4 | 274.8 | A | 10.1 | 0.2 | 16 33 51 | Hg 58%, Cl 23% |
| 36.5 | 274.1 | A | 16.0 | 0.4 | 8 88 4 | Hg 54%, Cs 20% |
| 37.8 | 264.4 | A | 13.6 | 0.3 | 7 82 11 | Hg 36%, Cs 26%, Cl 17% |
| 39.4 | 253.9 | A | 13.3 | 0.3 | 12 52 36 | Hg 69%, Cl 21% |
| 40.7 | 245.5 | A | 5.60 | 0.1 | 0 3 97 | Hg 55%, Cl 16%, Cs 16% |
| 41.0 | 243.7 | A | 3.15 | 0.1 | 10 63 27 | Hg 48%, Au 25%, Cl 22% |
| 41.8 | 239.4 | A | 14.7 | 0.4 | 4 96 0 | Hg 58%, Cl 22% |
| 42.1 | 237.7 | A | 3.87 | 0.1 | 2 82 16 | Hg 69% |
| 44.0 | 227.4 | A | 6.80 | 0.2 | 27 58 14 | Hg 59%, Cl 24% |
| 45.0 | 222.0 | A | 3.74 | 0.1 | 31 15 54 | Hg 54%, Cs 21%, Cl 19% |
| 46.1 | 217.1 | A | 16.2 | 0.4 | 40 58 2 | Hg 45%, Cl 25%, Cs 19% |
| 46.4 | 215.6 | A | 43.0 | 1.0 | 20 12 68 | Hg 47%, Cl 22%, Cs 19% |
| 47.4 | 211.2 | A | 22.6 | 0.6 | 17 55 27 | Cl 43%, Hg 35% |
| 47.4 | 210.8 | A | 2.32 | 0.1 | 97 1 2 | Hg 57%, Cl 20%, Cs 15% |
| 49.4 | 202.5 | A | 15.5 | 0.4 | 49 38 13 | Hg 46%, Cl 21%, Cs 17% |
| 51.0 | 196.2 | A | 14.4 | 0.4 | 45 5 50 | Hg 39%, Cl 30%, Cs 19% |
| 52.5 | 190.5 | A | 1.84 | 0.0 | 19 49 32 | Cs 39%, Cl 29%, Hg 26% |
| 52.8 | 189.6 | A | 18.5 | 0.5 | 46 17 37 | Hg 33%, Cl 33% |
| 54.3 | 184.0 | A | 0.648 | 0.0 | 74 14 12 | Hg 36%, Cl 30%, Cs 18% |
| 54.7 | 182.9 | A | 23.4 | 0.6 | 11 28 61 | Hg 35%, Cl 30%, Cs 21% |
| 55.9 | 178.8 | A | 11.4 | 0.3 | 3 97 0 | Hg 27%, Au 26%, Cl 23% |
| 57.3 | 174.5 | A | 33.2 | 0.8 | 25 7 69 | Hg 34%, Cl 30%, Cs 27% |
| 58.4 | 171.1 | A | 11.6 | 0.3 | 3 1 97 | Cl 62%, Hg 18% |
| 59.1 | 169.2 | A | 7.33 | 0.2 | 0 39 61 | Cl 40%, Hg 40% |
| 61.4 | 162.9 | A | 32.1 | 0.8 | 1 22 78 | Cl 57%, Cs 18%, Hg 18% |
| 63.3 | 157.9 | A | 15.5 | 0.4 | 9 77 14 | Cl 51%, Hg 19%, K 19% |
| 64.9 | 154.1 | A | 14.8 | 0.4 | 1 59 40 | Cl 49%, Cs 17%, Hg 15% |
| 66.7 | 149.9 | A | 6.59 | 0.2 | 56 11 33 | Cl 57% |
| 67.3 | 148.6 | A | 30.3 | 0.7 | 4 82 14 | Cl 48%, Hg 18%, K 16% |
| 69.5 | 143.8 | A | 17.7 | 0.4 | 32 47 21 | Cl 43%, Hg 28% |
| 70.6 | 141.6 | A | 1.19 | 0.0 | 2 25 73 | Cl 71% |
| 70.9 | 141.0 | A | 10.2 | 0.2 | 23 12 65 | Cl 42%, Hg 33% |
| 74.2 | 134.8 | A | 3.40 | 0.1 | 12 82 6 | Cl 48%, K 25%, Hg 16% |
| 75.5 | 132.5 | A | 19.2 | 0.5 | 1 93 6 | Cl 55%, Cs 19% |
| 76.5 | 130.7 | A | 8.46 | 0.2 | 59 4 37 | Cl 47%, K 20%, Hg 18% |
| 77.9 | 128.4 | A | 14.9 | 0.4 | 89 4 7 | Cl 48%, Hg 27% |
| 80.8 | 123.7 | A | 5.03 | 0.1 | 93 6 1 | Cl 61%, K 16% |
| 81.7 | 122.4 | A | 162 | 3.9 | 63 27 10 | Cl 43%, K 43% |
| 83.5 | 119.8 | A | 14.9 | 0.4 | 30 1 69 | Cl 70% |
| 85.8 | 116.5 | A | 18.8 | 0.5 | 1 9 90 | Cl 68%, K 16% |
| 86.3 | 115.9 | A | 24.9 | 0.6 | 94 2 4 | Cl 69%, K 21% |
| 90.6 | 110.4 | A | 45.3 | 1.1 | 57 14 29 | Cl 67%, K 24% |
| 91.5 | 109.2 | A | 1.79 | 0.0 | 71 21 8 | Cl 73%, K 19% |
| 92.2 | 108.5 | A | 28.9 | 0.7 | 10 57 33 | Cl 54%, K 27% |
| 93.3 | 107.2 | A | 40.7 | 1.0 | 11 71 17 | Cl 73%, K 18% |
| 94.5 | 105.8 | A | 7.16 | 0.2 | 71 8 21 | Cl 63%, K 25% |
| 95.3 | 105.0 | A | 69.6 | 1.7 | 21 5 74 | Cl 74%, K 16% |
| 96.7 | 103.5 | A | 68.9 | 1.7 | 6 17 76 | Cl 76%, K 16% |
| 98.9 | 101.1 | A | 19.4 | 0.5 | 33 42 26 | Cl 81% |
| 100.2 | 99.8 | A | 54.1 | 1.3 | 84 9 7 | Cl 70% |
| 103.0 | 97.1 | A | 18.2 | 0.4 | 46 1 53 | Cl 75% |
| 104.6 | 95.6 | A | 35.8 | 0.9 | 0 91 9 | Cl 74%, K 17% |
| 105.1 | 95.2 | A | 21.0 | 0.5 | 58 4 38 | Cl 81% |
| 107.4 | 93.1 | A | 19.0 | 0.5 | 1 24 75 | Cl 69%, K 23% |
| 109.0 | 91.7 | A | 51.8 | 1.3 | 2 19 79 | Cl 75% |
| 109.7 | 91.1 | A | 27.5 | 0.7 | 32 1 68 | Cl 85% |
| 111.6 | 89.6 | A | 46.4 | 1.1 | 14 21 64 | Cl 90% |
| 112.6 | 88.8 | A | 49.3 | 1.2 | 19 27 53 | Cl 90% |
| 115.0 | 86.9 | A | 326 | 8.0 | 24 70 6 | Cl 75%, K 19% |
| 116.5 | 85.8 | A | 36.7 | 0.9 | 30 65 5 | Cl 84% |
| 118.6 | 84.3 | A | 75.1 | 1.8 | 47 0 53 | Cl 84% |
| 119.0 | 84.0 | A | 47.5 | 1.2 | 18 37 44 | Cl 85% |
| 120.4 | 83.1 | A | 72.1 | 1.8 | 10 90 0 | Cl 82% |
| 120.9 | 82.7 | A | 28.5 | 0.7 | 0 3 97 | Cl 70%, K 19% |
| 123.5 | 81.0 | A | 39.4 | 1.0 | 2 12 86 | Cl 86% |
| 124.0 | 80.6 | A | 63.7 | 1.6 | 4 95 1 | Cl 77%, K 20% |
| 126.2 | 79.2 | A | 92.9 | 2.3 | 18 69 13 | Cl 80%, K 16% |
| 128.7 | 77.7 | A | 68.8 | 1.7 | 4 43 53 | Cl 84% |
| 130.0 | 76.9 | A | 25.1 | 0.6 | 35 11 54 | Cl 67%, K 31% |
| 132.0 | 75.8 | A | 31.6 | 0.8 | 50 27 23 | Cl 79% |
| 133.2 | 75.1 | A | 10.4 | 0.3 | 0 73 26 | Cl 86% |
| 135.5 | 73.8 | A | 10.1 | 0.2 | 23 3 74 | Cl 81%, K 16% |
| 136.3 | 73.4 | A | 23.9 | 0.6 | 20 52 28 | Cl 79%, K 16% |
| 137.5 | 72.7 | A | 9.53 | 0.2 | 7 13 81 | Cl 91% |
| 138.9 | 72.0 | A | 24.7 | 0.6 | 11 4 85 | Cl 80%, K 18% |
| 140.0 | 71.4 | A | 4.07 | 0.1 | 36 49 15 | Cl 83% |
| 141.5 | 70.7 | A | 143 | 3.5 | 21 3 76 | Cl 77%, K 21% |
| 141.9 | 70.5 | A | 31.4 | 0.8 | 50 23 27 | Cl 84% |
| 143.2 | 69.8 | A | 38.0 | 0.9 | 0 86 14 | Cl 85% |
| 144.9 | 69.0 | A | 4.82 | 0.1 | 0 96 4 | Cl 93% |
| 147.5 | 67.8 | A | 16.1 | 0.4 | 24 65 11 | Cl 91% |
| 149.7 | 66.8 | A | 24.8 | 0.6 | 15 75 10 | Cl 90% |
| 150.0 | 66.7 | A | 0.829 | 0.0 | 49 23 28 | Cl 92% |
| 155.6 | 64.3 | A | 13.7 | 0.3 | 86 8 6 | Cl 93% |
| 157.2 | 63.6 | A | 6.98 | 0.2 | 7 54 38 | Cl 80%, K 19% |
| 157.4 | 63.5 | A | 4.26 | 0.1 | 2 44 54 | Cl 86% |
| 160.5 | 62.3 | A | 9.85 | 0.2 | 3 20 78 | Cl 75%, K 22% |
| 163.6 | 61.1 | A | 32.0 | 0.8 | 2 77 21 | Cl 91% |
| 166.2 | 60.2 | A | 13.8 | 0.3 | 44 31 25 | Cl 87% |
| 168.9 | 59.2 | A | 2.63 | 0.1 | 16 5 79 | Cl 84%, K 15% |
| 171.4 | 58.3 | A | 17.2 | 0.4 | 4 91 5 | Cl 95% |
| 174.8 | 57.2 | A | 21.1 | 0.5 | 36 54 11 | Cl 78%, K 21% |
| 180.1 | 55.5 | A | 19.0 | 0.5 | 5 0 95 | Cl 62%, K 37% |
| 264.6 | 37.8 | A | 19.1 | 0.5 | 9 19 72 | Cl 100%; stretches Hg–Cl |
| 270.2 | 37.0 | A | 3.69 | 0.1 | 80 19 0 | Cl 99%; stretches Hg–Cl |
| 275.2 | 36.3 | A | 1.46 | 0.0 | 1 2 97 | Cl 99%; stretches Hg–Cl |
| 279.2 | 35.8 | A | 1.05 | 0.0 | 89 0 11 | Cl 100%; stretches Hg–Cl |
| 288.0 | 34.7 | A | 1.53 | 0.0 | 14 0 85 | Cl 100%; stretches Hg–Cl |
| 295.9 | 33.8 | A | 1.12 | 0.0 | 95 5 0 | Cl 100%; stretches Hg–Cl |
| 298.5 | 33.5 | A | 0.347 | 0.0 | 83 10 7 | Cl 99%; stretches Hg–Cl |
| 302.1 | 33.1 | A | 2.61 | 0.1 | 54 2 44 | Cl 99%; stretches Hg–Cl |
| 306.3 | 32.6 | A | 0.281 | 0.0 | 95 1 5 | Cl 100%; stretches Hg–Cl |
| 313.3 | 31.9 | A | 1.23 | 0.0 | 45 40 14 | Cl 100%; stretches Au–Cl |
| 317.3 | 31.5 | A | 1.22 | 0.0 | 15 3 82 | Cl 100%; stretches Au–Cl |
| 321.0 | 31.1 | A | 435 | 10.6 | 67 0 33 | Cl 77%, Hg 23%; stretches Hg–Cl |
| 326.8 | 30.6 | A | 70.7 | 1.7 | 69 2 29 | Cl 77%, Hg 23%; stretches Hg–Cl |
| 328.3 | 30.5 | A | 1.38 | 0.0 | 87 12 0 | Cl 78%, Hg 22%; stretches Hg–Cl |
| 331.6 | 30.2 | A | 123 | 3.0 | 23 71 5 | Cl 75%, Au 20%; stretches Au–Cl |
| 332.1 | 30.1 | A | 56.7 | 1.4 | 72 19 10 | Cl 76%, Hg 19%; stretches Hg–Cl |
| 335.5 | 29.8 | A | 94.2 | 2.3 | 38 62 0 | Cl 75%, Au 24%; stretches Au–Cl |
| 339.5 | 29.5 | A | 130 | 3.2 | 68 1 31 | Cl 77%, Hg 23%; stretches Hg–Cl |
| 350.5 | 28.5 | A | 326 | 8.0 | 68 5 27 | Cl 75%, Hg 24%; stretches Hg–Cl |
| 354.4 | 28.2 | A | 3.54 | 0.1 | 12 15 73 | Cl 76%, Hg 24%; stretches Hg–Cl |
| 356.3 | 28.1 | A | 12.4 | 0.3 | 2 40 59 | Cl 77%, Hg 23%; stretches Hg–Cl |
| 360.5 | 27.7 | A | 15.1 | 0.4 | 3 57 40 | Cl 77%, Hg 23%; stretches Hg–Cl |

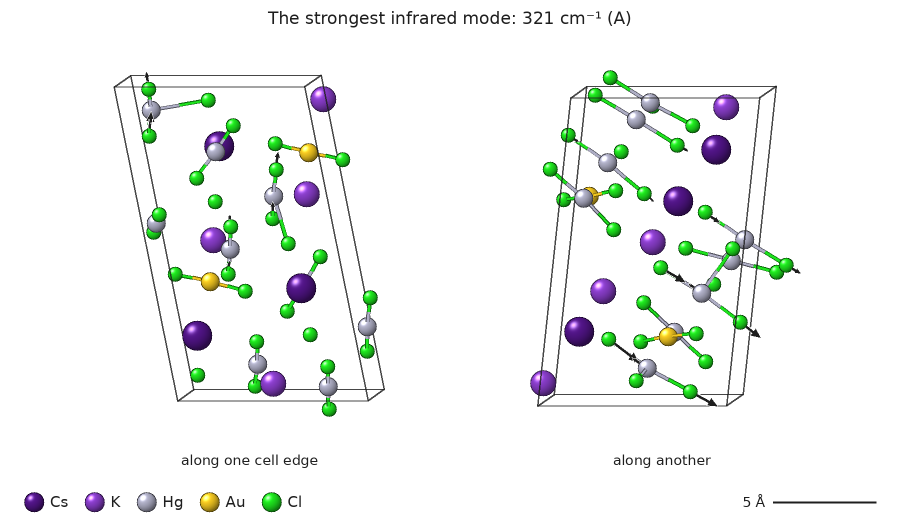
The strongest infrared mode of ordering F1-4 (P1), at 321 cm⁻¹ (A). Its kinetic energy and motion: Cl 77%, Hg 23%; stretches Hg–Cl. The arrows give the atoms' displacements, much enlarged and seen along two edges of the cell. Those under 15% of the largest are left out.

#### The spectrum

A line's oscillator tensor is S(αβ) = 4π(e²/4πε₀) p(α) p(β)/V, with e²/4πε₀ = 14.400 eV Å and V = 1299.98 Å³, times 521.47² to put it in cm⁻². With ε∞, from the permittivity's run, in the last row:

| cm⁻¹ | S xx | yy | zz | yz | xz | xy |
| --- | --- | --- | --- | --- | --- | --- |
| 16.6 | 58 | 3 | 15 | 6 | -29 | -13 |
| 19.5 | 55 | 15 | 22 | -18 | -34 | 29 |
| 19.9 | 4 | 131 | 6 | -28 | -5 | 22 |
| 22.4 | 28 | 151 | 16 | 49 | -21 | -65 |
| 23.0 | 7 | 7 | 18 | -11 | -11 | 7 |
| 24.0 | 152 | 216 | 77 | -129 | -108 | 181 |
| 24.6 | 0 | 13 | 28 | 19 | -1 | 0 |
| 25.5 | 28 | 368 | 64 | -153 | -42 | 101 |
| 26.2 | 14 | 47 | 5 | 16 | 8 | 25 |
| 26.8 | 14 | 28 | 3 | -9 | -6 | 20 |
| 29.2 | 10 | 7 | 51 | -19 | -22 | 8 |
| 29.8 | 4 | 6 | 53 | -18 | 15 | -5 |
| 31.2 | 22 | 80 | 10 | 28 | -15 | -42 |
| 33.5 | 30 | 241 | 226 | 233 | -82 | -85 |
| 34.1 | 4 | 9 | 5 | 7 | -5 | -6 |
| 35.5 | 56 | 10 | 128 | -36 | -84 | 24 |
| 35.7 | 378 | 1 | 541 | 20 | -452 | -17 |
| 36.4 | 63 | 130 | 198 | -161 | -112 | 91 |
| 36.5 | 50 | 545 | 26 | 120 | -36 | -166 |
| 37.8 | 39 | 434 | 56 | 156 | -47 | -131 |
| 39.4 | 62 | 270 | 187 | 225 | -107 | -129 |
| 40.7 | 0 | 6 | 211 | -34 | -9 | 1 |
| 41.0 | 12 | 78 | 33 | -50 | -20 | 31 |
| 41.8 | 25 | 544 | 0 | -6 | 1 | -118 |
| 42.1 | 3 | 123 | 25 | 55 | -9 | -20 |
| 44.0 | 72 | 154 | 38 | 77 | -52 | -105 |
| 45.0 | 45 | 22 | 78 | 41 | -59 | -31 |
| 46.1 | 252 | 365 | 11 | 63 | -52 | -303 |
| 46.4 | 335 | 207 | 1128 | 483 | -615 | -264 |
| 47.4 | 153 | 486 | 239 | 341 | -191 | -272 |
| 47.4 | 88 | 1 | 2 | -1 | -12 | 9 |
| 49.4 | 293 | 231 | 79 | 135 | -152 | -260 |
| 51.0 | 254 | 27 | 280 | -87 | -267 | 82 |
| 52.5 | 13 | 35 | 23 | -28 | -18 | 22 |
| 52.8 | 330 | 121 | 266 | 179 | -296 | -200 |
| 54.3 | 19 | 4 | 3 | 3 | -8 | -8 |
| 54.7 | 100 | 255 | 554 | -376 | -236 | 160 |
| 55.9 | 13 | 431 | 1 | 16 | -3 | -74 |
| 57.3 | 318 | 86 | 886 | -276 | -531 | 165 |
| 58.4 | 13 | 3 | 437 | -35 | -74 | 6 |
| 59.1 | 0 | 112 | 173 | -139 | 6 | -5 |
| 61.4 | 11 | 270 | 967 | -511 | 101 | -53 |
| 63.3 | 53 | 464 | 86 | -200 | 68 | -157 |
| 64.9 | 6 | 336 | 230 | -278 | 38 | -46 |
| 66.7 | 143 | 28 | 85 | -49 | 110 | -63 |
| 67.3 | 43 | 969 | 164 | -399 | -84 | 205 |
| 69.5 | 220 | 320 | 147 | -217 | -180 | 265 |
| 70.6 | 1 | 12 | 34 | 20 | -5 | -3 |
| 70.9 | 89 | 49 | 256 | -112 | -151 | 66 |
| 74.2 | 16 | 109 | 8 | -29 | -11 | 42 |
| 75.5 | 9 | 690 | 46 | -178 | -21 | 81 |
| 76.5 | 193 | 14 | 121 | 41 | 153 | 52 |
| 77.9 | 514 | 25 | 39 | 31 | 142 | 113 |
| 80.8 | 183 | 11 | 2 | -4 | -17 | 45 |
| 81.7 | 3938 | 1684 | 655 | 1051 | 1606 | 2575 |
| 83.5 | 173 | 7 | 397 | 54 | -262 | -36 |
| 85.8 | 6 | 64 | 661 | 206 | 61 | 19 |
| 86.3 | 910 | 18 | 40 | 26 | 190 | 127 |
| 90.6 | 1006 | 241 | 513 | -352 | 719 | -493 |
| 91.5 | 49 | 15 | 5 | 9 | -16 | -27 |
| 92.2 | 116 | 637 | 370 | 485 | -207 | -272 |
| 93.3 | 178 | 1131 | 273 | 556 | 221 | 449 |
| 94.5 | 196 | 23 | 58 | -37 | 107 | -68 |
| 95.3 | 576 | 140 | 1987 | 528 | -1070 | -284 |
| 96.7 | 172 | 457 | 2047 | -967 | -593 | 280 |
| 98.9 | 247 | 313 | 193 | 246 | -218 | -278 |
| 100.2 | 1765 | 182 | 153 | 167 | -519 | -567 |
| 103.0 | 325 | 4 | 377 | 39 | -350 | -36 |
| 104.6 | 0 | 1260 | 128 | -401 | -6 | 20 |
| 105.1 | 471 | 33 | 312 | 102 | -384 | -125 |
| 107.4 | 6 | 177 | 556 | 314 | 58 | 33 |
| 109.0 | 40 | 379 | 1593 | 777 | -252 | -123 |
| 109.7 | 338 | 6 | 723 | -67 | 494 | -46 |
| 111.6 | 261 | 382 | 1160 | -666 | -551 | 316 |
| 112.6 | 371 | 522 | 1020 | 730 | -615 | -440 |
| 115.0 | 3076 | 8854 | 743 | 2564 | -1511 | -5219 |
| 116.5 | 430 | 922 | 73 | 259 | -177 | -629 |
| 118.6 | 1370 | 9 | 1538 | 119 | -1451 | -112 |
| 119.0 | 341 | 689 | 815 | 749 | -528 | -485 |
| 120.4 | 288 | 2510 | 2 | 65 | 22 | 851 |
| 120.9 | 1 | 36 | 1072 | 196 | -32 | -6 |
| 123.5 | 35 | 180 | 1316 | -486 | -216 | 80 |
| 124.0 | 110 | 2348 | 15 | -190 | -41 | 509 |
| 126.2 | 647 | 2505 | 456 | 1069 | -543 | -1273 |
| 128.7 | 114 | 1142 | 1416 | -1272 | -402 | 361 |
| 130.0 | 343 | 102 | 528 | 232 | -425 | -187 |
| 132.0 | 615 | 329 | 283 | 305 | -417 | -450 |
| 133.2 | 1 | 296 | 107 | -178 | -11 | 18 |
| 135.5 | 89 | 12 | 291 | -60 | 161 | -33 |
| 136.3 | 188 | 482 | 259 | -353 | -221 | 301 |
| 137.5 | 25 | 46 | 299 | -118 | 87 | -34 |
| 138.9 | 103 | 42 | 814 | -184 | -290 | 66 |
| 140.0 | 57 | 78 | 23 | 42 | -36 | -67 |
| 141.5 | 1142 | 189 | 4207 | -893 | -2192 | 465 |
| 141.9 | 615 | 281 | 323 | -301 | -446 | 416 |
| 143.2 | 7 | 1270 | 200 | -503 | -38 | 95 |
| 144.9 | 1 | 179 | 7 | 37 | -2 | -10 |
| 147.5 | 152 | 404 | 70 | 168 | -103 | -248 |
| 149.7 | 142 | 724 | 97 | 265 | -117 | -320 |
| 150.0 | 16 | 7 | 9 | 8 | 12 | 11 |
| 155.6 | 459 | 42 | 32 | 36 | -120 | -139 |
| 157.2 | 20 | 147 | 104 | 124 | -46 | -54 |
| 157.4 | 4 | 72 | 89 | 80 | 18 | 16 |
| 160.5 | 10 | 75 | 297 | -149 | -55 | 28 |
| 163.6 | 26 | 959 | 260 | -499 | -81 | 156 |
| 166.2 | 238 | 164 | 133 | 148 | -178 | -197 |
| 168.9 | 17 | 5 | 80 | 20 | 37 | 9 |
| 171.4 | 23 | 609 | 36 | 149 | -29 | -120 |
| 174.8 | 291 | 441 | 87 | 195 | -159 | -358 |
| 180.1 | 33 | 1 | 702 | -27 | -153 | 6 |
| 264.6 | 69 | 137 | 535 | 271 | -192 | -97 |
| 270.2 | 115 | 27 | 1 | 4 | -8 | -56 |
| 275.2 | 1 | 1 | 55 | -8 | -5 | 1 |
| 279.2 | 36 | 0 | 4 | 0 | -13 | 1 |
| 288.0 | 9 | 0 | 51 | 3 | -21 | -1 |
| 295.9 | 41 | 2 | 0 | 0 | 1 | 9 |
| 298.5 | 11 | 1 | 1 | 1 | -3 | -4 |
| 302.1 | 55 | 2 | 45 | -9 | 50 | -10 |
| 306.3 | 10 | 0 | 0 | 0 | 2 | -1 |
| 313.3 | 22 | 19 | 7 | -11 | -12 | 20 |
| 317.3 | 7 | 1 | 39 | -8 | 17 | -3 |
| 321.0 | 11350 | 56 | 5497 | 555 | 7899 | 798 |
| 326.8 | 1882 | 58 | 807 | 216 | 1232 | 329 |
| 328.3 | 47 | 7 | 0 | 1 | 3 | 18 |
| 331.6 | 1113 | 3403 | 252 | -926 | -529 | 1946 |
| 332.1 | 1578 | 412 | 211 | 295 | 577 | 807 |
| 335.5 | 1374 | 2266 | 16 | -193 | -150 | 1765 |
| 339.5 | 3453 | 44 | 1560 | 263 | 2321 | 392 |
| 350.5 | 8602 | 655 | 3419 | 1496 | 5423 | 2373 |
| 354.4 | 16 | 21 | 101 | -46 | -40 | 18 |
| 356.3 | 8 | 191 | 283 | 233 | -48 | -40 |
| 360.5 | 18 | 335 | 232 | 279 | 65 | 78 |
| ε∞ | 3.417 | 3.184 | 3.199 | 0.160 | 0.067 | 0.088 |

Each line is a damped oscillator, which adds S/(ω₀² − ω² − iγω) to ε∞. A harmonic calculation gives no γ, so for drawing and tabulating the curves it is set to 3 cm⁻¹ plus 2% of ω₀, which is a setting and not a result. The peaks' heights rest on that, and their areas don't. With the complex index N = √ε, the reflectivity at normal incidence is |(N − 1)/(N + 1)|² and the absorption coefficient is 4πω Im N, with ω in cm⁻¹. Where a line is strong enough for its longitudinal frequency to lie well above it compared with the damping, the real part of the permittivity along its polarisation is negative over much of the range between the two, so light of that polarisation is strongly reflected there (a reststrahlen band), with a peak reflectivity that depends on the assumed damping. The permittivity has off-diagonal entries, which mix the polarisations, so these curves from its diagonal are approximate.

| cm⁻¹ | ε xx (real, imaginary) | ε yy (real, imaginary) | ε zz (real, imaginary) | Reflectivity along x, y, z (%) | Mean absorption (cm⁻¹) |
| --- | --- | --- | --- | --- | --- |
| 4 | 8.35, 0.05 | 11.11, 0.08 | 9.60, 0.05 | 23.6 29.0 26.2 | 0.469 |
| 8 | 8.51, 0.11 | 11.39, 0.19 | 9.76, 0.11 | 24.0 29.5 26.5 | 2.17 |
| 12 | 8.88, 0.28 | 11.98, 0.39 | 10.07, 0.21 | 24.8 30.4 27.1 | 6.82 |
| 16 | 9.32, 1.35 | 13.18, 1.00 | 10.56, 0.61 | 26.0 32.4 28.1 | 30.3 |
| 20 | 8.66, 1.63 | 13.91, 4.01 | 10.91, 1.11 | 24.8 34.5 28.8 | 81.7 |
| 24 | 8.12, 2.76 | 12.04, 7.35 | 11.03, 2.52 | 24.7 35.3 29.6 | 188 |
| 28 | 7.87, 1.18 | 8.46, 3.53 | 11.23, 1.99 | 22.8 26.3 29.7 | 129 |
| 32 | 9.27, 1.62 | 11.79, 4.01 | 12.87, 3.49 | 26.0 31.8 32.9 | 177 |
| 36 | 7.79, 4.77 | 11.95, 8.80 | 9.31, 8.46 | 27.1 36.8 34.5 | 498 |
| 40 | 7.36, 2.14 | 7.33, 7.83 | 8.15, 5.10 | 22.5 32.2 28.1 | 427 |
| 44 | 9.27, 3.32 | 6.05, 6.49 | 10.41, 5.19 | 27.4 28.8 31.1 | 462 |
| 48 | 6.24, 5.16 | 3.61, 6.44 | 5.36, 6.99 | 25.9 28.3 29.6 | 734 |
| 52 | 5.12, 4.18 | 5.19, 3.61 | 7.14, 5.55 | 22.2 20.8 27.7 | 564 |
| 56 | 5.02, 2.66 | 5.23, 4.54 | 6.93, 7.22 | 18.2 23.3 30.8 | 642 |
| 60 | 5.28, 1.42 | 6.29, 3.42 | 3.56, 6.98 | 16.5 22.3 29.9 | 610 |
| 64 | 6.70, 1.29 | 6.29, 5.02 | 2.35, 4.13 | 20.1 25.6 20.8 | 612 |
| 68 | 7.47, 1.91 | 4.21, 5.36 | 3.53, 2.83 | 22.5 24.9 15.8 | 625 |
| 72 | 8.15, 1.95 | 4.83, 2.87 | 4.10, 2.13 | 24.0 18.3 14.7 | 445 |
| 76 | 10.46, 3.68 | 5.34, 3.71 | 5.73, 1.83 | 29.6 21.3 18.3 | 541 |
| 80 | 10.92, 9.22 | 6.76, 4.24 | 7.25, 2.68 | 36.6 24.6 22.9 | 861 |
| 84 | 1.73, 7.82 | 4.02, 3.37 | 6.56, 3.96 | 34.2 18.4 23.8 | 1160 |
| 88 | 2.85, 4.74 | 6.38, 2.43 | 6.89, 3.47 | 22.9 20.7 23.4 | 837 |
| 92 | 3.22, 4.66 | 7.11, 5.15 | 8.32, 5.69 | 22.5 26.9 29.2 | 1139 |
| 96 | 3.59, 4.42 | 5.25, 4.15 | 4.65, 9.82 | 21.7 22.3 36.1 | 1464 |
| 100 | 3.09, 5.71 | 6.28, 3.33 | 2.49, 4.72 | 26.2 22.1 23.1 | 1316 |
| 104 | 2.33, 3.55 | 8.02, 4.56 | 4.97, 4.38 | 18.2 27.0 22.6 | 1161 |
| 108 | 3.84, 2.89 | 9.14, 5.00 | 5.86, 7.09 | 16.5 29.2 30.0 | 1261 |
| 112 | 5.13, 4.82 | 12.24, 9.96 | 2.39, 7.73 | 23.9 38.3 33.0 | 1875 |
| 116 | 1.63, 7.52 | 1.38, 17.45 | 2.37, 5.97 | 33.6 50.1 27.8 | 2918 |
| 120 | -0.86, 4.69 | -1.03, 11.02 | 1.04, 6.93 | 34.7 45.9 33.2 | 2948 |
| 124 | 0.38, 2.51 | -1.73, 9.75 | 0.21, 5.30 | 18.8 45.9 31.0 | 2620 |
| 128 | 0.90, 2.29 | -4.40, 7.08 | 0.70, 4.81 | 14.4 53.8 27.5 | 2600 |
| 132 | 1.01, 2.15 | -3.40, 3.78 | 0.35, 3.59 | 12.9 53.6 24.2 | 2300 |
| 136 | 1.50, 1.68 | -1.88, 2.69 | 1.83, 3.82 | 8.5 43.8 20.1 | 1888 |
| 140 | 1.87, 2.40 | -0.61, 2.54 | 1.31, 6.38 | 12.6 28.7 31.0 | 2138 |
| 144 | 0.46, 1.78 | -1.11, 3.03 | -3.08, 4.24 | 13.9 34.5 50.0 | 2618 |
| 148 | 1.03, 0.98 | -0.99, 2.20 | -1.77, 1.64 | 4.5 33.9 50.2 | 1978 |
| 152 | 1.44, 0.72 | -0.90, 1.37 | -0.67, 0.93 | 2.7 36.9 37.3 | 1508 |
| 156 | 1.55, 0.79 | -0.06, 1.00 | 0.14, 0.83 | 3.3 18.8 13.7 | 1069 |
| 160 | 1.71, 0.43 | 0.48, 1.06 | 0.46, 0.90 | 2.4 8.8 7.9 | 853 |
| 164 | 2.02, 0.41 | 0.38, 1.48 | 0.57, 0.80 | 3.5 12.7 5.8 | 928 |
| 168 | 2.07, 0.39 | 0.40, 0.99 | 0.77, 0.57 | 3.6 9.4 2.6 | 718 |
| 172 | 2.25, 0.35 | 0.48, 1.09 | 1.08, 0.44 | 4.3 9.0 1.1 | 662 |
| 176 | 2.21, 0.36 | 0.33, 0.73 | 1.36, 0.49 | 4.1 9.1 1.6 | 601 |
| 180 | 2.31, 0.19 | 0.62, 0.34 | 1.31, 0.75 | 4.4 2.4 2.8 | 444 |
| 184 | 2.45, 0.12 | 0.92, 0.21 | 1.19, 0.37 | 4.9 0.3 0.9 | 241 |
| 188 | 2.58, 0.09 | 1.15, 0.15 | 1.42, 0.19 | 5.4 0.2 0.9 | 139 |
| 192 | 2.68, 0.07 | 1.33, 0.12 | 1.61, 0.13 | 5.9 0.6 1.5 | 99.9 |
| 196 | 2.77, 0.06 | 1.48, 0.10 | 1.76, 0.10 | 6.2 1.0 2.0 | 79.8 |
| 200 | 2.85, 0.06 | 1.61, 0.08 | 1.89, 0.08 | 6.6 1.4 2.5 | 67.3 |
| 204 | 2.92, 0.05 | 1.72, 0.07 | 2.00, 0.07 | 6.9 1.8 2.9 | 58.8 |
| 208 | 2.98, 0.05 | 1.82, 0.07 | 2.09, 0.06 | 7.1 2.2 3.3 | 52.6 |
| 212 | 3.04, 0.05 | 1.91, 0.06 | 2.17, 0.06 | 7.4 2.6 3.7 | 48.0 |
| 216 | 3.10, 0.04 | 1.99, 0.05 | 2.25, 0.05 | 7.6 2.9 4.0 | 44.5 |
| 220 | 3.15, 0.04 | 2.06, 0.05 | 2.32, 0.05 | 7.8 3.2 4.3 | 41.8 |
| 224 | 3.21, 0.04 | 2.13, 0.05 | 2.39, 0.05 | 8.0 3.5 4.6 | 39.8 |
| 228 | 3.26, 0.04 | 2.19, 0.04 | 2.45, 0.04 | 8.2 3.8 4.8 | 38.4 |
| 232 | 3.30, 0.04 | 2.25, 0.04 | 2.51, 0.04 | 8.4 4.0 5.1 | 37.5 |
| 236 | 3.35, 0.04 | 2.31, 0.04 | 2.56, 0.04 | 8.6 4.2 5.3 | 37.2 |
| 240 | 3.40, 0.04 | 2.36, 0.04 | 2.62, 0.04 | 8.8 4.5 5.6 | 37.6 |
| 244 | 3.45, 0.05 | 2.41, 0.04 | 2.67, 0.05 | 9.0 4.7 5.8 | 38.8 |
| 248 | 3.50, 0.05 | 2.45, 0.04 | 2.73, 0.05 | 9.2 4.9 6.0 | 41.4 |
| 252 | 3.55, 0.05 | 2.50, 0.04 | 2.79, 0.06 | 9.4 5.1 6.3 | 46.6 |
| 256 | 3.61, 0.06 | 2.55, 0.04 | 2.85, 0.08 | 9.6 5.3 6.6 | 58.3 |
| 260 | 3.67, 0.08 | 2.59, 0.06 | 2.92, 0.15 | 9.9 5.5 6.9 | 89.9 |
| 264 | 3.72, 0.11 | 2.61, 0.10 | 2.88, 0.28 | 10.1 5.6 6.8 | 155 |
| 268 | 3.75, 0.13 | 2.61, 0.08 | 2.77, 0.19 | 10.2 5.5 6.3 | 127 |
| 272 | 3.78, 0.13 | 2.64, 0.06 | 2.83, 0.12 | 10.3 5.7 6.5 | 96.0 |
| 276 | 3.85, 0.11 | 2.68, 0.04 | 2.89, 0.10 | 10.6 5.8 6.7 | 82.7 |
| 280 | 3.93, 0.12 | 2.72, 0.04 | 2.95, 0.08 | 10.9 6.0 7.0 | 78.2 |
| 284 | 4.02, 0.13 | 2.76, 0.04 | 3.02, 0.08 | 11.2 6.2 7.3 | 80.5 |
| 288 | 4.13, 0.15 | 2.81, 0.04 | 3.08, 0.10 | 11.6 6.4 7.5 | 91.9 |
| 292 | 4.26, 0.18 | 2.85, 0.04 | 3.14, 0.10 | 12.1 6.6 7.8 | 104 |
| 296 | 4.41, 0.24 | 2.90, 0.05 | 3.23, 0.11 | 12.6 6.8 8.1 | 127 |
| 300 | 4.59, 0.30 | 2.95, 0.06 | 3.33, 0.15 | 13.3 7.0 8.5 | 162 |
| 304 | 4.83, 0.41 | 3.00, 0.07 | 3.44, 0.20 | 14.1 7.2 9.0 | 212 |
| 308 | 5.17, 0.60 | 3.07, 0.09 | 3.61, 0.28 | 15.3 7.5 9.7 | 299 |
| 312 | 5.64, 1.02 | 3.16, 0.12 | 3.83, 0.48 | 17.1 7.8 10.7 | 486 |
| 316 | 6.15, 2.08 | 3.26, 0.18 | 4.06, 0.98 | 19.7 8.3 12.1 | 931 |
| 320 | 5.27, 4.09 | 3.40, 0.28 | 3.60, 1.93 | 22.2 8.9 12.9 | 1883 |
| 324 | 3.02, 3.61 | 3.57, 0.49 | 2.47, 1.62 | 18.4 9.7 9.1 | 2090 |
| 328 | 2.80, 2.67 | 3.69, 1.02 | 2.37, 1.03 | 14.3 10.9 6.5 | 1814 |
| 332 | 2.81, 2.47 | 3.06, 1.69 | 2.51, 0.77 | 13.4 10.8 6.2 | 1931 |
| 336 | 2.67, 2.33 | 2.18, 1.40 | 2.69, 0.74 | 12.6 7.5 6.7 | 1879 |
| 340 | 2.41, 2.22 | 2.01, 0.74 | 2.64, 0.84 | 11.8 4.3 6.8 | 1669 |
| 344 | 2.52, 1.89 | 2.21, 0.43 | 2.66, 0.76 | 10.4 4.2 6.7 | 1350 |
| 348 | 2.62, 2.49 | 2.36, 0.38 | 2.71, 1.02 | 13.3 4.8 7.6 | 1652 |
| 352 | 1.24, 2.58 | 2.36, 0.36 | 2.17, 1.11 | 14.9 4.7 6.2 | 2041 |
| 356 | 0.89, 1.35 | 2.38, 0.28 | 1.98, 0.67 | 7.8 4.7 4.0 | 1386 |
| 360 | 1.24, 0.71 | 2.39, 0.24 | 2.05, 0.40 | 2.5 4.7 3.6 | 788 |
| 364 | 1.57, 0.43 | 2.41, 0.15 | 2.16, 0.24 | 1.9 4.7 3.7 | 460 |
| 368 | 1.81, 0.29 | 2.47, 0.09 | 2.27, 0.15 | 2.4 5.0 4.1 | 289 |
| 372 | 2.00, 0.21 | 2.52, 0.06 | 2.36, 0.11 | 3.1 5.2 4.5 | 202 |
| 376 | 2.14, 0.16 | 2.57, 0.05 | 2.43, 0.08 | 3.6 5.4 4.8 | 151 |
| 380 | 2.26, 0.13 | 2.61, 0.04 | 2.49, 0.06 | 4.1 5.5 5.0 | 119 |
| 384 | 2.35, 0.11 | 2.64, 0.03 | 2.53, 0.05 | 4.5 5.7 5.2 | 96.9 |
| 388 | 2.43, 0.09 | 2.66, 0.03 | 2.57, 0.04 | 4.8 5.8 5.4 | 81.0 |
| 392 | 2.50, 0.08 | 2.69, 0.02 | 2.61, 0.04 | 5.1 5.9 5.5 | 69.1 |
| 396 | 2.56, 0.06 | 2.71, 0.02 | 2.64, 0.03 | 5.3 6.0 5.7 | 60.0 |
| 400 | 2.61, 0.06 | 2.73, 0.02 | 2.66, 0.03 | 5.5 6.0 5.8 | 52.7 |
| 404 | 2.65, 0.05 | 2.74, 0.02 | 2.69, 0.02 | 5.7 6.1 5.9 | 46.8 |
| 408 | 2.69, 0.04 | 2.76, 0.01 | 2.71, 0.02 | 5.9 6.2 6.0 | 42.0 |
| 412 | 2.73, 0.04 | 2.77, 0.01 | 2.73, 0.02 | 6.0 6.2 6.0 | 38.0 |
| 416 | 2.76, 0.04 | 2.79, 0.01 | 2.75, 0.02 | 6.2 6.3 6.1 | 34.6 |
| 420 | 2.79, 0.03 | 2.80, 0.01 | 2.76, 0.02 | 6.3 6.3 6.2 | 31.7 |
| 424 | 2.82, 0.03 | 2.81, 0.01 | 2.78, 0.01 | 6.4 6.4 6.2 | 29.2 |

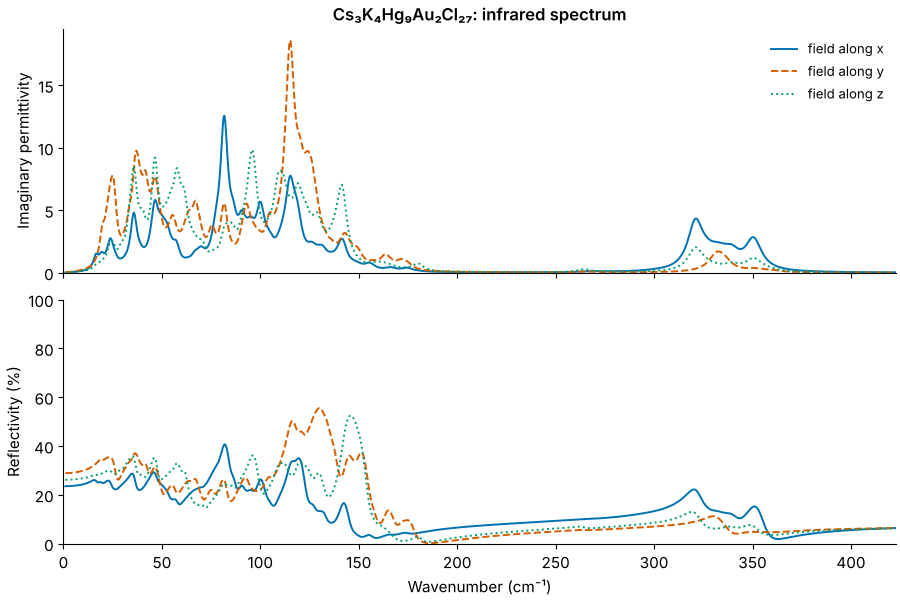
The imaginary permittivity (top) and the reflectivity at normal incidence (bottom) of ordering F1-4 (P1), for light polarised along each Cartesian axis. Each line has an assumed width of 3 cm⁻¹ plus 2% of its frequency.

Without damping, the widest bands of negative permittivity are 351–356 cm⁻¹ along x; 150–155 cm⁻¹ along y; 142–154 cm⁻¹ along z.

#### Error bars

The whole strength is 4099 ± 488 km/mol per formula unit. Worked out again, it changes by 488.0 with the Born charges raised by the program's estimate of their error.

The error bars are numerical, and rounded up. They leave out the functional's own error, which is usually the larger, and all effects of temperature.

### The polymorph's average

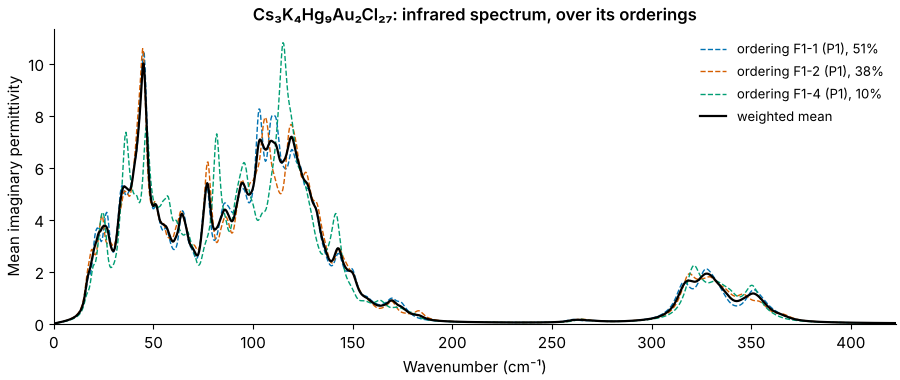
The infrared spectrum of each ordering that was calculated, with the share of the polymorph that it stands for at 300 K, and their mean, weighted by those shares alone. Real disorder would also widen the lines.

### Limits

Widths are assumed. Overtones, combinations, free carriers and the shifts that a powder's grains cause are left out.

## Raman spectrum: polymorph F1 of Cs3K4Hg9Au2Cl27

Polymorph F1 of Cs3K4Hg9Au2Cl27 has several orderings, and each that is calculated stands for those nearest to it. At 300 K, ordering F1-1 (P1) stands for 51%, ordering F1-2 (P1) stands for 38% and ordering F1-4 (P1) stands for 10% of the polymorph.

### Ordering F1-1 (P1)

#### The Raman tensors

A vibration scatters light if it changes the polarisability. The modes are from r²SCAN+rVV10. Third-order perturbation theory in r²SCAN, in our DFT code, gives how a shift of each atom changes the cell's polarisability. It bounds its own error by the change between its k-meshes and by a sum rule.

It returned these slopes of the polarisability in Å², for a shift of each atom along each axis, and 0.346 Å² as the bound on any one's error. They were then made to sum to zero over the atoms, and averaged over the symmetry.

| Atom | Shift | xx | yy | zz | yz | xz | xy |
| --- | --- | --- | --- | --- | --- | --- | --- |
| Cl1 | x | 1.1757 | -0.0666 | 0.9728 | -0.4216 | -1.2442 | 0.8899 |
| Cl1 | y | 0.8891 | 3.6453 | 0.8532 | 0.1239 | 0.5677 | 0.4365 |
| Cl1 | z | -1.4160 | 0.8631 | -1.8052 | 1.6803 | 0.5086 | -0.8561 |
| Cl2 | x | -0.1622 | -0.1566 | -0.0989 | 0.0251 | -0.2435 | 0.0624 |
| Cl2 | y | 0.0311 | 0.2259 | -0.3459 | 0.4806 | 0.0937 | -0.2686 |
| Cl2 | z | -0.0247 | 0.8537 | 0.2816 | -0.0215 | 0.1679 | 0.0632 |
| Cl3 | x | 3.7770 | 0.1491 | 2.6086 | -0.6666 | -0.5075 | 2.0233 |
| Cl3 | y | 2.0079 | 8.4858 | 1.5362 | -1.2076 | -0.8082 | 0.6803 |
| Cl3 | z | -0.8001 | -1.4604 | -3.3148 | 2.4831 | 3.2346 | -1.4993 |
| Cl4 | x | -11.1140 | -5.8305 | -8.0287 | -1.9469 | -1.6401 | -0.8964 |
| Cl4 | y | -2.2654 | -1.4490 | 0.4425 | -2.1475 | -0.0056 | -2.5258 |
| Cl4 | z | -6.8391 | -4.1372 | -9.4598 | -0.0622 | -4.1342 | 0.5179 |
| Cl5 | x | -16.2893 | -6.8129 | -7.9601 | -1.1672 | -3.3191 | -0.8045 |
| Cl5 | y | -2.5502 | -0.2224 | 0.2583 | -1.6957 | 0.7484 | -2.9727 |
| Cl5 | z | -6.9114 | -4.2351 | -6.3525 | -0.8192 | -1.7073 | 1.3357 |
| Cl6 | x | 4.1337 | -0.7458 | 2.4402 | -0.0367 | 0.5682 | 1.9070 |
| Cl6 | y | 1.5910 | 6.4742 | 1.0884 | -0.4631 | -0.1295 | 0.4007 |
| Cl6 | z | 0.5830 | -0.4244 | -2.5685 | 2.1104 | 2.6755 | -0.5647 |
| Cl7 | x | 11.5944 | 7.3636 | 6.2336 | 1.8171 | 1.1397 | 0.1175 |
| Cl7 | y | 1.4995 | 1.2233 | 0.7854 | 2.1127 | 0.8137 | 2.5362 |
| Cl7 | z | 5.3646 | 4.5082 | 7.0942 | 0.8173 | 2.1885 | 0.1125 |
| Cl8 | x | 13.6544 | 5.2429 | 5.9206 | 1.4136 | 4.3701 | 3.8220 |
| Cl8 | y | 5.2301 | 5.3151 | 3.6034 | 1.3938 | 0.8202 | 2.7462 |
| Cl8 | z | 7.3118 | 3.7342 | 7.1732 | 1.6461 | 2.2637 | 1.7234 |
| Cl9 | x | 12.8467 | 4.2404 | 6.0461 | 0.8268 | 3.7598 | 2.9491 |
| Cl9 | y | 3.8686 | 4.6704 | 2.9796 | 1.7936 | 0.0082 | 2.5860 |
| Cl9 | z | 8.5023 | 3.8951 | 7.8346 | 1.4918 | 2.4349 | 1.5023 |
| Cl10 | x | -13.7461 | -4.6699 | -6.2051 | -1.1389 | -3.4562 | -4.1572 |
| Cl10 | y | -5.5444 | -6.3160 | -3.7673 | -0.7569 | -0.4941 | -2.9166 |
| Cl10 | z | -7.6498 | -3.0017 | -7.5274 | -1.9040 | -3.1480 | -1.7816 |
| Cl11 | x | -12.8001 | -4.7456 | -6.2504 | -1.0962 | -3.1862 | -3.1142 |
| Cl11 | y | -4.4548 | -4.2029 | -3.1750 | -1.2266 | -0.3570 | -2.5129 |
| Cl11 | z | -6.8188 | -3.4779 | -7.3608 | -1.5417 | -2.7349 | -1.2714 |
| Cl12 | x | -1.1549 | 0.7855 | -1.2270 | 0.0463 | 1.1064 | -0.6295 |
| Cl12 | y | -0.7252 | -3.1716 | -0.1651 | -0.1179 | -1.0616 | 0.0781 |
| Cl12 | z | 1.0441 | -0.9593 | 1.9896 | -0.9812 | -0.7381 | 0.2856 |
| Cl13 | x | -14.7404 | -5.8944 | -6.6253 | -1.4567 | -2.9284 | -1.9553 |
| Cl13 | y | -2.7387 | -1.5239 | -0.8706 | -2.4069 | 0.5429 | -2.4793 |
| Cl13 | z | -5.0683 | -4.2359 | -6.2921 | -1.1025 | -1.4708 | 0.3510 |
| Cl14 | x | -14.8028 | -8.9185 | -6.8334 | -1.7830 | -3.1974 | -2.2110 |
| Cl14 | y | -2.2635 | -3.5235 | -1.8709 | -0.3134 | -0.3977 | -3.1710 |
| Cl14 | z | -4.3733 | -1.3306 | -2.2183 | -1.6952 | -3.4393 | -0.7356 |
| Cl15 | x | -12.9203 | -6.6762 | -5.8859 | -1.6116 | -2.9603 | -1.2520 |
| Cl15 | y | -1.9873 | -1.3352 | -0.3901 | -1.7593 | -0.0296 | -2.2582 |
| Cl15 | z | -4.0242 | -5.0180 | -6.0477 | -1.0807 | -2.3749 | 0.1713 |
| Cl16 | x | 15.7036 | 8.5852 | 6.9829 | 2.0477 | 3.0875 | 3.1541 |
| Cl16 | y | 3.0676 | 2.3911 | 1.2514 | 0.4791 | 0.7109 | 2.8611 |
| Cl16 | z | 4.2759 | 1.5817 | 3.1133 | 1.1942 | 4.2279 | 1.0303 |
| Cl17 | x | 12.2414 | 7.8589 | 7.6633 | 2.0807 | 3.8792 | 0.9793 |
| Cl17 | y | 0.9621 | -0.3138 | -0.9821 | 1.4393 | 0.2488 | 2.0557 |
| Cl17 | z | 6.7439 | 4.1814 | 8.3604 | 0.1526 | 4.5393 | -0.0145 |
| Cl18 | x | 12.1346 | 6.2044 | 8.3494 | 2.7467 | 2.5761 | 1.4391 |
| Cl18 | y | 3.1630 | 1.9984 | 0.0868 | 2.3513 | 1.2660 | 3.3098 |
| Cl18 | z | 7.5053 | 3.9052 | 8.5235 | 0.2845 | 4.0484 | 0.5368 |
| Cl19 | x | -0.9397 | 0.3140 | -1.4452 | 0.3148 | 1.9000 | -0.2862 |
| Cl19 | y | -1.0671 | -2.1340 | -0.4860 | -1.2014 | 0.1933 | 0.4617 |
| Cl19 | z | 1.6061 | -3.0621 | 1.2808 | -1.5723 | -0.4273 | 0.8521 |
| Cl20 | x | -4.5101 | 0.0431 | -2.3650 | 0.0270 | 0.2235 | -2.0996 |
| Cl20 | y | -2.3311 | -7.4104 | -1.3606 | 0.8259 | 0.5673 | -0.4766 |
| Cl20 | z | 0.2898 | 1.5448 | 2.2069 | -1.9508 | -2.7118 | 0.8840 |
| Cl21 | x | 0.1455 | -1.5865 | 0.3238 | -0.8590 | -0.5891 | 1.1553 |
| Cl21 | y | 2.1101 | 3.1430 | 2.0124 | 0.8794 | -0.7122 | -0.5888 |
| Cl21 | z | -0.8891 | 1.5433 | -1.0465 | 1.7431 | 0.3939 | -0.8503 |
| Cl22 | x | -13.9454 | -6.6784 | -7.5343 | -1.9779 | -5.6848 | -1.6736 |
| Cl22 | y | -1.2902 | -0.5196 | 0.2146 | -1.8157 | -0.8305 | -1.9413 |
| Cl22 | z | -7.4409 | -4.0273 | -8.3638 | -0.3294 | -4.4706 | -0.7938 |
| Cl23 | x | -12.6881 | -7.2432 | -7.4147 | -2.5282 | -1.8673 | -0.7576 |
| Cl23 | y | -2.8871 | -1.9860 | -0.7501 | -2.7424 | -1.4232 | -3.1999 |
| Cl23 | z | -7.1600 | -4.9502 | -7.8318 | -0.4661 | -3.0223 | -0.5830 |
| Cl24 | x | -3.9545 | 0.8951 | -2.3929 | 0.2449 | -0.3229 | -1.9657 |
| Cl24 | y | -1.6844 | -7.1605 | -1.2274 | 0.5531 | 0.3791 | -0.2795 |
| Cl24 | z | -0.4095 | 0.5549 | 3.3924 | -2.4057 | -2.6256 | 0.8587 |
| Cl25 | x | 14.1095 | 6.4456 | 8.0709 | 1.0734 | 2.4529 | 0.0736 |
| Cl25 | y | 0.8983 | -0.3228 | -1.2323 | 1.8275 | -1.1026 | 2.6568 |
| Cl25 | z | 6.8187 | 4.5470 | 6.4182 | 0.6829 | 1.2179 | -1.5090 |
| Cl26 | x | 14.1372 | 5.3272 | 5.8961 | 1.3381 | 2.4284 | 1.4171 |
| Cl26 | y | 2.6238 | 1.0667 | 1.1085 | 1.8814 | -0.2974 | 2.3662 |
| Cl26 | z | 4.7411 | 4.0924 | 7.1582 | 1.2168 | 1.0855 | -0.3559 |
| Cl27 | x | 14.4403 | 6.2874 | 6.0845 | 1.1561 | 3.7724 | 2.1080 |
| Cl27 | y | 2.7455 | 0.7642 | 0.4211 | 1.4674 | 0.0557 | 3.0213 |
| Cl27 | z | 4.7026 | 3.9560 | 5.1013 | 0.7255 | 2.8918 | -0.0548 |
| K1 | x | 0.7875 | 0.0500 | 0.3041 | -0.0430 | 0.5646 | -0.1264 |
| K1 | y | -0.3021 | 0.5620 | 0.5361 | -0.1313 | -0.0891 | -0.2133 |
| K1 | z | 0.3674 | -0.4974 | -0.0099 | 0.2443 | 0.6355 | 0.4577 |
| K2 | x | 0.9833 | 0.5122 | 0.8509 | -0.0242 | -0.0986 | -0.2557 |
| K2 | y | -0.2041 | -0.1150 | 0.5932 | -0.2490 | 0.0148 | -0.2480 |
| K2 | z | -0.1238 | 0.2555 | 0.6100 | 0.4394 | 0.0923 | -0.0989 |
| K3 | x | -0.9148 | -0.3169 | -0.4030 | 0.0717 | -0.5033 | 0.0573 |
| K3 | y | 0.1312 | -0.4608 | -0.3700 | 0.2437 | 0.0998 | 0.1070 |
| K3 | z | -0.3129 | 0.3535 | -0.2153 | -0.1702 | -0.5402 | -0.3840 |
| K4 | x | 1.0067 | -0.0973 | 0.3645 | -0.1657 | 0.3862 | -0.1726 |
| K4 | y | -0.1243 | 0.8093 | 0.7685 | -0.1417 | -0.0789 | -0.2601 |
| K4 | z | 0.1004 | -0.4123 | 0.1673 | 0.3288 | 0.4880 | 0.2344 |
| Cs1 | x | 0.0946 | -0.1835 | 0.1535 | -0.0882 | -0.2944 | -0.3420 |
| Cs1 | y | -0.4299 | -0.1976 | 0.4938 | 0.2995 | -0.1037 | -0.0543 |
| Cs1 | z | -0.0297 | 0.3105 | -0.1591 | 0.4723 | 0.0076 | -0.0082 |
| Cs2 | x | -0.0943 | 0.1518 | -0.1875 | 0.1288 | 0.0376 | 0.2125 |
| Cs2 | y | 0.5549 | 0.0422 | -0.3348 | -0.3308 | 0.2725 | 0.0391 |
| Cs2 | z | -0.0114 | -0.2038 | 0.3651 | -0.2630 | -0.0742 | 0.0454 |
| Cs3 | x | -0.8906 | 0.3560 | -0.3144 | 0.1279 | -0.3951 | 0.5289 |
| Cs3 | y | 0.3463 | -0.7309 | -1.2183 | 0.4933 | -0.0828 | 0.7275 |
| Cs3 | z | -0.1016 | 0.6975 | -0.0607 | -0.6395 | -0.6284 | -0.4446 |
| Au1 | x | -0.7593 | 0.2821 | -1.2144 | -0.4179 | 0.8846 | 0.5739 |
| Au1 | y | 0.3488 | -0.3511 | 0.0002 | -0.9600 | -0.2496 | 0.6629 |
| Au1 | z | -0.0210 | -1.1180 | -0.2366 | 0.1100 | -0.0577 | 0.0665 |
| Au2 | x | 0.3638 | -0.1907 | 1.3455 | 0.6060 | 0.0143 | -0.1651 |
| Au2 | y | 0.3616 | 0.1223 | -0.4348 | 0.3194 | 0.0428 | -0.5878 |
| Au2 | z | 0.9257 | 0.6015 | -0.0017 | -0.1458 | 0.0669 | -0.2647 |
| Hg1 | x | 0.5025 | -0.9028 | 0.6389 | 0.3820 | -0.4600 | -0.1131 |
| Hg1 | y | 0.0766 | 2.2067 | -0.1189 | -0.0998 | 0.5211 | 0.0028 |
| Hg1 | z | -0.4404 | -0.1279 | -0.5742 | -0.5114 | 0.3341 | 0.2804 |
| Hg2 | x | -1.3597 | -1.8874 | -0.5741 | -3.8640 | 1.8190 | 2.6369 |
| Hg2 | y | 3.3492 | -6.4194 | 6.5411 | 0.5208 | -4.6305 | 1.0616 |
| Hg2 | z | 2.3157 | 3.5564 | 1.3705 | 5.6456 | -0.6390 | -4.1505 |
| Hg3 | x | 0.4975 | 1.8951 | -0.0273 | 1.3552 | 0.8295 | -1.0535 |
| Hg3 | y | -1.4146 | 1.1031 | -2.7884 | -0.8500 | 1.6599 | 0.2662 |
| Hg3 | z | 0.6668 | -3.0219 | 1.3969 | -1.9540 | -0.2163 | 1.5837 |
| Hg4 | x | -0.1796 | -2.0359 | -0.1346 | -0.7419 | -0.7925 | 0.6858 |
| Hg4 | y | 1.2682 | -0.6313 | 2.1457 | 1.4170 | -0.9820 | -0.6260 |
| Hg4 | z | -0.4680 | 3.4683 | -0.4648 | 1.3501 | 0.2478 | -0.7355 |
| Hg5 | x | -0.3192 | 0.0752 | 0.0250 | -0.0968 | -0.1151 | 0.0265 |
| Hg5 | y | 0.5112 | 0.9047 | 0.2340 | -0.2449 | -0.0728 | -0.3887 |
| Hg5 | z | 0.1830 | -0.3491 | -0.3648 | -0.1168 | -0.1146 | -0.0766 |
| Hg6 | x | 0.5932 | -0.0949 | 0.4915 | -0.0934 | -0.1947 | 0.4252 |
| Hg6 | y | 0.4089 | -0.6327 | 0.1806 | 0.0028 | -0.2808 | -0.3376 |
| Hg6 | z | -0.5812 | 0.3148 | -0.1938 | 0.0759 | 0.0811 | -0.0894 |
| Hg7 | x | 2.0180 | 2.2686 | 1.9351 | 3.4686 | -1.2901 | -3.0145 |
| Hg7 | y | -3.8172 | 3.6716 | -7.1184 | -0.8291 | 4.1213 | -0.1301 |
| Hg7 | z | -1.4727 | -3.8871 | -1.5142 | -5.2879 | 1.2625 | 3.4522 |
| Hg8 | x | 3.2535 | 2.3485 | 1.1012 | 3.9806 | -1.5637 | -2.7263 |
| Hg8 | y | -3.2959 | 6.3115 | -5.8598 | -0.0952 | 4.6943 | -0.3787 |
| Hg8 | z | -2.1164 | -3.2593 | -1.4051 | -4.8991 | 1.4198 | 4.0942 |
| Hg9 | x | -1.9092 | -1.9476 | -1.6809 | -3.0537 | 1.0546 | 2.5273 |
| Hg9 | y | 3.3324 | -4.0060 | 6.7320 | 0.8811 | -4.2229 | -0.2478 |
| Hg9 | z | 1.4558 | 3.8777 | 1.5512 | 5.0254 | -1.2388 | -3.3169 |

Summing over the atoms with a mode's eigenvector, over the roots of the masses, gives its Raman tensor, in Å²/√amu. A degenerate mode has one for each partner.

| cm⁻¹ | Symmetry | xx | yy | zz | yz | xz | xy |
| --- | --- | --- | --- | --- | --- | --- | --- |
| 17.2 | A | -0.144 | 0.014 | 0.034 | -0.075 | 0.031 | -0.006 |
| 19.8 | A | -0.028 | 0.044 | -0.061 | 0.016 | -0.057 | 0.108 |
| 20.5 | A | 0.096 | 0.060 | -0.062 | 0.049 | 0.045 | 0.054 |
| 20.8 | A | 0.083 | 0.078 | -0.031 | 0.022 | -0.038 | 0.014 |
| 22.4 | A | -0.131 | -0.081 | 0.081 | -0.050 | 0.037 | -0.036 |
| 24.8 | A | -0.005 | 0.222 | -0.230 | 0.029 | 0.068 | 0.054 |
| 25.9 | A | 0.019 | -0.092 | -0.075 | 0.045 | 0.011 | 0.057 |
| 27.0 | A | -0.039 | -0.112 | -0.017 | 0.009 | -0.025 | -0.006 |
| 27.5 | A | -0.157 | -0.165 | 0.118 | -0.023 | 0.066 | -0.200 |
| 28.0 | A | -0.030 | -0.142 | 0.109 | 0.048 | -0.172 | 0.030 |
| 29.2 | A | -0.012 | 0.162 | -0.122 | 0.053 | -0.110 | 0.135 |
| 31.5 | A | 0.076 | -0.132 | 0.084 | 0.043 | 0.011 | 0.046 |
| 32.8 | A | -0.123 | -0.043 | 0.180 | -0.069 | 0.078 | -0.268 |
| 33.4 | A | 0.054 | 0.062 | -0.052 | 0.019 | 0.004 | 0.105 |
| 34.4 | A | -0.080 | 0.145 | -0.049 | 0.012 | 0.021 | 0.023 |
| 35.4 | A | -0.214 | -0.201 | 0.300 | -0.184 | 0.039 | -0.344 |
| 36.7 | A | -0.131 | -0.017 | 0.121 | 0.007 | 0.022 | -0.107 |
| 37.3 | A | 0.077 | 0.182 | -0.356 | 0.069 | 0.039 | 0.365 |
| 38.3 | A | 0.011 | 0.033 | -0.016 | 0.029 | -0.027 | -0.002 |
| 39.0 | A | -0.067 | 0.343 | -0.266 | 0.079 | 0.068 | 0.130 |
| 40.3 | A | 0.153 | -0.182 | 0.224 | 0.033 | -0.121 | -0.033 |
| 40.5 | A | -0.160 | 0.280 | -0.130 | 0.153 | 0.243 | -0.260 |
| 41.0 | A | 0.052 | -0.541 | 0.417 | -0.189 | -0.058 | -0.149 |
| 42.3 | A | -0.127 | 0.380 | -0.350 | 0.105 | 0.308 | -0.328 |
| 43.0 | A | 0.065 | -0.154 | 0.123 | -0.010 | -0.224 | 0.337 |
| 44.1 | A | 0.009 | -0.013 | 0.064 | 0.165 | 0.097 | -0.062 |
| 44.6 | A | 0.250 | -0.025 | -0.012 | 0.148 | -0.249 | 0.106 |
| 45.4 | A | 0.091 | 0.040 | -0.052 | 0.068 | -0.091 | 0.186 |
| 46.8 | A | 0.266 | -0.080 | -0.214 | 0.075 | -0.043 | 0.177 |
| 47.9 | A | -0.449 | 0.055 | 0.183 | -0.219 | 0.162 | -0.244 |
| 48.8 | A | 0.132 | -0.079 | -0.292 | -0.112 | 0.130 | 0.244 |
| 49.5 | A | 0.341 | -0.126 | -0.236 | 0.195 | -0.162 | 0.502 |
| 51.5 | A | -0.268 | 0.284 | -0.203 | 0.127 | 0.096 | -0.189 |
| 52.1 | A | 0.112 | -0.018 | -0.122 | 0.054 | 0.094 | -0.145 |
| 52.7 | A | -0.293 | -0.154 | -0.109 | -0.378 | 0.326 | -0.013 |
| 54.0 | A | 0.359 | -0.071 | 0.068 | 0.079 | -0.084 | 0.050 |
| 54.6 | A | -0.088 | 0.116 | -0.115 | 0.308 | -0.015 | -0.144 |
| 56.4 | A | -0.205 | 0.111 | -0.211 | -0.087 | 0.182 | -0.045 |
| 57.2 | A | -0.067 | 0.240 | -0.045 | 0.173 | -0.103 | 0.117 |
| 58.8 | A | -0.508 | -0.293 | 0.006 | -0.618 | 0.192 | -0.092 |
| 59.2 | A | 0.334 | -0.011 | 0.233 | 0.215 | -0.194 | -0.041 |
| 60.8 | A | -0.060 | -0.156 | -0.113 | -0.094 | 0.148 | 0.134 |
| 63.9 | A | 0.230 | -0.300 | 0.416 | -0.160 | -0.294 | 0.057 |
| 64.8 | A | 0.190 | -0.341 | -0.158 | -0.212 | -0.193 | 0.337 |
| 65.7 | A | -0.225 | 0.037 | -0.469 | 0.056 | 0.270 | -0.028 |
| 66.9 | A | 0.430 | -0.007 | 0.095 | 0.004 | 0.022 | 0.201 |
| 68.7 | A | 0.060 | 0.374 | -0.198 | 0.431 | 0.057 | 0.009 |
| 70.0 | A | 0.137 | -0.170 | -0.234 | -0.119 | -0.021 | -0.093 |
| 71.4 | A | -0.355 | -0.314 | -0.034 | -0.061 | 0.030 | -0.226 |
| 75.1 | A | -0.163 | -0.215 | 0.203 | -0.118 | -0.079 | 0.029 |
| 76.0 | A | -0.017 | -0.135 | 0.351 | -0.177 | 0.000 | -0.105 |
| 77.2 | A | -0.100 | 0.104 | -0.181 | 0.058 | -0.046 | -0.053 |
| 81.3 | A | 0.264 | 0.273 | 0.158 | -0.122 | -0.193 | 0.283 |
| 83.5 | A | 0.065 | -0.762 | 0.229 | -0.124 | -0.220 | -0.221 |
| 85.4 | A | 0.252 | 0.213 | -0.002 | 0.167 | 0.289 | -0.261 |
| 86.5 | A | -0.146 | 0.015 | -0.273 | 0.056 | 0.100 | 0.081 |
| 87.8 | A | -0.130 | -0.183 | 0.330 | 0.247 | 0.264 | -0.525 |
| 87.9 | A | -0.101 | 0.242 | -0.285 | -0.070 | -0.097 | 0.136 |
| 89.4 | A | 0.112 | 0.182 | 0.078 | 0.175 | -0.083 | -0.169 |
| 91.4 | A | 0.223 | 0.419 | 0.039 | 0.047 | -0.349 | 0.186 |
| 92.8 | A | -0.145 | 0.398 | 0.048 | -0.229 | -0.165 | -0.116 |
| 93.7 | A | 0.056 | 0.056 | -0.193 | 0.109 | 0.176 | 0.000 |
| 95.8 | A | 0.078 | 0.314 | 0.280 | 0.101 | -0.097 | -0.192 |
| 96.0 | A | 0.150 | -0.296 | 0.230 | -0.154 | -0.175 | -0.211 |
| 98.4 | A | -0.016 | -0.351 | 0.376 | -0.207 | -0.309 | -0.081 |
| 99.4 | A | 0.073 | 0.281 | -0.197 | -0.211 | -0.521 | -0.032 |
| 102.8 | A | -0.368 | 0.460 | 0.076 | -0.161 | 0.077 | 0.029 |
| 103.1 | A | -0.385 | 0.413 | 0.127 | -0.147 | -0.098 | -0.168 |
| 104.3 | A | 0.369 | -0.360 | -0.201 | -0.201 | -0.034 | -0.190 |
| 104.9 | A | -0.792 | 0.613 | 0.285 | -0.056 | -0.221 | 0.028 |
| 108.8 | A | 0.406 | -0.274 | -0.178 | 0.019 | 0.127 | 0.041 |
| 109.4 | A | 0.180 | 0.394 | -0.240 | -0.123 | -0.032 | -0.139 |
| 111.0 | A | -0.545 | 0.134 | 0.572 | -0.012 | 0.055 | -0.120 |
| 111.8 | A | 0.461 | 0.194 | -0.089 | 0.215 | 0.059 | 0.090 |
| 113.1 | A | -0.324 | -0.138 | 0.488 | -0.098 | 0.051 | 0.098 |
| 115.2 | A | -0.147 | 0.014 | 0.049 | -0.119 | 0.135 | -0.232 |
| 115.5 | A | 0.098 | 0.682 | -0.521 | -0.118 | -0.086 | -0.621 |
| 116.7 | A | -0.430 | 0.266 | 0.303 | -0.270 | -0.284 | -0.335 |
| 119.4 | A | -0.170 | 0.555 | 0.035 | -0.090 | -0.281 | -0.371 |
| 121.5 | A | -0.049 | -0.113 | 0.036 | 0.022 | 0.424 | -0.268 |
| 122.3 | A | -0.184 | -0.070 | 0.205 | -0.235 | -0.363 | -0.306 |
| 123.8 | A | -0.200 | -0.015 | 0.217 | -0.302 | -0.121 | -0.232 |
| 124.5 | A | -0.168 | 0.298 | 0.087 | 0.346 | 0.042 | -0.078 |
| 127.6 | A | -0.112 | -0.296 | 0.028 | -0.221 | 0.223 | -0.382 |
| 128.8 | A | -0.110 | 0.036 | -0.051 | -0.194 | 0.156 | -0.332 |
| 129.9 | A | 0.152 | -0.410 | -0.105 | -0.069 | -0.060 | 0.327 |
| 131.2 | A | -0.063 | 0.101 | 0.079 | 0.074 | 0.081 | -0.065 |
| 132.0 | A | -0.095 | -0.245 | -0.111 | 0.007 | -0.067 | -0.114 |
| 134.9 | A | 0.025 | -0.071 | 0.154 | -0.040 | 0.116 | 0.009 |
| 136.7 | A | -0.253 | -0.012 | 0.328 | -0.135 | 0.014 | -0.283 |
| 137.9 | A | 0.010 | -0.094 | 0.077 | 0.012 | 0.258 | 0.018 |
| 138.1 | A | 0.094 | -0.281 | 0.408 | -0.307 | -0.141 | -0.071 |
| 139.9 | A | -0.159 | 0.127 | 0.191 | 0.202 | -0.084 | -0.013 |
| 142.5 | A | 0.006 | -0.008 | -0.043 | 0.203 | -0.314 | 0.155 |
| 142.9 | A | -0.138 | 0.165 | -0.266 | 0.175 | 0.222 | -0.088 |
| 144.1 | A | -0.099 | 0.067 | 0.221 | -0.233 | -0.133 | -0.244 |
| 146.5 | A | 0.443 | -0.447 | 0.063 | -0.251 | 0.223 | 0.367 |
| 149.3 | A | -0.271 | 0.194 | -0.041 | 0.128 | -0.046 | -0.033 |
| 150.4 | A | 0.073 | 0.107 | -0.040 | -0.025 | 0.060 | 0.070 |
| 153.2 | A | -0.171 | 0.042 | 0.297 | -0.043 | -0.088 | -0.004 |
| 155.2 | A | -0.162 | -0.174 | 0.091 | -0.107 | -0.173 | -0.200 |
| 157.0 | A | 0.030 | 0.136 | -0.245 | 0.640 | -0.045 | 0.049 |
| 157.5 | A | -0.135 | -0.026 | -0.218 | -0.036 | 0.182 | -0.135 |
| 161.0 | A | -0.096 | 0.121 | -0.076 | 0.028 | -0.046 | -0.034 |
| 164.0 | A | -0.110 | 0.077 | -0.039 | -0.103 | 0.019 | 0.054 |
| 166.0 | A | -0.123 | 0.184 | 0.044 | -0.034 | 0.269 | 0.049 |
| 167.8 | A | 0.081 | -0.293 | 0.190 | 0.207 | -0.082 | -0.004 |
| 169.8 | A | 0.135 | -0.112 | -0.062 | -0.070 | -0.077 | 0.123 |
| 174.4 | A | 0.088 | -0.054 | 0.062 | 0.070 | -0.006 | 0.041 |
| 178.4 | A | -0.012 | 0.006 | 0.141 | 0.048 | 0.022 | -0.079 |
| 260.5 | A | -1.749 | -1.026 | -1.269 | -0.252 | -0.244 | 0.194 |
| 270.3 | A | -1.306 | -0.827 | -0.677 | -0.218 | -0.223 | 0.069 |
| 275.4 | A | -0.336 | -0.323 | -0.153 | -0.054 | 0.072 | 0.212 |
| 278.1 | A | 2.006 | 0.795 | 1.427 | 0.419 | 0.292 | 0.044 |
| 281.8 | A | 5.046 | 2.789 | 3.680 | 0.698 | 1.344 | 0.188 |
| 296.8 | A | -2.988 | -1.510 | -1.657 | -0.276 | -1.074 | -0.062 |
| 299.6 | A | -0.306 | 0.111 | -0.721 | -0.052 | -0.342 | -0.025 |
| 305.2 | A | 1.349 | 0.676 | 0.921 | 0.193 | 0.317 | 0.139 |
| 307.7 | A | -7.426 | -4.422 | -4.665 | -0.765 | -1.739 | -1.632 |
| 312.3 | A | 3.640 | 1.526 | 2.104 | 0.654 | 1.218 | 0.864 |
| 315.9 | A | 1.225 | 0.610 | 0.727 | 0.358 | 0.419 | 0.352 |
| 316.2 | A | -0.798 | 0.601 | -0.210 | -0.536 | -0.731 | -0.044 |
| 326.6 | A | 0.053 | -0.083 | -0.057 | 0.108 | 0.060 | 0.085 |
| 328.3 | A | 1.085 | 0.236 | 0.633 | -0.044 | 0.457 | -0.018 |
| 329.3 | A | 0.430 | 0.354 | 0.299 | -0.043 | 0.058 | 0.114 |
| 331.7 | A | -0.150 | 0.057 | 0.349 | 0.036 | 0.198 | -0.029 |
| 333.2 | A | 0.247 | -0.130 | -0.287 | 0.019 | -0.079 | -0.003 |
| 335.4 | A | 0.159 | 0.363 | -0.029 | -0.153 | -0.235 | 0.155 |
| 351.0 | A | -0.697 | -0.383 | -0.751 | -0.130 | -0.484 | -0.136 |
| 355.4 | A | -0.306 | -0.053 | -0.238 | -0.082 | -0.196 | -0.118 |
| 359.3 | A | -0.077 | 0.003 | -0.112 | -0.013 | -0.034 | -0.032 |
| 364.1 | A | 0.302 | 0.114 | 0.099 | 0.007 | -0.040 | 0.162 |

#### The lines of a powder

A powder sees only a tensor's mean a and its anisotropy γ, summed in squares over any partners. The activity, here for each primitive cell, is 45a² + 7γ², and the depolarisation ratio is 3γ²/(45a² + 4γ²), which is 0.75 unless the mode keeps the whole symmetry. For the strongest line, at 308 cm⁻¹ (A), a² = 30.2975 and γ² = 27.1721 Å⁴/amu, so 45a² + 7γ² = 1553.59. A line's area is the activity times (ν₀ − ν)⁴ (n + 1)/ν, where ν₀ is the laser's 18,797 cm⁻¹ and n is the mode's occupation, here 0.296 at 300 K. These modes include polar ones. Light that is sent straight back makes a wave along its own path, whose field mixes those modes and moves some of their scattering to other frequencies. So the waves were found for 300 directions, and each one's scattering was shared among the modes that it is made of, with a weight of 1/(1 + (Δ/15 cm⁻¹)⁴) for its distance Δ from each. That usually lowers a polar line's activity, and mixing can raise it. The depolarisation ratios are those of the plain tensors. For this line the activity that is seen becomes 1562.91. As the share of the light that is sent straight back, this line's is 347 × 10⁻⁹ per cm and steradian.

| cm⁻¹ | Symmetry | a² | γ² | Activity (Å⁴/amu) | Activity seen | Depolarisation | Area (strongest = 100) | Kinetic energy and motion |
| --- | --- | --- | --- | --- | --- | --- | --- | --- |
| 17.2 | A | 0.0010 | 0.0483 | 0.383 | 0.379 | 0.61 | 4.5 | Hg 71%, Cl 18% |
| 19.8 | A | 0.0002 | 0.0544 | 0.391 | 0.399 | 0.72 | 3.6 | Hg 58%, Cl 22% |
| 20.5 | A | 0.0010 | 0.0427 | 0.344 | 0.293 | 0.59 | 2.5 | Hg 36%, Cl 26%, Au 22% |
| 20.8 | A | 0.0019 | 0.0189 | 0.217 | 0.223 | 0.35 | 1.8 | Hg 67%, Cl 15% |
| 22.4 | A | 0.0019 | 0.0522 | 0.452 | 0.501 | 0.53 | 3.6 | Hg 43%, Cl 28%, Au 15% |
| 24.8 | A | 0 | 0.178 | 1.25 | 1.21 | 0.75 | 7.0 | Hg 45%, Au 24%, Cl 22% |
| 25.9 | A | 0.0024 | 0.0269 | 0.298 | 0.288 | 0.37 | 1.5 | Hg 40%, Cs 25%, Cl 19% |
| 27.0 | A | 0.0031 | 0.0097 | 0.209 | 0.389 | 0.16 | 1.9 | Hg 47%, Au 23%, Cl 21% |
| 27.5 | A | 0.0047 | 0.212 | 1.69 | 1.62 | 0.60 | 7.7 | Hg 49%, Cl 18%, Au 16% |
| 28.0 | A | 0.0004 | 0.146 | 1.04 | 0.987 | 0.73 | 4.5 | Hg 50%, Au 18%, Cl 17% |
| 29.2 | A | 0.0001 | 0.161 | 1.13 | 1.11 | 0.75 | 4.7 | Hg 58%, Cl 24% |
| 31.5 | A | 0.0001 | 0.0570 | 0.403 | 0.423 | 0.74 | 1.5 | Hg 52%, Cs 20%, Cl 18% |
| 32.8 | A | 0 | 0.322 | 2.25 | 2.24 | 0.75 | 7.6 | Hg 61%, Cl 19% |
| 33.4 | A | 0.0004 | 0.0465 | 0.346 | 0.632 | 0.68 | 2.1 | Hg 62%, Cl 17% |
| 34.4 | A | 0 | 0.0478 | 0.336 | 0.788 | 0.75 | 2.4 | Hg 62%, Cl 17% |
| 35.4 | A | 0.0015 | 0.718 | 5.09 | 4.95 | 0.73 | 14.4 | Hg 54%, Cl 21%, Cs 16% |
| 36.7 | A | 0.0001 | 0.0838 | 0.590 | 0.694 | 0.74 | 1.9 | Hg 60%, Cs 20%, Cl 16% |
| 37.3 | A | 0.0010 | 0.662 | 4.68 | 3.88 | 0.74 | 10.2 | Hg 49%, Cl 21%, Cs 17% |
| 38.3 | A | 0.0001 | 0.0064 | 0.0491 | 0.279 | 0.64 | 0.7 | Hg 39%, Au 22%, Cs 21% |
| 39.0 | A | 0 | 0.373 | 2.61 | 2.55 | 0.75 | 6.2 | Hg 64%, Cl 17% |
| 40.3 | A | 0.0042 | 0.192 | 1.53 | 2.70 | 0.60 | 6.1 | Hg 63%, Cl 20% |
| 40.5 | A | 0 | 0.631 | 4.42 | 3.53 | 0.75 | 7.9 | Hg 54%, Cs 20% |
| 41.0 | A | 0.0006 | 0.884 | 6.21 | 6.00 | 0.74 | 13.2 | Hg 54%, Cl 25% |
| 42.3 | A | 0.0010 | 1.06 | 7.46 | 8.22 | 0.74 | 17.0 | Hg 59%, Cl 19% |
| 43.0 | A | 0.0001 | 0.555 | 3.89 | 2.97 | 0.75 | 6.0 | Hg 51%, Cl 21%, Au 16% |
| 44.1 | A | 0.0004 | 0.126 | 0.899 | 1.17 | 0.73 | 2.2 | Hg 53%, Cl 24% |
| 44.6 | A | 0.0051 | 0.357 | 2.73 | 2.89 | 0.65 | 5.4 | Hg 46%, Cl 22%, Cs 17% |
| 45.4 | A | 0.0007 | 0.158 | 1.14 | 2.10 | 0.71 | 3.8 | Hg 50%, Cl 22%, Cs 17% |
| 46.8 | A | 0.0001 | 0.300 | 2.10 | 1.98 | 0.75 | 3.4 | Hg 51%, Cl 23% |
| 47.9 | A | 0.0050 | 0.737 | 5.38 | 4.71 | 0.70 | 7.7 | Cl 35%, Hg 33%, Cs 20% |
| 48.8 | A | 0.0064 | 0.402 | 3.10 | 3.79 | 0.64 | 6.0 | Hg 35%, Cs 27%, Cl 26% |
| 49.5 | A | 0 | 1.23 | 8.62 | 7.26 | 0.75 | 11.1 | Hg 37%, Cl 37%, Cs 16% |
| 51.5 | A | 0.0039 | 0.457 | 3.37 | 3.29 | 0.68 | 4.7 | Hg 35%, Cl 28%, Cs 21% |
| 52.1 | A | 0.0001 | 0.139 | 0.980 | 1.80 | 0.74 | 2.5 | Cl 34%, Hg 33% |
| 52.7 | A | 0.0343 | 0.776 | 6.98 | 6.41 | 0.50 | 8.7 | Hg 49%, Cl 21%, Cs 16% |
| 54.0 | A | 0.0140 | 0.192 | 1.97 | 2.09 | 0.41 | 2.7 | Cl 35%, Hg 29%, Cs 21% |
| 54.6 | A | 0.0008 | 0.396 | 2.81 | 2.71 | 0.73 | 3.5 | Cl 34%, Hg 27%, Cs 24% |
| 56.4 | A | 0.0103 | 0.229 | 2.07 | 2.71 | 0.50 | 3.3 | Cl 37%, Hg 28%, Cs 20% |
| 57.2 | A | 0.0018 | 0.250 | 1.83 | 2.70 | 0.69 | 3.2 | Cl 48%, Hg 26% |
| 58.8 | A | 0.0703 | 1.48 | 13.5 | 11.2 | 0.49 | 12.4 | Cl 32%, Hg 30%, Cs 26% |
| 59.2 | A | 0.0344 | 0.351 | 4.00 | 4.43 | 0.36 | 4.8 | Cl 42%, Hg 33% |
| 60.8 | A | 0.0120 | 0.152 | 1.60 | 1.51 | 0.40 | 1.6 | Hg 43%, Cl 37% |
| 63.9 | A | 0.0133 | 0.761 | 5.93 | 7.97 | 0.63 | 7.6 | Cl 63% |
| 64.8 | A | 0.0106 | 0.806 | 6.12 | 5.54 | 0.65 | 5.1 | Hg 42%, Cl 34% |
| 65.7 | A | 0.0480 | 0.423 | 5.12 | 4.76 | 0.33 | 4.3 | Cl 50%, Hg 18% |
| 66.9 | A | 0.0299 | 0.279 | 3.30 | 2.77 | 0.34 | 2.4 | Cl 58%, Hg 18% |
| 68.7 | A | 0.0062 | 0.814 | 5.98 | 5.25 | 0.69 | 4.4 | Cl 62% |
| 70.0 | A | 0.0079 | 0.188 | 1.67 | 2.11 | 0.51 | 1.7 | Cl 46%, Hg 22%, Cs 16% |
| 71.4 | A | 0.0549 | 0.259 | 4.28 | 4.30 | 0.22 | 3.3 | Cl 50%, Hg 26% |
| 75.1 | A | 0.0034 | 0.219 | 1.68 | 1.40 | 0.64 | 1.0 | Cl 61%, K 17% |
| 76.0 | A | 0.0044 | 0.320 | 2.44 | 2.40 | 0.65 | 1.7 | Cl 60%, K 15% |
| 77.2 | A | 0.0034 | 0.0898 | 0.783 | 1.20 | 0.52 | 0.8 | Cl 49%, K 25% |
| 81.3 | A | 0.0536 | 0.408 | 5.27 | 5.28 | 0.30 | 3.2 | Cl 73% |
| 83.5 | A | 0.0245 | 1.18 | 9.39 | 9.27 | 0.61 | 5.4 | Cl 68% |
| 85.4 | A | 0.0237 | 0.594 | 5.23 | 4.52 | 0.52 | 2.5 | Cl 71% |
| 86.5 | A | 0.0181 | 0.121 | 1.66 | 2.04 | 0.28 | 1.1 | Cl 70%, K 18% |
| 87.8 | A | 0 | 1.46 | 10.2 | 9.34 | 0.75 | 4.9 | Cl 62%, K 23% |
| 87.9 | A | 0.0023 | 0.313 | 2.30 | 3.23 | 0.69 | 1.7 | Cl 79% |
| 89.4 | A | 0.0154 | 0.207 | 2.14 | 2.49 | 0.41 | 1.3 | K 42%, Cl 40% |
| 91.4 | A | 0.0517 | 0.583 | 6.41 | 6.13 | 0.38 | 3.0 | Cl 74%, K 17% |
| 92.8 | A | 0.0101 | 0.508 | 4.01 | 4.29 | 0.61 | 2.0 | Cl 73%, K 20% |
| 93.7 | A | 0.0007 | 0.191 | 1.37 | 1.38 | 0.72 | 0.6 | Cl 54%, K 31% |
| 95.8 | A | 0.0503 | 0.219 | 3.80 | 3.54 | 0.21 | 1.6 | Cl 55%, K 36% |
| 96.0 | A | 0.0008 | 0.537 | 3.80 | 3.78 | 0.74 | 1.7 | Cl 60%, K 28% |
| 98.4 | A | 0 | 0.832 | 5.82 | 5.26 | 0.75 | 2.3 | Cl 71% |
| 99.4 | A | 0.0027 | 1.12 | 7.99 | 7.89 | 0.73 | 3.3 | Cl 76%, K 18% |
| 102.8 | A | 0.0031 | 0.614 | 4.44 | 6.22 | 0.71 | 2.5 | Cl 75% |
| 103.1 | A | 0.0027 | 0.668 | 4.80 | 4.68 | 0.72 | 1.8 | Cl 73% |
| 104.3 | A | 0.0041 | 0.674 | 4.90 | 5.60 | 0.70 | 2.2 | Cl 83% |
| 104.9 | A | 0.0013 | 1.78 | 12.5 | 10.7 | 0.74 | 4.1 | Cl 73%, K 19% |
| 108.8 | A | 0.0002 | 0.461 | 3.24 | 4.38 | 0.75 | 1.6 | Cl 85% |
| 109.4 | A | 0.0124 | 0.419 | 3.49 | 2.94 | 0.56 | 1.0 | Cl 81% |
| 111.0 | A | 0.0029 | 1.00 | 7.15 | 5.97 | 0.73 | 2.1 | Cl 81% |
| 111.8 | A | 0.0356 | 0.399 | 4.39 | 5.14 | 0.37 | 1.8 | Cl 75% |
| 113.1 | A | 0.0001 | 0.608 | 4.26 | 4.77 | 0.75 | 1.6 | Cl 90% |
| 115.2 | A | 0.0008 | 0.292 | 2.08 | 5.86 | 0.73 | 1.9 | Cl 78% |
| 115.5 | A | 0.0075 | 2.31 | 16.5 | 11.0 | 0.72 | 3.5 | Cl 89% |
| 116.7 | A | 0.0022 | 1.31 | 9.26 | 10.6 | 0.74 | 3.3 | Cl 79%, K 16% |
| 119.4 | A | 0.0196 | 1.09 | 8.52 | 7.10 | 0.62 | 2.2 | Cl 77%, K 20% |
| 121.5 | A | 0.0018 | 0.774 | 5.50 | 5.31 | 0.73 | 1.6 | Cl 86% |
| 122.3 | A | 0.0003 | 0.963 | 6.76 | 7.11 | 0.75 | 2.1 | Cl 76%, K 17% |
| 123.8 | A | 0 | 0.609 | 4.26 | 4.22 | 0.75 | 1.2 | Cl 79% |
| 124.5 | A | 0.0052 | 0.547 | 4.07 | 4.55 | 0.68 | 1.3 | Cl 81% |
| 127.6 | A | 0.0160 | 0.812 | 6.40 | 4.42 | 0.61 | 1.2 | Cl 82% |
| 128.8 | A | 0.0017 | 0.532 | 3.80 | 4.34 | 0.72 | 1.2 | Cl 76%, K 21% |
| 129.9 | A | 0.0147 | 0.584 | 4.75 | 4.72 | 0.58 | 1.2 | Cl 73%, K 21% |
| 131.2 | A | 0.0015 | 0.0724 | 0.576 | 1.29 | 0.60 | 0.3 | Cl 82% |
| 132.0 | A | 0.0226 | 0.0727 | 1.53 | 1.91 | 0.17 | 0.5 | Cl 82% |
| 134.9 | A | 0.0013 | 0.0833 | 0.642 | 1.14 | 0.64 | 0.3 | Cl 87% |
| 136.7 | A | 0.0004 | 0.551 | 3.88 | 3.17 | 0.74 | 0.8 | Cl 77%, K 19% |
| 137.9 | A | 0 | 0.224 | 1.57 | 1.97 | 0.75 | 0.5 | Cl 91% |
| 138.1 | A | 0.0054 | 0.713 | 5.24 | 3.79 | 0.69 | 0.9 | Cl 88% |
| 139.9 | A | 0.0028 | 0.248 | 1.86 | 2.35 | 0.67 | 0.5 | Cl 75%, K 22% |
| 142.5 | A | 0.0002 | 0.493 | 3.46 | 3.37 | 0.75 | 0.8 | Cl 81%, K 16% |
| 142.9 | A | 0.0063 | 0.409 | 3.15 | 3.66 | 0.64 | 0.8 | Cl 86% |
| 144.1 | A | 0.0040 | 0.472 | 3.48 | 4.09 | 0.69 | 0.9 | Cl 81%, K 16% |
| 146.5 | A | 0.0004 | 1.34 | 9.40 | 6.82 | 0.75 | 1.5 | Cl 89% |
| 149.3 | A | 0.0015 | 0.221 | 1.62 | 2.31 | 0.70 | 0.5 | Cl 92% |
| 150.4 | A | 0.0022 | 0.0451 | 0.415 | 1.26 | 0.48 | 0.3 | Cl 82%, K 16% |
| 153.2 | A | 0.0031 | 0.193 | 1.49 | 1.34 | 0.63 | 0.3 | Cl 89% |
| 155.2 | A | 0.0067 | 0.311 | 2.47 | 2.34 | 0.60 | 0.5 | Cl 79%, K 19% |
| 157.0 | A | 0.0007 | 1.36 | 9.53 | 7.55 | 0.75 | 1.4 | Cl 87% |
| 157.5 | A | 0.0160 | 0.186 | 2.02 | 2.70 | 0.38 | 0.5 | Cl 88% |
| 161.0 | A | 0.0003 | 0.0557 | 0.403 | 0.775 | 0.71 | 0.1 | Cl 81%, K 15% |
| 164.0 | A | 0.0006 | 0.0687 | 0.507 | 0.557 | 0.69 | 0.1 | Cl 85% |
| 166.0 | A | 0.0012 | 0.298 | 2.14 | 2.21 | 0.72 | 0.4 | Cl 90% |
| 167.8 | A | 0.0001 | 0.341 | 2.39 | 2.10 | 0.75 | 0.4 | Cl 92% |
| 169.8 | A | 0.0002 | 0.129 | 0.910 | 0.913 | 0.74 | 0.2 | Cl 79%, K 20% |
| 174.4 | A | 0.0010 | 0.0368 | 0.304 | 0.480 | 0.57 | 0.1 | Cl 59%, K 40% |
| 178.4 | A | 0.0020 | 0.0481 | 0.428 | 0.449 | 0.51 | 0.1 | Cl 87% |
| 260.5 | A | 1.82 | 0.888 | 88.0 | 89.2 | 0.03 | 7.4 | Cl 99%; stretches Hg–Cl |
| 270.3 | A | 0.878 | 0.631 | 43.9 | 42.4 | 0.05 | 3.3 | Cl 100%; stretches Hg–Cl |
| 275.4 | A | 0.0731 | 0.190 | 4.62 | 4.56 | 0.14 | 0.3 | Cl 99%; stretches Hg–Cl |
| 278.1 | A | 1.99 | 1.89 | 103 | 103 | 0.06 | 7.7 | Cl 100%; stretches Hg–Cl |
| 281.8 | A | 14.7 | 10.9 | 739 | 738 | 0.05 | 54.0 | Cl 100%; stretches Hg–Cl |
| 296.8 | A | 4.21 | 5.69 | 229 | 229 | 0.08 | 15.5 | Cl 99%; stretches Hg–Cl |
| 299.6 | A | 0.0933 | 0.880 | 10.4 | 10.3 | 0.34 | 0.7 | Cl 99%; stretches Hg–Cl |
| 305.2 | A | 0.964 | 0.819 | 49.1 | 50.1 | 0.05 | 3.2 | Cl 99%; stretches Hg–Cl |
| 307.7 | A | 30.3 | 27.2 | 1554 | 1563 | 0.06 | 100.0 | Cl 99% |
| 312.3 | A | 5.87 | 11.6 | 345 | 345 | 0.11 | 21.6 | Cl 99% |
| 315.9 | A | 0.729 | 1.60 | 44.0 | 30.9 | 0.12 | 1.9 | Cl 78%, Hg 22%; stretches Hg–Cl |
| 316.2 | A | 0.0184 | 3.95 | 28.5 | 31.4 | 0.71 | 1.9 | Cl 99%; stretches Au–Cl |
| 326.6 | A | 0.0008 | 0.0830 | 0.619 | 3.61 | 0.67 | 0.2 | Cl 77%, Hg 23%; stretches Hg–Cl |
| 328.3 | A | 0.424 | 1.17 | 27.3 | 24.5 | 0.15 | 1.4 | Cl 77%, Hg 22%; stretches Hg–Cl |
| 329.3 | A | 0.130 | 0.0679 | 6.34 | 6.43 | 0.03 | 0.4 | Cl 75%, Au 20%; stretches Au–Cl |
| 331.7 | A | 0.0073 | 0.313 | 2.52 | 2.48 | 0.59 | 0.1 | Cl 77%, Hg 19%; stretches Hg–Cl |
| 333.2 | A | 0.0032 | 0.247 | 1.87 | 2.24 | 0.65 | 0.1 | Cl 77%, Hg 22%; stretches Hg–Cl |
| 335.4 | A | 0.0270 | 0.424 | 4.18 | 3.69 | 0.44 | 0.2 | Cl 75%, Au 24%; stretches Au–Cl |
| 351.0 | A | 0.373 | 0.927 | 23.3 | 22.0 | 0.14 | 1.2 | Cl 76%, Hg 24%; stretches Hg–Cl |
| 355.4 | A | 0.0397 | 0.228 | 3.39 | 3.68 | 0.25 | 0.2 | Cl 76%, Hg 24%; stretches Hg–Cl |
| 359.3 | A | 0.0038 | 0.0172 | 0.292 | 0.560 | 0.21 | 0.0 | Cl 77%, Hg 23%; stretches Hg–Cl |
| 364.1 | A | 0.0294 | 0.123 | 2.18 | 2.50 | 0.20 | 0.1 | Cl 76%, Hg 24%; stretches Hg–Cl |

The Raman tensors are static ones, which hold for a laser well below the crystal's electronic transitions. On its k-mesh, r²SCAN+rVV10 gives a gap of 2.70 eV and a smallest direct gap of 2.73 eV. The r²SCAN run for the field gives a gap of 2.71 eV on its own mesh. HSE06 gives 3.50 eV, on the mesh of its run in a field. The laser's 2.33 eV is 0.37 eV below the smallest calculated gap, where the approach to resonance can already strengthen some lines more than others.

These gaps are only a guide to where absorption starts, since semilocal functionals tend to make gaps too small, a k-mesh can miss the band edges, and excitons are left out. The modes' frequencies and symmetries don't depend on the laser, but the strengths are those of scattering far from resonance, and a spectrum measured with this laser may have different ones.

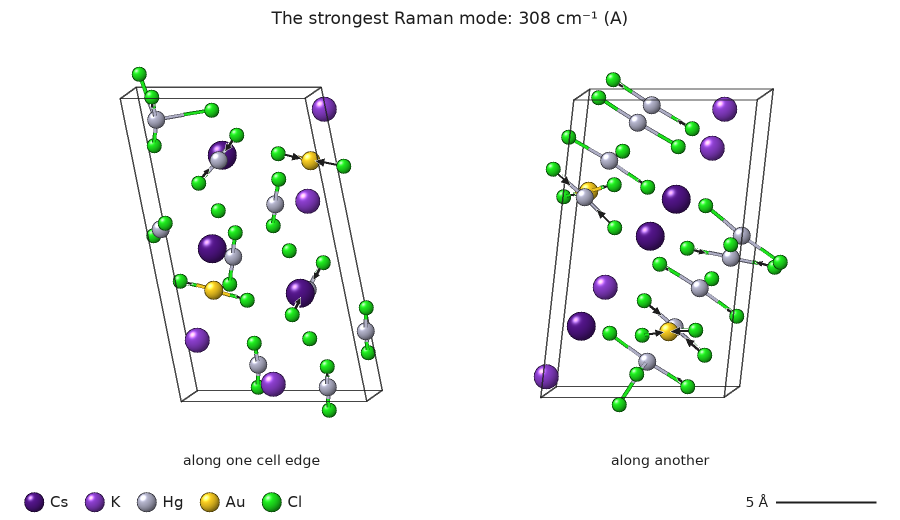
The strongest Raman mode of ordering F1-1 (P1), at 308 cm⁻¹ (A). Its kinetic energy and motion: Cl 99%. The arrows give the atoms' displacements, much enlarged and seen along two edges of the cell. Those under 15% of the largest are left out.

With each line a Lorentzian of 6 cm⁻¹, an assumed width, the spectrum's peaks are as follows, in % of the tallest.

| cm⁻¹ | Height |
| --- | --- |
| 28 | 32.4 |
| 41 | 65.1 |
| 48 | 47.5 |
| 58 | 34.6 |
| 64 | 27.5 |
| 87 | 16.1 |
| 99 | 12.6 |
| 104 | 14.1 |
| 116 | 13.5 |
| 138 | 4.6 |
| 143 | 4.6 |
| 157 | 3.2 |
| 166 | 1.5 |
| 261 | 8.7 |
| 282 | 53.8 |
| 297 | 24.1 |
| 308 | 100.0 |
| 351 | 1.9 |

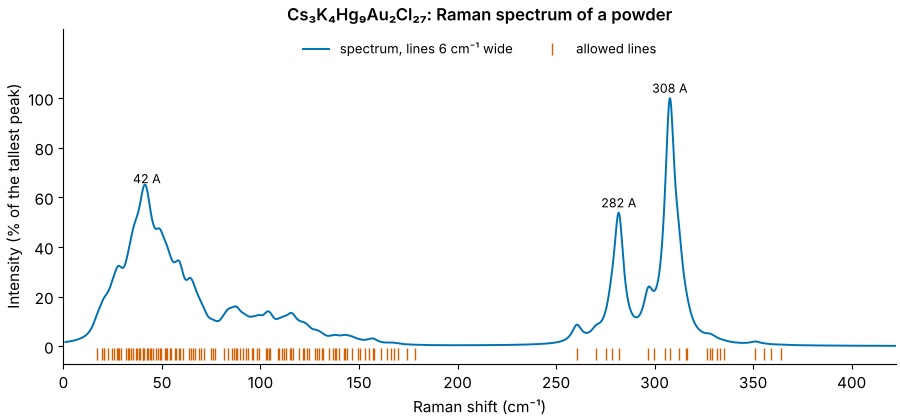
The Stokes Raman spectrum of a powder of ordering F1-1 (P1), for a laser at 532 nm and 300 K, with resonance left out, with an assumed width of 6 cm⁻¹. The ticks mark every real line that symmetry allows.

#### Error bars

The program's bound of 0.346 Å² is 2% of the largest slope, 16.3 Å². An area goes as a slope's square, so the strongest lines' areas are within about 5%, and weak lines' less well.

The error bars are numerical, and rounded up. They leave out the functional's own error, which is usually the larger, and all effects of temperature.

### Ordering F1-2 (P1)

#### The Raman tensors

A vibration scatters light if it changes the polarisability. The modes are from r²SCAN+rVV10. Each allowed mode was frozen in, by 0.03 Å for the atom that moves most and in both senses, and ε∞ was calculated for both in r²SCAN, in our DFT code, on a mesh of 2×2×2 k-points. The slope of the polarisability is V/4π times that of ε∞, and was averaged over the symmetry. This took the place of third-order perturbation theory, which was stopped at the time limit that had been set for it.

Our DFT code returned these values of ε∞, as xx, yy, zz, yz, xz and xy, with the normal coordinate Q in Å √amu:

| cm⁻¹ | Symmetry | Q | At +Q | At −Q |
| --- | --- | --- | --- | --- |
| 16.9 | A | 0.5482 | 3.395364 3.188035 3.192628 0.153813 0.058453 0.091166 | 3.396299 3.187966 3.192778 0.154493 0.058210 0.090708 |
| 18.8 | A | 0.7578 | 3.396385 3.188004 3.192532 0.154253 0.058401 0.091055 | 3.395291 3.188040 3.192904 0.154037 0.058269 0.090857 |
| 20.0 | A | 0.8374 | 3.395318 3.187434 3.193353 0.154133 0.058691 0.090241 | 3.396372 3.188540 3.192117 0.154159 0.057984 0.091634 |
| 20.5 | A | 0.9599 | 3.396686 3.188359 3.192169 0.154506 0.058789 0.091438 | 3.395071 3.187627 3.193370 0.153786 0.057916 0.090474 |
| 22.8 | A | 0.8255 | 3.396280 3.189138 3.192243 0.154048 0.058714 0.090613 | 3.395415 3.186792 3.193227 0.154226 0.057915 0.091311 |
| 24.4 | A | 0.9540 | 3.396501 3.189591 3.191237 0.154567 0.058233 0.091917 | 3.395240 3.186379 3.194179 0.153735 0.058493 0.090010 |
| 25.1 | A | 0.9708 | 3.395350 3.188669 3.191018 0.154467 0.058892 0.091314 | 3.396324 3.187281 3.194315 0.153740 0.057843 0.090609 |
| 26.6 | A | 1.0486 | 3.394787 3.187518 3.193293 0.153477 0.058812 0.090643 | 3.396909 3.188390 3.192261 0.154769 0.057833 0.091319 |
| 27.3 | A | 0.9312 | 3.394919 3.186236 3.193698 0.154008 0.057865 0.089956 | 3.396767 3.189751 3.191712 0.154276 0.058825 0.091969 |
| 28.0 | A | 0.9068 | 3.395486 3.188348 3.193523 0.154268 0.057469 0.090813 | 3.396291 3.187659 3.191943 0.154010 0.059216 0.091169 |
| 29.1 | A | 1.1038 | 3.395787 3.187992 3.192951 0.154097 0.059097 0.089926 | 3.396025 3.188054 3.192562 0.154215 0.057680 0.092074 |
| 30.5 | A | 0.9097 | 3.396484 3.186403 3.193971 0.154447 0.058936 0.090800 | 3.395333 3.189582 3.191528 0.153844 0.057739 0.091160 |
| 32.2 | A | 1.0586 | 3.397021 3.187000 3.192198 0.154626 0.057930 0.091729 | 3.394815 3.188925 3.193302 0.153678 0.058742 0.090207 |
| 33.0 | A | 0.8458 | 3.395764 3.187038 3.193981 0.153865 0.058280 0.089867 | 3.395979 3.188895 3.191524 0.154470 0.058425 0.092065 |
| 35.0 | A | 0.8591 | 3.396656 3.189357 3.191468 0.154364 0.057984 0.092608 | 3.395133 3.186654 3.194063 0.154016 0.058733 0.089265 |
| 35.3 | A | 1.0327 | 3.394960 3.188828 3.191993 0.153835 0.058641 0.091422 | 3.396847 3.187119 3.193548 0.154437 0.058032 0.090520 |
| 36.8 | A | 1.0638 | 3.395829 3.186399 3.195180 0.153727 0.059030 0.088202 | 3.396058 3.189751 3.190255 0.154491 0.057708 0.093675 |
| 37.1 | A | 1.0642 | 3.396390 3.187343 3.192568 0.153786 0.058514 0.091114 | 3.395503 3.188635 3.192971 0.154486 0.058195 0.090876 |
| 38.0 | A | 0.7121 | 3.396584 3.190801 3.189321 0.155685 0.058978 0.093389 | 3.395279 3.185292 3.196236 0.152640 0.057755 0.088499 |
| 39.0 | A | 1.1226 | 3.396503 3.186315 3.193956 0.153455 0.057627 0.090014 | 3.395416 3.189795 3.191523 0.154780 0.059133 0.092024 |
| 40.1 | A | 0.9149 | 3.396710 3.184964 3.195347 0.154514 0.057983 0.089878 | 3.395085 3.191099 3.190111 0.153775 0.058731 0.092026 |
| 40.5 | A | 1.1028 | 3.393820 3.188797 3.193228 0.154216 0.059789 0.087998 | 3.398100 3.187244 3.192351 0.154104 0.056949 0.093904 |
| 41.5 | A | 1.0151 | 3.396089 3.191417 3.190807 0.155583 0.058407 0.091325 | 3.395904 3.184689 3.194824 0.152710 0.058330 0.090564 |
| 41.9 | A | 1.1216 | 3.394160 3.192892 3.189141 0.155986 0.062531 0.086966 | 3.397701 3.183248 3.196453 0.152320 0.054276 0.094925 |
| 43.0 | A | 0.8257 | 3.396027 3.189608 3.191729 0.154607 0.059503 0.088303 | 3.395825 3.186432 3.193829 0.153719 0.057216 0.093632 |
| 44.4 | A | 0.9812 | 3.395469 3.189208 3.191688 0.154746 0.059350 0.091181 | 3.396381 3.186868 3.193836 0.153550 0.057381 0.090782 |
| 44.9 | A | 0.9181 | 3.397198 3.188265 3.193245 0.155790 0.057199 0.092135 | 3.394927 3.187785 3.192338 0.152569 0.059712 0.089910 |
| 45.1 | A | 1.0380 | 3.396634 3.186086 3.194778 0.153691 0.057521 0.090551 | 3.395311 3.189961 3.190746 0.154499 0.059299 0.091435 |
| 46.9 | A | 0.5745 | 3.398238 3.186761 3.191579 0.154480 0.057266 0.093688 | 3.393700 3.189286 3.193979 0.153854 0.059495 0.088279 |
| 47.5 | A | 0.9252 | 3.395049 3.188585 3.195490 0.154366 0.057322 0.089407 | 3.396847 3.187478 3.190100 0.153886 0.059418 0.092488 |
| 48.8 | A | 0.9966 | 3.399614 3.187936 3.191684 0.156632 0.055374 0.094071 | 3.392623 3.188251 3.194040 0.151698 0.061563 0.087939 |
| 49.6 | A | 0.6497 | 3.398670 3.187364 3.192338 0.155688 0.057336 0.091949 | 3.393224 3.188731 3.193295 0.152662 0.059406 0.089961 |
| 51.0 | A | 0.6603 | 3.396498 3.187503 3.194322 0.153726 0.058280 0.090663 | 3.395324 3.188556 3.191238 0.154537 0.058471 0.091258 |
| 52.3 | A | 0.7810 | 3.395860 3.189490 3.191367 0.156756 0.058428 0.089672 | 3.395976 3.186553 3.194199 0.151513 0.058324 0.092254 |
| 53.1 | A | 0.9002 | 3.398754 3.187418 3.194807 0.154647 0.056760 0.092553 | 3.393106 3.188723 3.190784 0.153664 0.060007 0.089464 |
| 53.8 | A | 0.6382 | 3.396842 3.188822 3.193474 0.155665 0.056592 0.091133 | 3.394983 3.187283 3.192088 0.152654 0.060099 0.090779 |
| 54.9 | A | 0.8138 | 3.396059 3.187299 3.192871 0.152615 0.058148 0.091800 | 3.395928 3.188861 3.192783 0.155687 0.058547 0.090148 |
| 55.8 | A | 0.5983 | 3.397442 3.188030 3.192688 0.154873 0.057797 0.090375 | 3.394459 3.188129 3.193016 0.153432 0.058913 0.091500 |
| 57.9 | A | 0.5921 | 3.397743 3.188787 3.192418 0.156343 0.057318 0.091915 | 3.394104 3.187296 3.193145 0.151990 0.059369 0.090011 |
| 58.9 | A | 0.4890 | 3.397053 3.188166 3.191671 0.154306 0.059262 0.091656 | 3.394732 3.187852 3.193857 0.153997 0.057409 0.090291 |
| 59.5 | A | 0.7815 | 3.392161 3.186022 3.190485 0.150760 0.060742 0.091610 | 3.399784 3.190162 3.195116 0.157572 0.055991 0.090291 |
| 61.4 | A | 0.7018 | 3.396578 3.186215 3.194420 0.152896 0.058801 0.090233 | 3.395387 3.189979 3.191308 0.155409 0.057905 0.091682 |
| 63.6 | A | 0.6494 | 3.395189 3.190889 3.193048 0.157282 0.059286 0.090352 | 3.396804 3.185300 3.192609 0.151015 0.057430 0.091617 |
| 63.9 | A | 0.4240 | 3.395474 3.187755 3.193261 0.154113 0.057531 0.091055 | 3.396318 3.188344 3.192239 0.154226 0.059120 0.090828 |
| 65.2 | A | 0.5906 | 3.396537 3.186938 3.196087 0.152834 0.056988 0.090758 | 3.395344 3.189222 3.189550 0.155456 0.059715 0.091201 |
| 66.8 | A | 0.5033 | 3.396342 3.187798 3.192832 0.153947 0.058768 0.090186 | 3.395548 3.188299 3.192785 0.154390 0.057933 0.091740 |
| 69.1 | A | 0.6022 | 3.395995 3.188751 3.194447 0.154392 0.057951 0.091573 | 3.395887 3.187417 3.191204 0.153892 0.058742 0.090318 |
| 70.1 | A | 0.6971 | 3.398751 3.190457 3.192773 0.155010 0.057660 0.092220 | 3.393240 3.185823 3.192912 0.153297 0.059041 0.089730 |
| 71.0 | A | 0.4920 | 3.397503 3.187128 3.193562 0.153998 0.057365 0.092408 | 3.394412 3.188994 3.192059 0.154327 0.059338 0.089513 |
| 74.3 | A | 0.4751 | 3.395120 3.186823 3.193576 0.153513 0.057947 0.090290 | 3.396728 3.189320 3.192014 0.154829 0.058721 0.091582 |
| 76.1 | A | 0.6465 | 3.394794 3.188903 3.190457 0.155432 0.058726 0.090152 | 3.397254 3.187334 3.195251 0.152879 0.057988 0.091700 |
| 77.3 | A | 0.4565 | 3.395668 3.187692 3.193029 0.153979 0.058610 0.089748 | 3.396142 3.188306 3.192491 0.154347 0.058096 0.092144 |
| 79.6 | A | 0.5298 | 3.396379 3.187796 3.192459 0.155472 0.058858 0.090487 | 3.395573 3.188299 3.193212 0.152827 0.057810 0.091426 |
| 83.4 | A | 0.6519 | 3.396097 3.182941 3.194025 0.153480 0.057421 0.089637 | 3.395941 3.193361 3.191644 0.154823 0.059357 0.092285 |
| 83.9 | A | 0.4412 | 3.395016 3.188712 3.192320 0.154391 0.059048 0.091010 | 3.396870 3.187386 3.193307 0.153919 0.057667 0.090875 |
| 85.9 | A | 0.4542 | 3.394760 3.187085 3.193027 0.154578 0.058626 0.090051 | 3.397088 3.188969 3.192550 0.153770 0.058054 0.091847 |
| 87.1 | A | 0.4779 | 3.396531 3.188052 3.193147 0.154279 0.059561 0.090111 | 3.395346 3.188084 3.192511 0.154019 0.057109 0.091773 |
| 87.6 | A | 0.4627 | 3.396887 3.187440 3.194848 0.155714 0.059579 0.088551 | 3.394957 3.188651 3.190731 0.152646 0.057057 0.093309 |
| 88.0 | A | 0.4743 | 3.396391 3.188985 3.192077 0.154432 0.058662 0.090854 | 3.395464 3.187103 3.193460 0.153862 0.058019 0.091052 |
| 91.8 | A | 0.5079 | 3.396031 3.188647 3.193233 0.154551 0.057051 0.091151 | 3.395809 3.187464 3.192317 0.153773 0.059605 0.090737 |
| 92.0 | A | 0.6375 | 3.395937 3.189914 3.194147 0.152762 0.056854 0.090936 | 3.396054 3.186224 3.191633 0.155609 0.059825 0.090950 |
| 93.4 | A | 0.4666 | 3.395263 3.187199 3.192479 0.154480 0.059104 0.091682 | 3.396546 3.188839 3.193058 0.153860 0.057571 0.090206 |
| 94.5 | A | 0.6094 | 3.395153 3.190713 3.191942 0.153965 0.058448 0.090687 | 3.396808 3.185567 3.193728 0.154354 0.058220 0.091148 |
| 97.0 | A | 0.5107 | 3.396347 3.188568 3.194730 0.153243 0.055840 0.089795 | 3.395496 3.187478 3.190899 0.155094 0.060863 0.092130 |
| 98.4 | A | 0.5318 | 3.395353 3.185984 3.194363 0.153402 0.058532 0.090813 | 3.396478 3.190082 3.191185 0.154894 0.058225 0.091116 |
| 99.4 | A | 0.5845 | 3.398450 3.187526 3.190885 0.153282 0.056618 0.092031 | 3.393491 3.188609 3.194889 0.155053 0.060059 0.089840 |
| 101.7 | A | 0.4679 | 3.394341 3.189463 3.193008 0.153297 0.057898 0.090505 | 3.397556 3.186666 3.192585 0.155033 0.058752 0.091355 |
| 104.0 | A | 0.5405 | 3.393063 3.190755 3.193530 0.154059 0.057458 0.090624 | 3.398845 3.185402 3.192039 0.154264 0.059190 0.091233 |
| 105.1 | A | 0.4380 | 3.397457 3.185592 3.192148 0.153615 0.057858 0.090240 | 3.394379 3.190492 3.193372 0.154704 0.058812 0.091615 |
| 106.2 | A | 0.5793 | 3.398840 3.185382 3.191818 0.154272 0.059860 0.090618 | 3.393051 3.190703 3.193831 0.154083 0.056829 0.091289 |
| 107.5 | A | 0.6140 | 3.397477 3.186752 3.191596 0.153286 0.059051 0.089097 | 3.394488 3.189413 3.194087 0.155039 0.057635 0.092719 |
| 110.0 | A | 0.6408 | 3.395950 3.187835 3.193364 0.153216 0.058502 0.090689 | 3.395924 3.188290 3.192421 0.155099 0.058180 0.091219 |
| 110.9 | A | 0.4131 | 3.393111 3.187684 3.194839 0.153611 0.058807 0.089800 | 3.398719 3.188311 3.190742 0.154728 0.057889 0.092083 |
| 112.2 | A | 0.4471 | 3.394793 3.188212 3.193260 0.153248 0.057564 0.090651 | 3.397060 3.187910 3.192370 0.155130 0.059096 0.091244 |
| 113.0 | A | 0.5142 | 3.393736 3.188036 3.195985 0.153862 0.058110 0.091345 | 3.398187 3.188084 3.189632 0.154506 0.058595 0.090565 |
| 114.2 | A | 0.4712 | 3.395877 3.188908 3.192334 0.153202 0.057833 0.089174 | 3.395970 3.187164 3.193233 0.155142 0.058852 0.092726 |
| 115.6 | A | 0.5468 | 3.396430 3.192039 3.190203 0.153429 0.057804 0.088094 | 3.395533 3.184171 3.195459 0.154934 0.058947 0.093840 |
| 117.8 | A | 0.5624 | 3.396055 3.186413 3.192840 0.154258 0.059933 0.092642 | 3.395862 3.189715 3.192746 0.154021 0.056781 0.089352 |
| 119.7 | A | 0.5127 | 3.397123 3.185012 3.193044 0.154620 0.059653 0.091732 | 3.394593 3.190974 3.192350 0.153642 0.057085 0.090239 |
| 121.3 | A | 0.5833 | 3.394469 3.187260 3.193776 0.152561 0.057143 0.089222 | 3.397500 3.188820 3.191897 0.155760 0.059591 0.092668 |
| 121.9 | A | 0.4880 | 3.397597 3.187187 3.191805 0.155090 0.058662 0.092626 | 3.394211 3.188904 3.193840 0.153252 0.057962 0.089298 |
| 122.6 | A | 0.6189 | 3.396255 3.187830 3.192492 0.155575 0.061021 0.090683 | 3.395766 3.188466 3.193147 0.152702 0.055650 0.091183 |
| 126.3 | A | 0.5376 | 3.396531 3.187598 3.192058 0.154197 0.058234 0.092054 | 3.395298 3.188422 3.193488 0.154251 0.058430 0.089797 |
| 127.8 | A | 0.4916 | 3.395823 3.188306 3.192784 0.155567 0.058564 0.091053 | 3.395920 3.187773 3.192682 0.152766 0.058135 0.090832 |
| 128.5 | A | 0.5541 | 3.395763 3.185320 3.192331 0.152676 0.058975 0.090522 | 3.396086 3.190682 3.193291 0.155747 0.057624 0.091345 |
| 130.9 | A | 0.5674 | 3.395981 3.186789 3.193474 0.154434 0.057418 0.091437 | 3.395892 3.189335 3.192259 0.153941 0.059224 0.090462 |
| 131.1 | A | 0.5740 | 3.396922 3.187091 3.192886 0.154516 0.057755 0.093927 | 3.395102 3.189029 3.192941 0.153863 0.058855 0.087986 |
| 132.5 | A | 0.6140 | 3.396056 3.189210 3.193678 0.153681 0.058479 0.091143 | 3.395884 3.186973 3.191972 0.154670 0.058208 0.090775 |
| 135.3 | A | 0.6023 | 3.395225 3.188525 3.193246 0.153379 0.059081 0.089482 | 3.396707 3.187572 3.192353 0.155041 0.057584 0.092329 |
| 135.9 | A | 0.4685 | 3.396153 3.188850 3.191225 0.155455 0.058374 0.092141 | 3.395760 3.187216 3.194442 0.152833 0.058343 0.089779 |
| 137.1 | A | 0.5050 | 3.396039 3.188340 3.192741 0.153874 0.057509 0.090905 | 3.395930 3.187902 3.192930 0.154524 0.059142 0.090939 |
| 138.0 | A | 0.4425 | 3.397000 3.186923 3.192468 0.153937 0.059099 0.091847 | 3.394873 3.189288 3.193050 0.154464 0.057546 0.089982 |
| 142.0 | A | 0.4756 | 3.395628 3.188777 3.191160 0.155073 0.059937 0.091009 | 3.396236 3.187240 3.194578 0.153279 0.056622 0.090907 |
| 142.8 | A | 0.4796 | 3.397048 3.187142 3.192644 0.154094 0.057874 0.091986 | 3.394814 3.188898 3.192935 0.154290 0.058711 0.089887 |
| 144.0 | A | 0.4655 | 3.395386 3.187924 3.192842 0.155115 0.057604 0.091235 | 3.396474 3.188170 3.192806 0.153274 0.058988 0.090608 |
| 144.7 | A | 0.5561 | 3.395605 3.188196 3.194081 0.153238 0.058758 0.090389 | 3.396317 3.187935 3.191607 0.155155 0.057845 0.091520 |
| 146.7 | A | 0.4610 | 3.394753 3.188768 3.191879 0.155502 0.057652 0.090109 | 3.397148 3.187339 3.193779 0.152819 0.058970 0.091819 |
| 149.5 | A | 0.4754 | 3.394648 3.189336 3.193753 0.154427 0.057381 0.090268 | 3.397221 3.186803 3.191877 0.153941 0.059237 0.091629 |
| 150.6 | A | 0.4584 | 3.395507 3.187869 3.192597 0.153938 0.058886 0.091140 | 3.396313 3.188285 3.192870 0.154546 0.057807 0.090662 |
| 153.7 | A | 0.5464 | 3.394679 3.188371 3.194552 0.153009 0.057561 0.090032 | 3.397239 3.187908 3.191082 0.155336 0.059087 0.091879 |
| 155.7 | A | 0.4040 | 3.395733 3.187062 3.192476 0.153133 0.058157 0.090385 | 3.396059 3.189063 3.193077 0.155258 0.058469 0.091511 |
| 157.3 | A | 0.4597 | 3.396334 3.186575 3.193646 0.153245 0.058079 0.091124 | 3.395552 3.189529 3.191999 0.155132 0.058574 0.090772 |
| 158.5 | A | 0.3453 | 3.395763 3.188074 3.192789 0.152836 0.058699 0.090648 | 3.396053 3.188106 3.192754 0.155558 0.057917 0.091215 |
| 160.2 | A | 0.6261 | 3.396237 3.188257 3.194521 0.152219 0.058818 0.091806 | 3.395857 3.188025 3.191436 0.156171 0.057767 0.090104 |
| 165.3 | A | 0.3472 | 3.395603 3.188703 3.192363 0.153804 0.058739 0.091147 | 3.396217 3.187453 3.193171 0.154525 0.057923 0.090756 |
| 165.7 | A | 0.3285 | 3.395710 3.188387 3.192686 0.154538 0.059166 0.090909 | 3.396031 3.187759 3.192771 0.153851 0.057506 0.090957 |
| 167.7 | A | 0.3469 | 3.396107 3.187447 3.193429 0.154915 0.057993 0.090975 | 3.395711 3.188632 3.192148 0.153486 0.058602 0.090871 |
| 169.8 | A | 0.3392 | 3.396420 3.187854 3.192745 0.154042 0.058061 0.091228 | 3.395346 3.188303 3.192788 0.154341 0.058560 0.090644 |
| 176.9 | A | 0.2855 | 3.395825 3.187693 3.192963 0.154160 0.058309 0.091194 | 3.395912 3.188215 3.192569 0.154227 0.058293 0.090669 |
| 183.3 | A | 0.2886 | 3.395558 3.187791 3.192949 0.154196 0.058176 0.090960 | 3.396187 3.188233 3.192585 0.154113 0.058424 0.090951 |
| 263.7 | A | 0.2729 | 3.392236 3.185825 3.190125 0.153710 0.057930 0.091220 | 3.400181 3.190721 3.196092 0.154763 0.058486 0.090574 |
| 267.9 | A | 0.3629 | 3.391809 3.185830 3.190270 0.153679 0.057573 0.091507 | 3.401158 3.191195 3.196397 0.155023 0.058905 0.090120 |
| 274.8 | A | 0.4056 | 3.401519 3.191235 3.196186 0.155458 0.059632 0.091230 | 3.391881 3.185978 3.190786 0.153165 0.057069 0.090804 |
| 279.4 | A | 0.3406 | 3.384143 3.182672 3.184029 0.152093 0.055631 0.090392 | 3.409012 3.194138 3.202410 0.156595 0.061201 0.091667 |
| 286.3 | A | 0.2799 | 3.390109 3.184808 3.189023 0.153380 0.056534 0.091021 | 3.402398 3.191958 3.197032 0.155152 0.060263 0.090880 |
| 291.8 | A | 0.2724 | 3.386086 3.182727 3.186054 0.152971 0.054772 0.090508 | 3.406408 3.193751 3.200009 0.155428 0.061992 0.091491 |
| 298.0 | A | 0.3627 | 3.390984 3.186172 3.187910 0.153474 0.056227 0.089804 | 3.402012 3.190863 3.198433 0.155050 0.060523 0.092359 |
| 303.1 | A | 0.3681 | 3.415724 3.199536 3.204496 0.156754 0.063392 0.094860 | 3.377936 3.177393 3.181994 0.151900 0.053755 0.087606 |
| 308.8 | A | 0.2715 | 3.407039 3.195663 3.200320 0.154972 0.060476 0.093873 | 3.385085 3.180714 3.185327 0.153285 0.056205 0.088293 |
| 314.5 | A | 0.3093 | 3.383611 3.182007 3.184820 0.152073 0.054656 0.088093 | 3.409310 3.194758 3.201361 0.156402 0.062275 0.094296 |
| 316.3 | A | 0.2441 | 3.398303 3.187366 3.193819 0.155464 0.060187 0.091493 | 3.393670 3.189093 3.191773 0.152764 0.056441 0.090629 |
| 318.6 | A | 0.2879 | 3.396428 3.187748 3.192838 0.154093 0.058754 0.090954 | 3.395343 3.188202 3.192591 0.154248 0.057956 0.090974 |
| 324.8 | A | 0.3842 | 3.397080 3.187779 3.193445 0.153679 0.059034 0.090469 | 3.394844 3.188161 3.192017 0.154626 0.057799 0.091471 |
| 329.0 | A | 0.4106 | 3.394119 3.188135 3.192132 0.154319 0.057963 0.091339 | 3.397964 3.187872 3.193368 0.154072 0.058964 0.090756 |
| 329.5 | A | 0.2972 | 3.395566 3.187449 3.192495 0.154399 0.058537 0.090884 | 3.396191 3.188616 3.192953 0.153885 0.058134 0.091081 |
| 331.5 | A | 0.3296 | 3.396287 3.187617 3.191508 0.154153 0.057990 0.091122 | 3.395648 3.188373 3.193967 0.154189 0.058790 0.090880 |
| 335.3 | A | 0.2562 | 3.396560 3.189116 3.192984 0.153836 0.057854 0.091382 | 3.395173 3.186957 3.192458 0.154449 0.058793 0.090568 |
| 338.1 | A | 0.3029 | 3.396952 3.188700 3.194435 0.154478 0.059375 0.091413 | 3.394999 3.187242 3.191054 0.153880 0.057429 0.090566 |
| 346.2 | A | 0.2772 | 3.397779 3.188894 3.194849 0.154482 0.059768 0.091178 | 3.394108 3.187067 3.190681 0.153868 0.057017 0.090761 |
| 354.3 | A | 0.3961 | 3.396231 3.188474 3.193480 0.154203 0.058852 0.090826 | 3.395870 3.187472 3.192053 0.154224 0.058055 0.091224 |
| 357.3 | A | 0.3689 | 3.396836 3.188285 3.192577 0.154239 0.058478 0.091138 | 3.395558 3.187705 3.193011 0.154257 0.058584 0.091029 |
| 365.8 | A | 0.2920 | 3.396097 3.188206 3.193020 0.154258 0.058253 0.091233 | 3.395952 3.187769 3.192503 0.154172 0.058623 0.090796 |

The mean of a mode's two senses misses the relaxed cell's ε∞ by up to 0.027, mostly because these runs sample the k-points differently. What the two senses share cancels in their difference.

So the Raman tensors, in Å²/√amu, are as follows, with one for each partner of a degenerate mode.

| cm⁻¹ | Symmetry | xx | yy | zz | yz | xz | xy |
| --- | --- | --- | --- | --- | --- | --- | --- |
| 16.9 | A | -0.088 | 0.006 | -0.014 | -0.064 | 0.023 | 0.043 |
| 18.8 | A | 0.074 | -0.002 | -0.025 | 0.015 | 0.009 | 0.014 |
| 20.0 | A | -0.065 | -0.068 | 0.076 | -0.002 | 0.043 | -0.086 |
| 20.5 | A | 0.087 | 0.039 | -0.064 | 0.039 | 0.047 | 0.052 |
| 22.8 | A | 0.054 | 0.147 | -0.061 | -0.011 | 0.050 | -0.044 |
| 24.4 | A | 0.068 | 0.174 | -0.159 | 0.045 | -0.014 | 0.103 |
| 25.1 | A | -0.052 | 0.074 | -0.175 | 0.039 | 0.056 | 0.037 |
| 26.6 | A | -0.104 | -0.043 | 0.051 | -0.064 | 0.048 | -0.033 |
| 27.3 | A | -0.102 | -0.195 | 0.110 | -0.015 | -0.053 | -0.111 |
| 28.0 | A | -0.046 | 0.039 | 0.090 | 0.015 | -0.099 | -0.020 |
| 29.1 | A | -0.011 | -0.003 | 0.018 | -0.005 | 0.066 | -0.100 |
| 30.5 | A | 0.065 | -0.180 | 0.138 | 0.034 | 0.068 | -0.020 |
| 32.2 | A | 0.107 | -0.094 | -0.054 | 0.046 | -0.040 | 0.074 |
| 33.0 | A | -0.013 | -0.113 | 0.150 | -0.037 | -0.009 | -0.134 |
| 35.0 | A | 0.091 | 0.162 | -0.156 | 0.021 | -0.045 | 0.201 |
| 35.3 | A | -0.094 | 0.085 | -0.078 | -0.030 | 0.030 | 0.045 |
| 36.8 | A | -0.011 | -0.162 | 0.239 | -0.037 | 0.064 | -0.265 |
| 37.1 | A | 0.043 | -0.063 | -0.020 | -0.034 | 0.015 | 0.012 |
| 38.0 | A | 0.094 | 0.399 | -0.501 | 0.220 | 0.089 | 0.354 |
| 39.0 | A | 0.050 | -0.160 | 0.112 | -0.061 | -0.069 | -0.092 |
| 40.1 | A | 0.092 | -0.346 | 0.295 | 0.042 | -0.042 | -0.121 |
| 40.5 | A | -0.200 | 0.073 | 0.041 | 0.005 | 0.133 | -0.276 |
| 41.5 | A | 0.009 | 0.342 | -0.204 | 0.146 | 0.004 | 0.039 |
| 41.9 | A | -0.163 | 0.443 | -0.336 | 0.168 | 0.379 | -0.366 |
| 43.0 | A | 0.013 | 0.198 | -0.131 | 0.055 | 0.143 | -0.333 |
| 44.4 | A | -0.048 | 0.123 | -0.113 | 0.063 | 0.103 | 0.021 |
| 44.9 | A | 0.128 | 0.027 | 0.051 | 0.181 | -0.141 | 0.125 |
| 45.1 | A | 0.066 | -0.192 | 0.200 | -0.040 | -0.088 | -0.044 |
| 46.9 | A | 0.407 | -0.227 | -0.215 | 0.056 | -0.200 | 0.485 |
| 47.5 | A | -0.100 | 0.062 | 0.300 | 0.027 | -0.117 | -0.172 |
| 48.8 | A | 0.362 | -0.016 | -0.122 | 0.255 | -0.320 | 0.317 |
| 49.6 | A | 0.432 | -0.108 | -0.076 | 0.240 | -0.164 | 0.158 |
| 51.0 | A | 0.092 | -0.082 | 0.241 | -0.063 | -0.015 | -0.046 |
| 52.3 | A | -0.008 | 0.194 | -0.187 | 0.346 | 0.007 | -0.170 |
| 53.1 | A | 0.323 | -0.075 | 0.230 | 0.056 | -0.186 | 0.177 |
| 53.8 | A | 0.150 | 0.124 | 0.112 | 0.243 | -0.283 | 0.029 |
| 54.9 | A | 0.008 | -0.099 | 0.006 | -0.195 | -0.025 | 0.105 |
| 55.8 | A | 0.257 | -0.009 | -0.028 | 0.124 | -0.096 | -0.097 |
| 57.9 | A | 0.317 | 0.130 | -0.063 | 0.379 | -0.179 | 0.166 |
| 58.9 | A | 0.245 | 0.033 | -0.230 | 0.033 | 0.195 | 0.144 |
| 59.5 | A | -0.503 | -0.273 | -0.305 | -0.449 | 0.313 | 0.087 |
| 61.4 | A | 0.087 | -0.276 | 0.229 | -0.185 | 0.066 | -0.106 |
| 63.6 | A | -0.128 | 0.444 | 0.035 | 0.498 | 0.147 | -0.100 |
| 63.9 | A | -0.103 | -0.072 | 0.124 | -0.014 | -0.193 | 0.028 |
| 65.2 | A | 0.104 | -0.199 | 0.571 | -0.229 | -0.238 | -0.039 |
| 66.8 | A | 0.081 | -0.051 | 0.005 | -0.045 | 0.086 | -0.159 |
| 69.1 | A | 0.009 | 0.114 | 0.278 | 0.043 | -0.068 | 0.107 |
| 70.1 | A | 0.408 | 0.343 | -0.010 | 0.127 | -0.102 | 0.184 |
| 71.0 | A | 0.324 | -0.196 | 0.157 | -0.034 | -0.207 | 0.303 |
| 74.3 | A | -0.174 | -0.271 | 0.169 | -0.143 | -0.084 | -0.140 |
| 76.1 | A | -0.196 | 0.125 | -0.382 | 0.204 | 0.059 | -0.123 |
| 77.3 | A | -0.054 | -0.069 | 0.061 | -0.042 | 0.058 | -0.271 |
| 79.6 | A | 0.078 | -0.049 | -0.073 | 0.257 | 0.102 | -0.091 |
| 83.4 | A | 0.012 | -0.824 | 0.188 | -0.106 | -0.153 | -0.209 |
| 83.9 | A | -0.217 | 0.155 | -0.115 | 0.055 | 0.161 | 0.016 |
| 85.9 | A | -0.264 | -0.214 | 0.054 | 0.092 | 0.065 | -0.204 |
| 87.1 | A | 0.128 | -0.003 | 0.069 | 0.028 | 0.265 | -0.179 |
| 87.6 | A | 0.215 | -0.135 | 0.459 | 0.342 | 0.281 | -0.530 |
| 88.0 | A | 0.101 | 0.205 | -0.150 | 0.062 | 0.070 | -0.022 |
| 91.8 | A | 0.023 | 0.120 | 0.093 | 0.079 | -0.259 | 0.042 |
| 92.0 | A | -0.009 | 0.298 | 0.203 | -0.230 | -0.240 | -0.001 |
| 93.4 | A | -0.142 | -0.181 | -0.064 | 0.069 | 0.169 | 0.163 |
| 94.5 | A | -0.140 | 0.435 | -0.151 | -0.033 | 0.019 | -0.039 |
| 97.0 | A | 0.086 | 0.110 | 0.387 | -0.187 | -0.507 | -0.236 |
| 98.4 | A | -0.109 | -0.397 | 0.308 | -0.145 | 0.030 | -0.029 |
| 99.4 | A | 0.437 | -0.096 | -0.353 | -0.156 | -0.304 | 0.193 |
| 101.7 | A | -0.354 | 0.308 | 0.047 | -0.191 | -0.094 | -0.094 |
| 104.0 | A | -0.551 | 0.511 | 0.142 | -0.020 | -0.165 | -0.058 |
| 105.1 | A | 0.362 | -0.577 | -0.144 | -0.128 | -0.112 | -0.162 |
| 106.2 | A | 0.515 | -0.474 | -0.179 | 0.017 | 0.270 | -0.060 |
| 107.5 | A | 0.251 | -0.223 | -0.209 | -0.147 | 0.119 | -0.304 |
| 110.0 | A | 0.002 | -0.037 | 0.076 | -0.151 | 0.026 | -0.043 |
| 110.9 | A | -0.700 | -0.078 | 0.511 | -0.139 | 0.115 | -0.285 |
| 112.2 | A | -0.261 | 0.035 | 0.103 | -0.217 | -0.177 | -0.068 |
| 113.0 | A | -0.446 | -0.005 | 0.637 | -0.065 | -0.049 | 0.078 |
| 114.2 | A | -0.010 | 0.191 | -0.098 | -0.212 | -0.111 | -0.389 |
| 115.6 | A | 0.085 | 0.742 | -0.496 | -0.142 | -0.108 | -0.542 |
| 117.8 | A | 0.018 | -0.303 | 0.009 | 0.022 | 0.289 | 0.302 |
| 119.7 | A | 0.254 | -0.600 | 0.070 | 0.098 | 0.258 | 0.150 |
| 121.3 | A | -0.268 | -0.138 | 0.166 | -0.283 | -0.216 | -0.305 |
| 121.9 | A | 0.358 | -0.181 | -0.215 | 0.194 | 0.074 | 0.352 |
| 122.6 | A | 0.041 | -0.053 | -0.055 | 0.239 | 0.447 | -0.042 |
| 126.3 | A | 0.118 | -0.079 | -0.137 | -0.005 | -0.019 | 0.216 |
| 127.8 | A | -0.010 | 0.056 | 0.011 | 0.294 | 0.045 | 0.023 |
| 128.5 | A | -0.030 | -0.499 | -0.089 | -0.286 | 0.126 | -0.077 |
| 130.9 | A | 0.008 | -0.231 | 0.110 | 0.045 | -0.164 | 0.089 |
| 131.1 | A | 0.163 | -0.174 | -0.005 | 0.059 | -0.099 | 0.534 |
| 132.5 | A | 0.014 | 0.188 | 0.143 | -0.083 | 0.023 | 0.031 |
| 135.3 | A | -0.127 | 0.082 | 0.076 | -0.142 | 0.128 | -0.244 |
| 135.9 | A | 0.043 | 0.180 | -0.354 | 0.289 | 0.003 | 0.260 |
| 137.1 | A | 0.011 | 0.045 | -0.019 | -0.066 | -0.167 | -0.003 |
| 138.0 | A | 0.248 | -0.276 | -0.068 | -0.061 | 0.181 | 0.217 |
| 142.0 | A | -0.066 | 0.167 | -0.370 | 0.194 | 0.359 | 0.011 |
| 142.8 | A | 0.240 | -0.189 | -0.031 | -0.021 | -0.090 | 0.226 |
| 144.0 | A | -0.120 | -0.027 | 0.004 | 0.204 | -0.153 | 0.069 |
| 144.7 | A | -0.066 | 0.024 | 0.229 | -0.178 | 0.085 | -0.105 |
| 146.7 | A | -0.268 | 0.160 | -0.212 | 0.300 | -0.147 | -0.191 |
| 149.5 | A | -0.279 | 0.275 | 0.203 | 0.053 | -0.201 | -0.148 |
| 150.6 | A | -0.091 | -0.047 | -0.031 | -0.068 | 0.121 | 0.054 |
| 153.7 | A | -0.242 | 0.044 | 0.327 | -0.220 | -0.144 | -0.174 |
| 155.7 | A | -0.042 | -0.255 | -0.077 | -0.271 | -0.040 | -0.144 |
| 157.3 | A | 0.088 | -0.331 | 0.185 | -0.212 | -0.056 | 0.039 |
| 158.5 | A | -0.043 | -0.005 | 0.005 | -0.406 | 0.117 | -0.085 |
| 160.2 | A | 0.031 | 0.019 | 0.254 | -0.325 | 0.087 | 0.140 |
| 165.3 | A | -0.091 | 0.186 | -0.120 | -0.107 | 0.121 | 0.058 |
| 165.7 | A | -0.050 | 0.099 | -0.013 | 0.108 | 0.260 | -0.008 |
| 167.7 | A | 0.059 | -0.176 | 0.190 | 0.212 | -0.090 | 0.015 |
| 169.8 | A | 0.163 | -0.068 | -0.007 | -0.045 | -0.076 | 0.089 |
| 176.9 | A | -0.016 | -0.094 | 0.071 | -0.012 | 0.003 | 0.095 |
| 183.3 | A | -0.112 | -0.079 | 0.065 | 0.015 | -0.044 | 0.002 |
| 263.7 | A | -1.501 | -0.925 | -1.127 | -0.199 | -0.105 | 0.122 |
| 267.9 | A | -1.328 | -0.762 | -0.870 | -0.191 | -0.189 | 0.197 |
| 274.8 | A | 1.225 | 0.668 | 0.686 | 0.291 | 0.326 | 0.054 |
| 279.4 | A | -3.763 | -1.735 | -2.782 | -0.681 | -0.843 | -0.193 |
| 286.3 | A | -2.263 | -1.317 | -1.475 | -0.326 | -0.687 | 0.026 |
| 291.8 | A | -3.846 | -2.086 | -2.641 | -0.465 | -1.366 | -0.186 |
| 298.0 | A | -1.568 | -0.667 | -1.496 | -0.224 | -0.611 | -0.363 |
| 303.1 | A | 5.292 | 3.101 | 3.151 | 0.680 | 1.350 | 1.016 |
| 308.8 | A | 4.169 | 2.839 | 2.847 | 0.320 | 0.811 | 1.060 |
| 314.5 | A | -4.283 | -2.125 | -2.757 | -0.721 | -1.270 | -1.034 |
| 316.3 | A | 0.978 | -0.365 | 0.432 | 0.570 | 0.791 | 0.182 |
| 318.6 | A | 0.194 | -0.081 | 0.044 | -0.028 | 0.143 | -0.004 |
| 324.8 | A | 0.300 | -0.051 | 0.192 | -0.127 | 0.166 | -0.134 |
| 329.0 | A | -0.483 | 0.033 | -0.155 | 0.031 | -0.126 | 0.073 |
| 329.5 | A | -0.108 | -0.202 | -0.079 | 0.089 | 0.070 | -0.034 |
| 331.5 | A | 0.100 | -0.118 | -0.385 | -0.006 | -0.125 | 0.038 |
| 335.3 | A | 0.279 | 0.434 | 0.106 | -0.123 | -0.189 | 0.164 |
| 338.1 | A | 0.332 | 0.248 | 0.575 | 0.102 | 0.331 | 0.144 |
| 346.2 | A | 0.683 | 0.340 | 0.775 | 0.114 | 0.512 | 0.078 |
| 354.3 | A | 0.047 | 0.130 | 0.186 | -0.003 | 0.104 | -0.052 |
| 357.3 | A | 0.179 | 0.081 | -0.061 | -0.003 | -0.015 | 0.015 |
| 365.8 | A | 0.026 | 0.077 | 0.091 | 0.015 | -0.065 | 0.077 |

#### The lines of a powder

A powder sees only a tensor's mean a and its anisotropy γ, summed in squares over any partners. The activity, here for each primitive cell, is 45a² + 7γ², and the depolarisation ratio is 3γ²/(45a² + 4γ²), which is 0.75 unless the mode keeps the whole symmetry. For the strongest line, at 303 cm⁻¹ (A), a² = 14.8073 and γ² = 14.6389 Å⁴/amu, so 45a² + 7γ² = 768.80. A line's area is the activity times (ν₀ − ν)⁴ (n + 1)/ν, where ν₀ is the laser's 18,797 cm⁻¹ and n is the mode's occupation, here 0.305 at 300 K. These modes include polar ones. Light that is sent straight back makes a wave along its own path, whose field mixes those modes and moves some of their scattering to other frequencies. So the waves were found for 300 directions, and each one's scattering was shared among the modes that it is made of, with a weight of 1/(1 + (Δ/15 cm⁻¹)⁴) for its distance Δ from each. That usually lowers a polar line's activity, and mixing can raise it. The depolarisation ratios are those of the plain tensors. For this line the activity that is seen becomes 769.44. As the share of the light that is sent straight back, this line's is 175 × 10⁻⁹ per cm and steradian.

| cm⁻¹ | Symmetry | a² | γ² | Activity (Å⁴/amu) | Activity seen | Depolarisation | Area (strongest = 100) | Kinetic energy and motion |
| --- | --- | --- | --- | --- | --- | --- | --- | --- |
| 16.9 | A | 0.0010 | 0.0268 | 0.233 | 0.236 | 0.53 | 5.7 | Hg 75%, Cl 16% |
| 18.8 | A | 0.0002 | 0.0096 | 0.0783 | 0.0746 | 0.58 | 1.5 | Hg 64%, Cl 19% |
| 20.0 | A | 0.0004 | 0.0481 | 0.353 | 0.329 | 0.69 | 5.7 | Hg 60%, Cl 20%, Cs 17% |
| 20.5 | A | 0.0004 | 0.0371 | 0.278 | 0.307 | 0.67 | 5.1 | Hg 34%, Cl 28%, Au 22% |
| 22.8 | A | 0.0021 | 0.0461 | 0.419 | 0.455 | 0.49 | 6.2 | Hg 45%, Cl 23%, Au 18% |
| 24.4 | A | 0.0008 | 0.125 | 0.910 | 0.958 | 0.70 | 11.4 | Hg 29%, Au 28%, Cl 24% |
| 25.1 | A | 0.0026 | 0.0644 | 0.568 | 0.555 | 0.52 | 6.3 | Hg 39%, Au 29%, Cl 22% |
| 26.6 | A | 0.0010 | 0.0407 | 0.331 | 0.329 | 0.58 | 3.3 | Hg 57%, Cl 20% |
| 27.3 | A | 0.0039 | 0.120 | 1.01 | 0.990 | 0.55 | 9.4 | Hg 54%, Cs 20% |
| 28.0 | A | 0.0008 | 0.0456 | 0.354 | 0.304 | 0.63 | 2.8 | Hg 48%, Au 21%, Cl 20% |
| 29.1 | A | 0 | 0.0441 | 0.309 | 0.299 | 0.75 | 2.5 | Hg 43%, Cl 23%, Au 16% |
| 30.5 | A | 0.0001 | 0.102 | 0.717 | 0.743 | 0.74 | 5.7 | Hg 57%, Cs 20%, Cl 17% |
| 32.2 | A | 0.0002 | 0.0616 | 0.439 | 0.499 | 0.73 | 3.5 | Hg 68%, Cl 18% |
| 33.0 | A | 0.0001 | 0.111 | 0.780 | 0.682 | 0.75 | 4.5 | Hg 58%, Cl 20% |
| 35.0 | A | 0.0011 | 0.212 | 1.53 | 1.55 | 0.71 | 9.2 | Hg 49%, Cs 34% |
| 35.3 | A | 0.0008 | 0.0411 | 0.325 | 0.796 | 0.61 | 4.6 | Hg 69%, Cl 18% |
| 36.8 | A | 0.0005 | 0.351 | 2.47 | 1.60 | 0.74 | 8.6 | Hg 59%, Cl 23% |
| 37.1 | A | 0.0002 | 0.0130 | 0.0988 | 0.536 | 0.65 | 2.8 | Hg 60% |
| 38.0 | A | 0 | 1.17 | 8.21 | 8.63 | 0.75 | 43.5 | Hg 50%, Cl 27% |
| 39.0 | A | 0 | 0.112 | 0.782 | 0.577 | 0.75 | 2.8 | Hg 53%, Cl 18%, Au 16% |
| 40.1 | A | 0.0002 | 0.376 | 2.64 | 2.56 | 0.75 | 11.7 | Hg 55%, Cl 18% |
| 40.5 | A | 0.0008 | 0.348 | 2.48 | 2.56 | 0.73 | 11.4 | Hg 48%, Cs 24%, Cl 17% |
| 41.5 | A | 0.0024 | 0.295 | 2.17 | 2.77 | 0.69 | 11.8 | Hg 57%, Cl 21% |
| 41.9 | A | 0.0003 | 1.42 | 9.96 | 10.4 | 0.75 | 43.6 | Hg 61%, Cl 18%, Au 16% |
| 43.0 | A | 0.0007 | 0.484 | 3.42 | 2.68 | 0.74 | 10.7 | Hg 51%, Cl 24% |
| 44.4 | A | 0.0002 | 0.0898 | 0.636 | 1.16 | 0.74 | 4.3 | Hg 44%, Au 21%, Cl 20% |
| 44.9 | A | 0.0047 | 0.213 | 1.70 | 1.65 | 0.60 | 6.1 | Hg 56%, Cl 20%, Cs 16% |
| 45.1 | A | 0.0006 | 0.153 | 1.10 | 2.10 | 0.72 | 7.6 | Hg 53%, Cl 23% |
| 46.9 | A | 0.0001 | 1.23 | 8.62 | 7.27 | 0.75 | 24.6 | Hg 42%, Cl 35% |
| 47.5 | A | 0.0076 | 0.253 | 2.12 | 2.16 | 0.56 | 7.1 | Hg 44%, Cl 21%, Cs 21% |
| 48.8 | A | 0.0055 | 0.998 | 7.24 | 5.16 | 0.71 | 16.1 | Hg 37%, Cl 27%, Cs 21% |
| 49.6 | A | 0.0068 | 0.604 | 4.54 | 5.23 | 0.67 | 15.9 | Hg 37%, Cl 34%, Cs 21% |
| 51.0 | A | 0.0070 | 0.0976 | 0.996 | 2.17 | 0.42 | 6.2 | Hg 38%, Cl 35% |
| 52.3 | A | 0 | 0.555 | 3.89 | 3.89 | 0.75 | 10.7 | Hg 34%, Cl 24%, Cs 18% |
| 53.1 | A | 0.0255 | 0.337 | 3.51 | 2.96 | 0.41 | 7.9 | Hg 35%, Cl 27%, Cs 22% |
| 53.8 | A | 0.0166 | 0.422 | 3.70 | 3.54 | 0.52 | 9.2 | Hg 40%, Cl 26%, Cs 23% |
| 54.9 | A | 0.0008 | 0.160 | 1.15 | 1.38 | 0.71 | 3.5 | Cl 38%, Hg 25%, Cs 18% |
| 55.8 | A | 0.0054 | 0.178 | 1.49 | 1.96 | 0.56 | 4.7 | Cl 45%, Hg 26%, Cs 21% |
| 57.9 | A | 0.0163 | 0.717 | 5.76 | 5.81 | 0.60 | 13.2 | Cl 39%, Cs 24%, Hg 20% |
| 58.9 | A | 0.0002 | 0.350 | 2.46 | 2.58 | 0.74 | 5.7 | Cl 52%, Hg 32% |
| 59.5 | A | 0.130 | 0.969 | 12.6 | 11.2 | 0.30 | 24.1 | Hg 45%, Cl 29% |
| 61.4 | A | 0.0002 | 0.353 | 2.48 | 2.56 | 0.75 | 5.2 | Cl 43%, Hg 25%, Cs 17% |
| 63.6 | A | 0.0136 | 1.10 | 8.30 | 7.69 | 0.66 | 14.6 | Cl 47%, Hg 30% |
| 63.9 | A | 0.0003 | 0.160 | 1.13 | 2.92 | 0.74 | 5.5 | Cl 56%, Hg 19% |
| 65.2 | A | 0.0251 | 0.783 | 6.61 | 5.71 | 0.55 | 10.4 | Cl 53%, Hg 22% |
| 66.8 | A | 0.0001 | 0.117 | 0.828 | 1.44 | 0.74 | 2.5 | Cl 60%, Hg 23% |
| 69.1 | A | 0.0179 | 0.109 | 1.57 | 1.46 | 0.26 | 2.4 | Cl 54%, K 18%, Hg 15% |
| 70.1 | A | 0.0608 | 0.333 | 5.07 | 4.77 | 0.25 | 7.6 | Cl 46%, Hg 29% |
| 71.0 | A | 0.0091 | 0.619 | 4.74 | 4.70 | 0.64 | 7.3 | Cl 52%, Hg 21%, Cs 15% |
| 74.3 | A | 0.0085 | 0.302 | 2.50 | 2.33 | 0.57 | 3.3 | Cl 55% |
| 76.1 | A | 0.0228 | 0.378 | 3.67 | 3.61 | 0.45 | 4.9 | Cl 61% |
| 77.3 | A | 0.0004 | 0.250 | 1.77 | 2.85 | 0.74 | 3.8 | Cl 54%, K 25% |
| 79.6 | A | 0.0002 | 0.275 | 1.93 | 2.27 | 0.74 | 2.9 | Cl 64% |
| 83.4 | A | 0.0432 | 1.11 | 9.73 | 9.56 | 0.52 | 11.0 | Cl 69%, K 17% |
| 83.9 | A | 0.0035 | 0.199 | 1.55 | 1.74 | 0.63 | 2.0 | Cl 71%, K 17% |
| 85.9 | A | 0.0200 | 0.250 | 2.65 | 2.83 | 0.40 | 3.1 | Cl 69%, K 23% |
| 87.1 | A | 0.0041 | 0.322 | 2.44 | 2.45 | 0.66 | 2.6 | Cl 74% |
| 87.6 | A | 0.0323 | 1.70 | 13.3 | 9.00 | 0.62 | 9.5 | Cl 45%, K 33% |
| 88.0 | A | 0.0027 | 0.127 | 1.01 | 3.05 | 0.61 | 3.2 | Cl 66%, K 23% |
| 91.8 | A | 0.0062 | 0.233 | 1.91 | 2.46 | 0.58 | 2.4 | Cl 43%, K 39% |
| 92.0 | A | 0.0269 | 0.407 | 4.06 | 4.15 | 0.43 | 4.0 | Cl 71%, K 19% |
| 93.4 | A | 0.0166 | 0.191 | 2.08 | 2.25 | 0.38 | 2.1 | Cl 65%, K 26% |
| 94.5 | A | 0.0023 | 0.346 | 2.53 | 3.51 | 0.70 | 3.2 | Cl 71% |
| 97.0 | A | 0.0377 | 1.13 | 9.58 | 7.64 | 0.54 | 6.7 | Cl 65%, K 23% |
| 98.4 | A | 0.0044 | 0.445 | 3.31 | 4.42 | 0.68 | 3.8 | Cl 65%, K 21% |
| 99.4 | A | 0 | 0.949 | 6.65 | 6.06 | 0.75 | 5.1 | Cl 72%, K 18% |
| 101.7 | A | 0 | 0.496 | 3.47 | 4.10 | 0.75 | 3.3 | Cl 77% |
| 104.0 | A | 0.0011 | 0.966 | 6.81 | 5.71 | 0.74 | 4.4 | Cl 73%, K 17% |
| 105.1 | A | 0.0143 | 0.828 | 6.44 | 7.53 | 0.63 | 5.7 | Cl 83% |
| 106.2 | A | 0.0021 | 1.00 | 7.12 | 7.54 | 0.73 | 5.6 | Cl 77% |
| 107.5 | A | 0.0037 | 0.603 | 4.39 | 5.06 | 0.70 | 3.7 | Cl 83% |
| 110.0 | A | 0.0002 | 0.0861 | 0.611 | 2.82 | 0.73 | 2.0 | Cl 76% |
| 110.9 | A | 0.0079 | 1.44 | 10.4 | 7.16 | 0.71 | 4.9 | Cl 83% |
| 112.2 | A | 0.0017 | 0.361 | 2.61 | 4.69 | 0.71 | 3.2 | Cl 81% |
| 113.0 | A | 0.0038 | 0.928 | 6.67 | 6.06 | 0.72 | 4.0 | Cl 90% |
| 114.2 | A | 0.0008 | 0.691 | 4.87 | 4.56 | 0.74 | 3.0 | Cl 80% |
| 115.6 | A | 0.0122 | 2.13 | 15.4 | 12.6 | 0.70 | 8.0 | Cl 91% |
| 117.8 | A | 0.0085 | 0.625 | 4.75 | 6.00 | 0.65 | 3.7 | Cl 76%, K 17% |
| 119.7 | A | 0.0084 | 0.902 | 6.69 | 4.83 | 0.68 | 2.9 | Cl 72%, K 23% |
| 121.3 | A | 0.0064 | 0.807 | 5.94 | 6.92 | 0.69 | 4.1 | Cl 74%, K 19% |
| 121.9 | A | 0.0002 | 0.810 | 5.68 | 6.28 | 0.75 | 3.7 | Cl 74%, K 19% |
| 122.6 | A | 0.0005 | 0.786 | 5.53 | 4.28 | 0.74 | 2.5 | Cl 88% |
| 126.3 | A | 0.0011 | 0.195 | 1.42 | 2.53 | 0.71 | 1.4 | Cl 79% |
| 127.8 | A | 0.0004 | 0.270 | 1.90 | 2.44 | 0.74 | 1.3 | Cl 73%, K 23% |
| 128.5 | A | 0.0425 | 0.505 | 5.45 | 4.31 | 0.39 | 2.3 | Cl 84% |
| 130.9 | A | 0.0014 | 0.203 | 1.48 | 2.09 | 0.70 | 1.1 | Cl 85% |
| 131.1 | A | 0 | 0.979 | 6.85 | 4.20 | 0.75 | 2.2 | Cl 84% |
| 132.5 | A | 0.0133 | 0.0494 | 0.943 | 2.30 | 0.19 | 1.2 | Cl 82% |
| 135.3 | A | 0.0001 | 0.330 | 2.32 | 2.16 | 0.75 | 1.0 | Cl 79%, K 19% |
| 135.9 | A | 0.0019 | 0.683 | 4.87 | 4.59 | 0.73 | 2.2 | Cl 71%, K 26% |
| 137.1 | A | 0.0001 | 0.0997 | 0.704 | 1.40 | 0.74 | 0.7 | Cl 88% |
| 138.0 | A | 0.0010 | 0.459 | 3.26 | 2.70 | 0.73 | 1.3 | Cl 89% |
| 142.0 | A | 0.0081 | 0.719 | 5.40 | 4.60 | 0.67 | 2.0 | Cl 87% |
| 142.8 | A | 0 | 0.320 | 2.24 | 2.95 | 0.75 | 1.3 | Cl 86% |
| 144.0 | A | 0.0023 | 0.222 | 1.66 | 2.14 | 0.67 | 0.9 | Cl 86% |
| 144.7 | A | 0.0039 | 0.218 | 1.70 | 1.93 | 0.62 | 0.8 | Cl 82% |
| 146.7 | A | 0.0114 | 0.607 | 4.76 | 3.99 | 0.62 | 1.7 | Cl 92% |
| 149.5 | A | 0.0044 | 0.467 | 3.47 | 2.92 | 0.68 | 1.2 | Cl 90% |
| 150.6 | A | 0.0031 | 0.0697 | 0.629 | 1.79 | 0.50 | 0.7 | Cl 85% |
| 153.7 | A | 0.0019 | 0.541 | 3.87 | 3.33 | 0.72 | 1.3 | Cl 80%, K 18% |
| 155.7 | A | 0.0155 | 0.326 | 2.98 | 2.59 | 0.49 | 1.0 | Cl 81%, K 18% |
| 157.3 | A | 0.0004 | 0.374 | 2.63 | 2.74 | 0.74 | 1.0 | Cl 84%, K 15% |
| 158.5 | A | 0.0002 | 0.560 | 3.93 | 3.85 | 0.75 | 1.4 | Cl 91% |
| 160.2 | A | 0.0103 | 0.451 | 3.62 | 3.26 | 0.60 | 1.2 | Cl 81%, K 15% |
| 165.3 | A | 0.0001 | 0.174 | 1.22 | 1.15 | 0.75 | 0.4 | Cl 93% |
| 165.7 | A | 0.0001 | 0.257 | 1.80 | 1.65 | 0.75 | 0.6 | Cl 91% |
| 167.7 | A | 0.0006 | 0.264 | 1.87 | 1.84 | 0.73 | 0.6 | Cl 88% |
| 169.8 | A | 0.0009 | 0.0902 | 0.670 | 0.868 | 0.68 | 0.3 | Cl 78%, K 21% |
| 176.9 | A | 0.0002 | 0.0480 | 0.343 | 0.394 | 0.72 | 0.1 | Cl 90% |
| 183.3 | A | 0.0018 | 0.0332 | 0.312 | 0.308 | 0.47 | 0.1 | Cl 56%, K 43% |
| 263.7 | A | 1.40 | 0.453 | 66.3 | 68.8 | 0.02 | 11.1 | Cl 99%; stretches Hg–Cl |
| 267.9 | A | 0.974 | 0.604 | 48.0 | 45.4 | 0.04 | 7.1 | Cl 100%; stretches Hg–Cl |
| 274.8 | A | 0.739 | 0.882 | 39.4 | 39.4 | 0.07 | 6.0 | Cl 99%; stretches Hg–Cl |
| 279.4 | A | 7.62 | 6.72 | 390 | 390 | 0.05 | 57.4 | Cl 100%; stretches Hg–Cl |
| 286.3 | A | 2.84 | 2.51 | 145 | 145 | 0.05 | 20.5 | Cl 100%; stretches Hg–Cl |
| 291.8 | A | 8.17 | 8.78 | 429 | 429 | 0.07 | 59.1 | Cl 99%; stretches Hg–Cl |
| 298.0 | A | 1.55 | 2.42 | 86.5 | 87.2 | 0.09 | 11.6 | Cl 99%; stretches Hg–Cl |
| 303.1 | A | 14.8 | 14.6 | 769 | 769 | 0.06 | 100.0 | Cl 99%; stretches Hg–Cl |
| 308.8 | A | 10.8 | 7.41 | 537 | 537 | 0.04 | 67.8 | Cl 100%; stretches Au–Cl |
| 314.5 | A | 9.33 | 13.3 | 513 | 512 | 0.08 | 62.9 | Cl 99%; stretches Hg–Cl |
| 316.3 | A | 0.122 | 4.32 | 35.7 | 35.1 | 0.57 | 4.3 | Cl 99%; stretches Au–Cl |
| 318.6 | A | 0.0027 | 0.121 | 0.968 | 1.86 | 0.60 | 0.2 | Cl 77%, Hg 23%; stretches Hg–Cl |
| 324.8 | A | 0.0215 | 0.282 | 2.94 | 3.31 | 0.40 | 0.4 | Cl 77%, Hg 22%; stretches Hg–Cl |
| 329.0 | A | 0.0406 | 0.271 | 3.72 | 3.43 | 0.28 | 0.4 | Cl 77%, Hg 21%; stretches Hg–Cl |
| 329.5 | A | 0.0169 | 0.0544 | 1.14 | 1.87 | 0.17 | 0.2 | Cl 75%, Au 20%; stretches Au–Cl |
| 331.5 | A | 0.0180 | 0.228 | 2.41 | 2.15 | 0.40 | 0.2 | Cl 77%, Hg 20%; stretches Hg–Cl |
| 335.3 | A | 0.0746 | 0.314 | 5.55 | 5.80 | 0.20 | 0.6 | Cl 75%, Au 24%; stretches Au–Cl |
| 338.1 | A | 0.148 | 0.509 | 10.2 | 10.7 | 0.18 | 1.2 | Cl 77%, Hg 23%; stretches Hg–Cl |
| 346.2 | A | 0.359 | 1.00 | 23.2 | 21.3 | 0.15 | 2.3 | Cl 77%, Hg 23%; stretches Hg–Cl |
| 354.3 | A | 0.0146 | 0.0550 | 1.04 | 1.06 | 0.19 | 0.1 | Cl 76%, Hg 24%; stretches Hg–Cl |
| 357.3 | A | 0.0044 | 0.0448 | 0.511 | 0.531 | 0.36 | 0.1 | Cl 76%, Hg 24%; stretches Hg–Cl |
| 365.8 | A | 0.0042 | 0.0349 | 0.433 | 0.377 | 0.32 | 0.0 | Cl 76%, Hg 23%; stretches Hg–Cl |

The Raman tensors are static ones, which hold for a laser well below the crystal's electronic transitions. On its k-mesh, r²SCAN+rVV10 gives a gap of 2.70 eV and a smallest direct gap of 2.73 eV. The r²SCAN run for the field gives a gap of 2.71 eV on its own mesh. The laser's 2.33 eV is 0.37 eV below the smallest calculated gap, where the approach to resonance can already strengthen some lines more than others.

These gaps are only a guide to where absorption starts, since semilocal functionals tend to make gaps too small, a k-mesh can miss the band edges, and excitons are left out. The modes' frequencies and symmetries don't depend on the laser, but the strengths are those of scattering far from resonance, and a spectrum measured with this laser may have different ones.

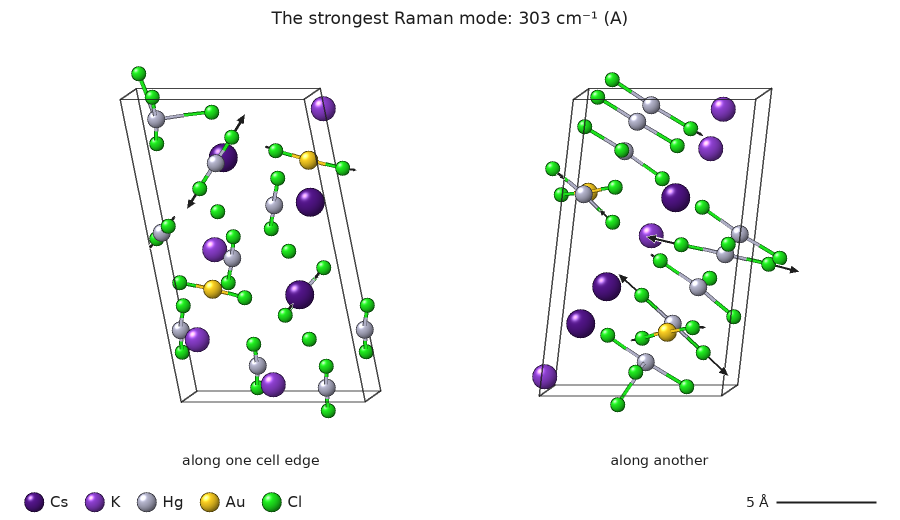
The strongest Raman mode of ordering F1-2 (P1), at 303 cm⁻¹ (A). Its kinetic energy and motion: Cl 99%; stretches Hg–Cl. The arrows give the atoms' displacements, much enlarged and seen along two edges of the cell. Those under 15% of the largest are left out.

With each line a Lorentzian of 6 cm⁻¹, an assumed width, the spectrum's peaks are as follows, in % of the tallest.

| cm⁻¹ | Height |
| --- | --- |
| 27 | 36.0 |
| 41 | 100.0 |
| 59 | 54.4 |
| 87 | 23.5 |
| 98 | 19.4 |
| 106 | 20.6 |
| 113 | 19.8 |
| 135 | 7.4 |
| 143 | 6.5 |
| 157 | 4.5 |
| 264 | 13.7 |
| 268 | 13.6 |
| 280 | 50.9 |
| 292 | 58.0 |
| 303 | 93.2 |
| 309 | 78.6 |
| 314 | 66.3 |
| 346 | 3.3 |

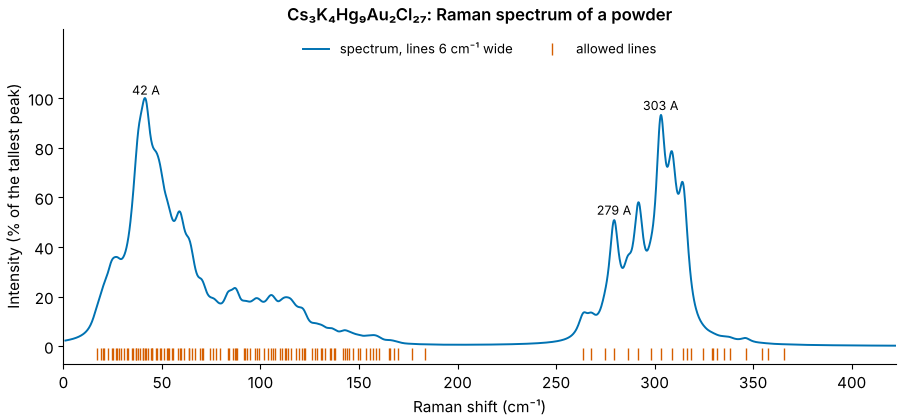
The Stokes Raman spectrum of a powder of ordering F1-2 (P1), for a laser at 532 nm and 300 K, with resonance left out, with an assumed width of 6 cm⁻¹. The ticks mark every real line that symmetry allows.

#### Error bars

Strong modes were repeated from a mesh of 3×3×2, which returned:

| cm⁻¹ | Symmetry | Q | At +Q | At −Q |
| --- | --- | --- | --- | --- |
| 303.1 | A | 0.3681 | 3.438128 3.212363 3.206941 0.158327 0.065122 0.096334 | 3.398280 3.189732 3.184272 0.153391 0.055065 0.088654 |
| 41.9 | A | 1.1216 | 3.415241 3.205660 3.191483 0.157573 0.064053 0.088092 | 3.419171 3.195597 3.198817 0.153783 0.055751 0.096278 |

For the mode at 303 cm⁻¹ (A), the tensor above, which is averaged over the symmetry, has a summed square of 54.18 Å⁴/amu. Times (8πQ/V)², with V = 1295.59 Å³, that is 0.002763 for the change in ε∞. The repeat gives 0.002983, which differs by 8%, rounded up. For the mode at 42 cm⁻¹ (A), the tensor above, which is averaged over the symmetry, has a summed square of 0.9481 Å⁴/amu. Times (8πQ/V)², with V = 1295.59 Å³, that is 0.0004489 for the change in ε∞. The repeat gives 0.0004711, which differs by 5%, rounded up. The areas are uncertain by about as much.

The error bars are numerical, and rounded up. They leave out the functional's own error, which is usually the larger, and all effects of temperature.

### Ordering F1-4 (P1)

#### The Raman tensors

A vibration scatters light if it changes the polarisability. The modes are from r²SCAN+rVV10. Third-order perturbation theory in r²SCAN, in our DFT code, gives how a shift of each atom changes the cell's polarisability. It bounds its own error by the change between its k-meshes and by a sum rule.

It returned these slopes of the polarisability in Å², for a shift of each atom along each axis, and 0.302 Å² as the bound on any one's error. They were then made to sum to zero over the atoms, and averaged over the symmetry.

| Atom | Shift | xx | yy | zz | yz | xz | xy |
| --- | --- | --- | --- | --- | --- | --- | --- |
| Cl1 | x | 1.5113 | -0.1878 | 1.0718 | -0.1768 | -1.4284 | 0.7353 |
| Cl1 | y | 1.0511 | 4.7390 | 0.6985 | -0.2006 | 0.7819 | 0.4147 |
| Cl1 | z | -1.6478 | 0.2718 | -2.2229 | 1.4677 | 0.6444 | -0.5516 |
| Cl2 | x | -0.4856 | -0.8778 | -0.2167 | 0.1561 | 0.5524 | 0.0130 |
| Cl2 | y | -0.3178 | -0.0861 | -0.3909 | 0.3239 | 0.2583 | -0.6320 |
| Cl2 | z | 0.8425 | 0.6844 | 0.5340 | -0.1174 | 0.0067 | 0.2409 |
| Cl3 | x | 4.6851 | -0.2382 | 2.4288 | 0.0167 | -0.3980 | 1.7710 |
| Cl3 | y | 1.6129 | 7.3987 | 1.0205 | -1.1256 | -0.3385 | 0.3842 |
| Cl3 | z | -0.3663 | -1.6013 | -2.6233 | 2.0547 | 2.7768 | -0.7861 |
| Cl4 | x | -11.5651 | -6.3806 | -7.1404 | -2.4361 | -1.1755 | -0.5154 |
| Cl4 | y | -1.8189 | -1.2413 | -0.5517 | -1.9851 | -0.9932 | -2.7785 |
| Cl4 | z | -5.5176 | -3.5079 | -7.5681 | -0.8723 | -2.7844 | -0.3897 |
| Cl5 | x | -15.0906 | -5.7711 | -6.6455 | -1.0058 | -2.7529 | -0.7722 |
| Cl5 | y | -2.5862 | -0.7700 | -1.1210 | -1.6312 | 0.1670 | -2.5070 |
| Cl5 | z | -6.0247 | -4.0737 | -7.1029 | -1.1215 | -1.2269 | 0.4969 |
| Cl6 | x | 3.7642 | -0.6686 | 2.2949 | -0.1226 | 0.5104 | 2.0507 |
| Cl6 | y | 1.8856 | 6.7988 | 1.4848 | -0.4651 | -0.2762 | 0.5051 |
| Cl6 | z | 0.5729 | -0.5191 | -2.6965 | 2.4834 | 2.5490 | -0.8577 |
| Cl7 | x | 11.2163 | 6.2974 | 6.9846 | 1.9342 | 1.3498 | 1.0101 |
| Cl7 | y | 2.6271 | 1.6601 | 0.1055 | 2.3582 | 0.4644 | 2.4731 |
| Cl7 | z | 6.5911 | 5.0158 | 8.6663 | 0.4646 | 3.2659 | -0.3410 |
| Cl8 | x | 13.6519 | 5.0282 | 6.0296 | 1.3511 | 4.2436 | 3.7039 |
| Cl8 | y | 5.1686 | 4.8257 | 3.5457 | 1.2931 | 0.8074 | 2.7095 |
| Cl8 | z | 7.5618 | 3.4927 | 7.0813 | 1.5385 | 2.2946 | 1.7780 |
| Cl9 | x | 12.7666 | 4.6166 | 6.2512 | 0.9754 | 4.1100 | 3.3891 |
| Cl9 | y | 4.6227 | 5.3432 | 2.9747 | 1.7155 | 0.2101 | 2.6515 |
| Cl9 | z | 8.6277 | 4.3165 | 8.3350 | 1.3383 | 2.7299 | 1.6058 |
| Cl10 | x | -14.0936 | -4.5774 | -6.1598 | -1.1106 | -4.1260 | -4.1763 |
| Cl10 | y | -5.4491 | -5.8779 | -3.4409 | -1.4906 | -0.4396 | -2.9799 |
| Cl10 | z | -8.5185 | -3.7796 | -7.1469 | -1.7561 | -2.9675 | -1.8559 |
| Cl11 | x | -13.2830 | -4.8381 | -6.2694 | -0.9213 | -3.8027 | -2.9996 |
| Cl11 | y | -4.3070 | -4.2078 | -3.3132 | -1.0432 | -0.6224 | -2.4924 |
| Cl11 | z | -7.0579 | -3.4332 | -6.9251 | -1.4692 | -2.8294 | -1.4513 |
| Cl12 | x | -1.2249 | 0.6962 | -1.0264 | 0.2152 | 1.6417 | -0.6824 |
| Cl12 | y | -0.9633 | -3.8363 | -0.4305 | -0.3265 | -0.9170 | -0.0754 |
| Cl12 | z | 1.5944 | -1.1753 | 1.4045 | -1.2747 | -0.5927 | 0.4420 |
| Cl13 | x | -15.0475 | -5.4288 | -6.8622 | -1.4269 | -3.4919 | -1.8063 |
| Cl13 | y | -2.7417 | -0.8919 | -0.0966 | -2.0996 | 1.0021 | -2.4476 |
| Cl13 | z | -5.8185 | -3.7951 | -6.7658 | -1.0677 | -1.7247 | 0.7845 |
| Cl14 | x | -15.0529 | -8.4247 | -7.4693 | -1.9062 | -3.5701 | -2.8718 |
| Cl14 | y | -2.4554 | -1.9605 | -1.0417 | -0.7680 | -0.7682 | -2.9332 |
| Cl14 | z | -4.7753 | -2.0475 | -3.9492 | -0.9876 | -4.1700 | -1.0774 |
| Cl15 | x | -15.4937 | -6.8568 | -5.7727 | -2.1106 | -3.5410 | -2.1309 |
| Cl15 | y | -3.3090 | -1.7422 | -0.8593 | -1.8272 | -0.3008 | -2.5646 |
| Cl15 | z | -4.5675 | -4.7052 | -5.0757 | -1.4375 | -2.6388 | 0.0842 |
| Cl16 | x | 15.9775 | 8.5122 | 7.5117 | 1.9533 | 3.7043 | 3.3245 |
| Cl16 | y | 2.8028 | 2.1585 | 1.1088 | 0.5844 | 0.7943 | 2.9562 |
| Cl16 | z | 5.0437 | 1.8917 | 3.4654 | 1.0355 | 4.1320 | 1.1843 |
| Cl17 | x | 13.4519 | 7.9422 | 6.7511 | 2.5699 | 4.3518 | 0.6764 |
| Cl17 | y | 1.2114 | 0.0747 | 0.4474 | 1.6204 | 0.6032 | 2.1421 |
| Cl17 | z | 6.8992 | 4.3527 | 7.3246 | 1.2567 | 3.2569 | 0.3232 |
| Cl18 | x | 11.9829 | 6.1908 | 7.7441 | 2.6254 | 2.5284 | 1.1653 |
| Cl18 | y | 2.9476 | 1.7648 | 0.0234 | 2.3429 | 1.3151 | 3.3166 |
| Cl18 | z | 7.2248 | 3.7570 | 8.1074 | 0.2153 | 4.0940 | 0.4918 |
| Cl19 | x | -0.6177 | 0.4321 | -1.1030 | 0.6556 | 1.5535 | -0.8439 |
| Cl19 | y | -1.1671 | -1.1063 | -1.4293 | -1.0420 | 0.6577 | 0.2438 |
| Cl19 | z | 1.4798 | -3.1192 | 0.5750 | -1.9993 | 0.0418 | 1.2995 |
| Cl20 | x | -4.6406 | 0.1714 | -2.3725 | 0.0785 | 0.2276 | -2.0440 |
| Cl20 | y | -2.1412 | -7.1651 | -1.2467 | 0.8225 | 0.4815 | -0.3962 |
| Cl20 | z | 0.2524 | 1.3553 | 2.5079 | -2.0357 | -2.8665 | 0.8569 |
| Cl21 | x | 0.2088 | -1.2290 | 0.4264 | -0.8166 | -0.7117 | 1.1561 |
| Cl21 | y | 2.1290 | 2.7333 | 2.2263 | 0.6685 | -0.7348 | -0.2030 |
| Cl21 | z | -1.1553 | 1.3198 | -1.1458 | 2.0022 | 0.3393 | -0.9683 |
| Cl22 | x | -14.0141 | -6.5989 | -7.6786 | -2.0819 | -5.3979 | -1.8795 |
| Cl22 | y | -1.5255 | -0.9477 | 0.0171 | -1.7607 | -0.9314 | -2.0469 |
| Cl22 | z | -7.3359 | -3.8515 | -8.4416 | -0.4915 | -4.3987 | -0.9629 |
| Cl23 | x | -12.5779 | -7.0183 | -7.5927 | -2.6852 | -1.9630 | -1.0640 |
| Cl23 | y | -2.9818 | -1.9368 | -0.4952 | -2.7683 | -1.3295 | -3.4485 |
| Cl23 | z | -7.3442 | -4.7029 | -8.3584 | -0.4832 | -3.4739 | -0.5162 |
| Cl24 | x | -3.1501 | 0.7826 | -2.6137 | 0.5610 | -0.3046 | -2.0771 |
| Cl24 | y | -2.0399 | -8.0176 | -1.4718 | 0.4906 | 0.6053 | -0.4726 |
| Cl24 | z | -0.1624 | 0.7166 | 3.3903 | -2.3175 | -2.7403 | 1.1660 |
| Cl25 | x | 15.7487 | 6.6065 | 8.0418 | 1.8362 | 2.3052 | 1.3865 |
| Cl25 | y | 2.8044 | 0.4792 | -0.5513 | 1.4733 | -0.3169 | 2.5779 |
| Cl25 | z | 6.0872 | 3.7182 | 6.4576 | 0.8328 | 1.0464 | -0.7285 |
| Cl26 | x | 14.8992 | 5.6836 | 6.7066 | 1.6534 | 2.7032 | 1.6350 |
| Cl26 | y | 2.8262 | 0.8022 | 0.3183 | 2.0572 | -0.8792 | 2.4724 |
| Cl26 | z | 5.5504 | 3.9741 | 6.7039 | 1.1589 | 1.2120 | -0.8371 |
| Cl27 | x | 14.0411 | 6.5720 | 6.1251 | 1.3933 | 3.2711 | 1.9525 |
| Cl27 | y | 2.5255 | 1.1872 | 0.9747 | 1.7417 | 0.5056 | 2.9541 |
| Cl27 | z | 4.1299 | 4.2450 | 4.5293 | 1.0642 | 2.6735 | 0.3573 |
| K1 | x | 0.9568 | 0.5424 | 0.8386 | -0.0214 | -0.1118 | -0.2019 |
| K1 | y | -0.0818 | -0.0592 | 0.4498 | -0.1851 | -0.0313 | -0.1598 |
| K1 | z | 0.1205 | 0.2776 | 0.6748 | 0.2775 | 0.1101 | -0.0919 |
| K2 | x | -0.9669 | -0.2554 | -0.3495 | 0.0683 | -0.5361 | 0.1572 |
| K2 | y | 0.1879 | -0.3946 | -0.4609 | 0.2852 | 0.0591 | 0.0447 |
| K2 | z | -0.3146 | 0.4376 | 0.0338 | -0.2081 | -0.4516 | -0.4304 |
| K3 | x | 1.0271 | 0.0729 | 0.3794 | -0.1150 | 0.4297 | -0.1081 |
| K3 | y | -0.1517 | 0.7812 | 0.7447 | -0.1245 | -0.0752 | -0.1936 |
| K3 | z | 0.2348 | -0.2892 | 0.2264 | 0.3646 | 0.5793 | 0.2560 |
| K4 | x | -0.9199 | 0.0419 | -0.3750 | 0.0779 | -0.3772 | 0.1428 |
| K4 | y | 0.2346 | -0.7074 | -0.7519 | 0.1713 | 0.0237 | 0.2047 |
| K4 | z | -0.2327 | 0.3596 | -0.2556 | -0.3565 | -0.5975 | -0.2951 |
| Cs1 | x | 0.8574 | -0.2830 | 0.5395 | -0.0062 | 0.7781 | -0.6501 |
| Cs1 | y | -0.6243 | 0.9166 | 0.9460 | -0.4768 | 0.0725 | -0.7030 |
| Cs1 | z | 0.6354 | -0.8456 | -0.1563 | 0.3448 | 0.6589 | 0.6660 |
| Cs2 | x | 0.0937 | -0.1499 | 0.1920 | -0.1177 | -0.2926 | -0.1253 |
| Cs2 | y | -0.2026 | -0.2852 | 0.3965 | 0.2290 | -0.1281 | -0.0862 |
| Cs2 | z | -0.0425 | 0.3534 | 0.0857 | 0.4826 | 0.1040 | -0.0766 |
| Cs3 | x | -0.1036 | 0.3269 | -0.0153 | 0.0884 | 0.0829 | 0.0710 |
| Cs3 | y | 0.1675 | 0.3103 | -0.5277 | -0.2285 | 0.1784 | 0.2634 |
| Cs3 | z | -0.0419 | -0.1625 | -0.1209 | -0.4981 | -0.2155 | 0.0175 |
| Au1 | x | -0.6430 | 0.2312 | -0.9567 | -0.4136 | 0.6436 | 0.3694 |
| Au1 | y | 0.2325 | 0.0035 | 0.2531 | -0.3336 | -0.3590 | 0.2121 |
| Au1 | z | -0.0258 | -0.4004 | 0.5099 | 0.3888 | -0.2232 | -0.0764 |
| Au2 | x | 0.4615 | -0.0545 | 0.1879 | 0.2138 | -1.0629 | -0.5147 |
| Au2 | y | -0.5020 | 0.1837 | 0.0942 | 0.4640 | 0.4970 | 0.1189 |
| Au2 | z | -1.1279 | 0.1570 | -0.2107 | -0.4137 | 0.0645 | 0.3799 |
| Hg1 | x | 0.8208 | -1.2187 | 0.3621 | 0.4846 | -0.4990 | -0.1833 |
| Hg1 | y | -0.2383 | 1.6308 | -0.7082 | 0.1301 | 0.7627 | -0.3814 |
| Hg1 | z | -0.1749 | 0.4166 | 0.4023 | -0.6986 | 0.4497 | 0.4684 |
| Hg2 | x | -1.8086 | -1.4115 | -1.0412 | -4.2432 | 1.9090 | 2.9949 |
| Hg2 | y | 3.7552 | -5.6952 | 7.7502 | 0.0710 | -4.8772 | 1.1140 |
| Hg2 | z | 1.6918 | 2.8051 | 0.6761 | 5.6093 | -1.1184 | -4.0604 |
| Hg3 | x | 0.5446 | 1.3736 | -0.1246 | 1.3228 | 0.8806 | -1.0113 |
| Hg3 | y | -1.3189 | 1.2330 | -2.9770 | -0.5668 | 1.7754 | 0.4849 |
| Hg3 | z | 0.8090 | -2.3415 | 1.7395 | -2.2541 | -0.1800 | 1.5882 |
| Hg4 | x | 0.2477 | -1.8629 | 0.3229 | -1.2907 | -0.6604 | 1.1685 |
| Hg4 | y | 1.2940 | -1.0387 | 2.6701 | 1.6067 | -1.5078 | -0.3306 |
| Hg4 | z | -0.7494 | 3.3318 | -1.1197 | 2.2030 | 0.9728 | -1.2583 |
| Hg5 | x | -0.1575 | -0.0516 | 0.0378 | 0.0091 | -0.0852 | -0.0698 |
| Hg5 | y | -0.0666 | -0.2743 | -0.1059 | 0.1665 | 0.0046 | -0.1663 |
| Hg5 | z | -0.0668 | 0.0685 | 0.1718 | -0.0812 | 0.0197 | 0.0056 |
| Hg6 | x | -0.4492 | 0.2369 | -0.3900 | -1.1596 | 0.2449 | 0.7445 |
| Hg6 | y | 0.7564 | -1.3960 | 0.8494 | 0.2466 | -0.9535 | 0.2146 |
| Hg6 | z | -0.6529 | 0.3448 | -0.5521 | 0.9975 | -0.2488 | -0.9562 |
| Hg7 | x | 1.8550 | 2.3409 | 1.7427 | 3.2634 | -1.5208 | -2.6457 |
| Hg7 | y | -3.8095 | 3.3645 | -6.8459 | -1.2032 | 4.2932 | -0.1380 |
| Hg7 | z | -2.2257 | -4.1988 | -2.3053 | -5.1452 | 1.1014 | 3.5009 |
| Hg8 | x | 2.8896 | 2.1589 | 0.9617 | 3.8574 | -1.5452 | -2.8074 |
| Hg8 | y | -3.5517 | 5.3870 | -6.7026 | -0.4293 | 4.6306 | -0.2812 |
| Hg8 | z | -1.9393 | -3.4303 | -0.7293 | -5.3776 | 1.5843 | 3.9746 |
| Hg9 | x | -2.2735 | -2.4735 | -1.7570 | -3.1930 | 1.3328 | 2.5637 |
| Hg9 | y | 3.5079 | -4.1377 | 6.4207 | 1.2189 | -4.1711 | -0.0406 |
| Hg9 | z | 1.9370 | 4.3164 | 1.8690 | 4.8837 | -1.2592 | -3.3993 |

Summing over the atoms with a mode's eigenvector, over the roots of the masses, gives its Raman tensor, in Å²/√amu. A degenerate mode has one for each partner.

| cm⁻¹ | Symmetry | xx | yy | zz | yz | xz | xy |
| --- | --- | --- | --- | --- | --- | --- | --- |
| 16.6 | A | -0.250 | -0.043 | 0.070 | -0.108 | 0.010 | -0.017 |
| 19.5 | A | 0.071 | 0.026 | -0.006 | 0.035 | 0.061 | -0.041 |
| 19.9 | A | 0.149 | 0.064 | -0.172 | 0.060 | 0.019 | 0.191 |
| 22.4 | A | 0.007 | -0.069 | 0.100 | 0.017 | -0.074 | 0.023 |
| 23.0 | A | 0.149 | 0.041 | 0.013 | -0.027 | -0.040 | -0.034 |
| 24.0 | A | -0.061 | 0.084 | -0.021 | 0.020 | 0.040 | -0.059 |
| 24.6 | A | 0.154 | 0.288 | -0.246 | 0.148 | 0.022 | 0.184 |
| 25.5 | A | -0.041 | 0.028 | -0.060 | -0.002 | 0.068 | -0.126 |
| 26.2 | A | -0.038 | -0.103 | 0.046 | 0.032 | -0.027 | -0.042 |
| 26.8 | A | -0.048 | -0.054 | 0.078 | -0.013 | -0.059 | -0.035 |
| 29.2 | A | 0.002 | 0.063 | 0.030 | -0.018 | -0.003 | 0.033 |
| 29.8 | A | 0.131 | 0.049 | -0.032 | 0.121 | 0.118 | 0.052 |
| 31.2 | A | 0.207 | 0.041 | -0.170 | 0.051 | -0.087 | 0.289 |
| 33.5 | A | -0.009 | 0.092 | -0.123 | 0.027 | 0.050 | 0.092 |
| 34.1 | A | 0.253 | 0.273 | -0.360 | 0.144 | -0.009 | 0.367 |
| 35.5 | A | -0.165 | 0.026 | 0.118 | -0.145 | 0.043 | -0.146 |
| 35.7 | A | -0.107 | -0.133 | 0.243 | -0.080 | -0.050 | -0.219 |
| 36.4 | A | -0.227 | 0.062 | 0.099 | -0.099 | 0.107 | -0.272 |
| 36.5 | A | -0.033 | -0.022 | -0.031 | -0.035 | -0.018 | 0.011 |
| 37.8 | A | -0.180 | -0.101 | 0.166 | -0.020 | 0.045 | -0.182 |
| 39.4 | A | -0.181 | 0.316 | -0.202 | 0.095 | 0.235 | -0.177 |
| 40.7 | A | 0.214 | -0.102 | 0.011 | -0.062 | -0.071 | 0.247 |
| 41.0 | A | 0.062 | 0.055 | -0.279 | 0.215 | 0.161 | -0.018 |
| 41.8 | A | 0.130 | -0.080 | -0.052 | -0.047 | -0.150 | 0.470 |
| 42.1 | A | -0.256 | 0.655 | -0.543 | 0.099 | 0.340 | -0.230 |
| 44.0 | A | -0.186 | -0.116 | 0.195 | -0.109 | 0.056 | -0.140 |
| 45.0 | A | 0.083 | -0.077 | -0.071 | -0.020 | 0.004 | -0.157 |
| 46.1 | A | 0.006 | -0.006 | -0.195 | -0.253 | 0.092 | 0.176 |
| 46.4 | A | -0.335 | 0.218 | -0.105 | -0.048 | 0.139 | -0.010 |
| 47.4 | A | 0.487 | 0.038 | -0.175 | 0.286 | -0.084 | 0.081 |
| 47.4 | A | 0.212 | -0.052 | 0.110 | 0.163 | -0.165 | -0.041 |
| 49.4 | A | 0.227 | -0.113 | 0.015 | -0.136 | -0.012 | 0.233 |
| 51.0 | A | 0.055 | 0.270 | -0.453 | 0.173 | -0.066 | 0.301 |
| 52.5 | A | 0.157 | -0.038 | 0.097 | -0.086 | -0.125 | 0.094 |
| 52.8 | A | -0.195 | 0.024 | 0.111 | -0.091 | 0.198 | -0.184 |
| 54.3 | A | -0.409 | -0.346 | -0.100 | -0.624 | 0.411 | -0.103 |
| 54.7 | A | -0.287 | -0.029 | -0.050 | -0.109 | 0.255 | -0.212 |
| 55.9 | A | 0.066 | -0.016 | 0.108 | 0.084 | -0.042 | -0.178 |
| 57.3 | A | 0.073 | -0.049 | -0.034 | -0.022 | 0.093 | -0.137 |
| 58.4 | A | 0.026 | 0.242 | -0.006 | 0.168 | -0.106 | 0.141 |
| 59.1 | A | -0.047 | 0.214 | -0.033 | 0.378 | -0.131 | 0.077 |
| 61.4 | A | -0.090 | 0.121 | 0.037 | 0.090 | -0.163 | -0.065 |
| 63.3 | A | -0.241 | -0.348 | -0.027 | -0.266 | -0.126 | -0.030 |
| 64.9 | A | 0.378 | -0.206 | 0.465 | -0.151 | -0.324 | 0.025 |
| 66.7 | A | 0.557 | -0.169 | -0.027 | -0.035 | -0.134 | 0.447 |
| 67.3 | A | -0.281 | -0.135 | -0.546 | -0.187 | 0.177 | -0.002 |
| 69.5 | A | -0.296 | -0.371 | 0.056 | -0.149 | -0.008 | -0.042 |
| 70.6 | A | 0.184 | 0.319 | -0.210 | 0.295 | 0.138 | -0.062 |
| 70.9 | A | 0.016 | -0.440 | -0.009 | -0.133 | -0.123 | 0.023 |
| 74.2 | A | 0.085 | 0.442 | -0.115 | 0.104 | 0.147 | -0.012 |
| 75.5 | A | -0.171 | -0.202 | 0.049 | 0.051 | 0.250 | -0.335 |
| 76.5 | A | -0.170 | 0.168 | -0.007 | 0.029 | -0.029 | -0.125 |
| 77.9 | A | 0.144 | 0.272 | 0.088 | 0.186 | -0.121 | -0.063 |
| 80.8 | A | 0.033 | -0.498 | 0.158 | 0.303 | 0.068 | -0.452 |
| 81.7 | A | 0.080 | -0.250 | 0.134 | -0.148 | -0.119 | -0.017 |
| 83.5 | A | 0.362 | -0.073 | 0.225 | 0.025 | 0.084 | -0.148 |
| 85.8 | A | 0.182 | 0.307 | 0.013 | -0.164 | -0.243 | 0.210 |
| 86.3 | A | -0.253 | -0.144 | -0.214 | -0.266 | 0.011 | 0.200 |
| 90.6 | A | -0.031 | 0.233 | -0.331 | 0.074 | 0.031 | 0.115 |
| 91.5 | A | -0.009 | 0.439 | -0.057 | 0.193 | 0.268 | -0.249 |
| 92.2 | A | -0.339 | 0.204 | -0.361 | -0.063 | 0.095 | 0.131 |
| 93.3 | A | -0.118 | 0.115 | -0.264 | 0.151 | 0.124 | 0.253 |
| 94.5 | A | 0.250 | -0.150 | -0.186 | -0.046 | -0.134 | 0.116 |
| 95.3 | A | -0.245 | 0.270 | -0.189 | 0.223 | 0.436 | 0.098 |
| 96.7 | A | 0.104 | -0.107 | -0.114 | 0.166 | 0.331 | 0.079 |
| 98.9 | A | 0.526 | -0.824 | -0.047 | 0.180 | 0.339 | 0.094 |
| 100.2 | A | 0.118 | -0.241 | 0.251 | -0.032 | 0.127 | 0.055 |
| 103.0 | A | 0.311 | -0.298 | -0.549 | -0.088 | -0.067 | -0.128 |
| 104.6 | A | 0.262 | -0.071 | -0.058 | 0.109 | 0.035 | 0.218 |
| 105.1 | A | 0.361 | -0.358 | -0.178 | -0.158 | 0.162 | -0.083 |
| 107.4 | A | -0.430 | 0.429 | 0.054 | 0.029 | -0.123 | -0.093 |
| 109.0 | A | -0.638 | -0.342 | 0.539 | -0.047 | 0.122 | 0.083 |
| 109.7 | A | 0.040 | -0.012 | 0.017 | 0.022 | 0.059 | 0.054 |
| 111.6 | A | -0.049 | -0.208 | -0.033 | -0.057 | 0.215 | 0.016 |
| 112.6 | A | 0.516 | -0.076 | -0.726 | -0.059 | 0.085 | -0.218 |
| 115.0 | A | 0.171 | -0.439 | 0.033 | 0.030 | 0.159 | 0.243 |
| 116.5 | A | 0.351 | -0.621 | 0.010 | 0.347 | 0.366 | 0.877 |
| 118.6 | A | -0.249 | 0.094 | 0.168 | 0.003 | -0.015 | -0.405 |
| 119.0 | A | -0.080 | 0.248 | -0.162 | 0.237 | 0.198 | -0.044 |
| 120.4 | A | -0.010 | 0.012 | -0.146 | 0.038 | 0.074 | -0.044 |
| 120.9 | A | -0.405 | 0.028 | 0.338 | -0.120 | -0.012 | -0.387 |
| 123.5 | A | -0.381 | -0.113 | 0.446 | -0.354 | -0.194 | -0.249 |
| 124.0 | A | 0.214 | -0.170 | 0.060 | 0.063 | -0.157 | 0.376 |
| 126.2 | A | 0.053 | 0.157 | -0.026 | -0.401 | -0.027 | -0.219 |
| 128.7 | A | -0.078 | 0.146 | 0.107 | 0.058 | 0.115 | -0.195 |
| 130.0 | A | -0.007 | -0.377 | -0.013 | 0.006 | -0.104 | -0.071 |
| 132.0 | A | 0.200 | 0.425 | -0.062 | 0.119 | -0.153 | 0.038 |
| 133.2 | A | -0.006 | 0.118 | -0.012 | 0.293 | -0.032 | -0.041 |
| 135.5 | A | -0.307 | 0.233 | -0.025 | -0.133 | 0.180 | -0.301 |
| 136.3 | A | -0.065 | -0.288 | 0.258 | -0.360 | 0.194 | -0.122 |
| 137.5 | A | 0.169 | -0.027 | -0.292 | 0.082 | 0.498 | -0.022 |
| 138.9 | A | -0.117 | -0.147 | -0.013 | -0.108 | 0.045 | -0.147 |
| 140.0 | A | -0.142 | 0.091 | 0.215 | 0.031 | 0.024 | -0.208 |
| 141.5 | A | -0.305 | 0.044 | 0.265 | -0.191 | 0.196 | -0.205 |
| 141.9 | A | 0.082 | 0.004 | -0.117 | -0.081 | -0.122 | -0.019 |
| 143.2 | A | 0.095 | -0.128 | 0.068 | -0.079 | -0.113 | 0.043 |
| 144.9 | A | -0.171 | -0.072 | 0.420 | -0.288 | -0.218 | -0.016 |
| 147.5 | A | -0.326 | 0.434 | -0.349 | 0.415 | 0.225 | -0.176 |
| 149.7 | A | 0.130 | -0.184 | 0.146 | -0.244 | -0.177 | -0.044 |
| 150.0 | A | -0.297 | 0.430 | -0.035 | 0.359 | -0.427 | -0.134 |
| 155.6 | A | 0.007 | 0.292 | -0.062 | 0.020 | -0.067 | -0.048 |
| 157.2 | A | 0.115 | 0.290 | 0.059 | -0.136 | 0.235 | 0.218 |
| 157.4 | A | 0.182 | -0.234 | 0.186 | 0.185 | -0.233 | -0.059 |
| 160.5 | A | 0.155 | 0.112 | 0.015 | 0.076 | 0.168 | 0.205 |
| 163.6 | A | 0.005 | 0.267 | -0.010 | -0.060 | -0.042 | 0.003 |
| 166.2 | A | 0.035 | -0.127 | -0.088 | 0.231 | 0.022 | -0.006 |
| 168.9 | A | -0.214 | 0.063 | 0.057 | -0.261 | 0.042 | -0.003 |
| 171.4 | A | -0.010 | -0.082 | -0.157 | -0.127 | -0.053 | -0.024 |
| 174.8 | A | 0.070 | 0.031 | 0.083 | -0.017 | -0.017 | 0.251 |
| 180.1 | A | -0.044 | -0.039 | 0.050 | 0.140 | -0.028 | 0.035 |
| 264.6 | A | -0.736 | -0.449 | -0.551 | -0.167 | 0.086 | 0.013 |
| 270.2 | A | -0.994 | -0.493 | -0.764 | -0.136 | -0.197 | 0.025 |
| 275.2 | A | -2.267 | -0.999 | -1.554 | -0.383 | -0.549 | -0.215 |
| 279.2 | A | 4.040 | 1.962 | 2.928 | 0.699 | 0.775 | 0.026 |
| 288.0 | A | 2.829 | 1.535 | 1.539 | 0.483 | 0.783 | 0.125 |
| 295.9 | A | -1.294 | -0.735 | -0.481 | -0.101 | -0.411 | 0.084 |
| 298.5 | A | -1.188 | -0.491 | -0.953 | -0.158 | -0.580 | 0.110 |
| 302.1 | A | -1.885 | -1.074 | -1.272 | -0.233 | -0.506 | -0.264 |
| 306.3 | A | 9.133 | 4.914 | 5.554 | 1.146 | 2.464 | 1.950 |
| 313.3 | A | 0.983 | -0.130 | 0.411 | 0.425 | 0.676 | 0.168 |
| 317.3 | A | 0.303 | -0.902 | -0.058 | 0.460 | 0.620 | -0.026 |
| 321.0 | A | -0.295 | -0.243 | -0.230 | -0.082 | -0.085 | -0.074 |
| 326.8 | A | -0.302 | -0.163 | -0.156 | -0.044 | -0.124 | -0.098 |
| 328.3 | A | 0.131 | -0.259 | -0.279 | -0.105 | -0.101 | -0.053 |
| 331.6 | A | -0.120 | 0.095 | -0.066 | -0.035 | -0.135 | 0.048 |
| 332.1 | A | -0.727 | -0.095 | -0.110 | 0.044 | -0.094 | -0.010 |
| 335.5 | A | -0.063 | -0.033 | 0.074 | 0.050 | 0.066 | -0.011 |
| 339.5 | A | 0.054 | 0.204 | 0.433 | 0.061 | 0.226 | -0.048 |
| 350.5 | A | 0.386 | 0.162 | 0.460 | 0.064 | 0.334 | 0.047 |
| 354.4 | A | -0.802 | -0.299 | -0.618 | -0.115 | -0.439 | -0.203 |
| 356.3 | A | 0.350 | 0.228 | 0.311 | 0.067 | 0.120 | 0.119 |
| 360.5 | A | -0.299 | -0.166 | -0.011 | -0.034 | 0.031 | -0.138 |

#### The lines of a powder

A powder sees only a tensor's mean a and its anisotropy γ, summed in squares over any partners. The activity, here for each primitive cell, is 45a² + 7γ², and the depolarisation ratio is 3γ²/(45a² + 4γ²), which is 0.75 unless the mode keeps the whole symmetry. For the strongest line, at 306 cm⁻¹ (A), a² = 42.6928 and γ² = 49.0739 Å⁴/amu, so 45a² + 7γ² = 2264.69. A line's area is the activity times (ν₀ − ν)⁴ (n + 1)/ν, where ν₀ is the laser's 18,797 cm⁻¹ and n is the mode's occupation, here 0.299 at 300 K. These modes include polar ones. Light that is sent straight back makes a wave along its own path, whose field mixes those modes and moves some of their scattering to other frequencies. So the waves were found for 300 directions, and each one's scattering was shared among the modes that it is made of, with a weight of 1/(1 + (Δ/15 cm⁻¹)⁴) for its distance Δ from each. That usually lowers a polar line's activity, and mixing can raise it. The depolarisation ratios are those of the plain tensors. For this line the activity that is seen becomes 2264.72. As the share of the light that is sent straight back, this line's is 504 × 10⁻⁹ per cm and steradian.

| cm⁻¹ | Symmetry | a² | γ² | Activity (Å⁴/amu) | Activity seen | Depolarisation | Area (strongest = 100) | Kinetic energy and motion |
| --- | --- | --- | --- | --- | --- | --- | --- | --- |
| 16.6 | A | 0.0055 | 0.115 | 1.06 | 1.07 | 0.49 | 9.4 | Hg 63%, Cl 25% |
| 19.5 | A | 0.0009 | 0.0244 | 0.212 | 0.235 | 0.53 | 1.5 | Hg 53%, Cl 25% |
| 19.9 | A | 0.0002 | 0.204 | 1.44 | 1.40 | 0.74 | 8.5 | Hg 51%, Cl 23% |
| 22.4 | A | 0.0002 | 0.0403 | 0.289 | 0.313 | 0.72 | 1.5 | Hg 60%, Cl 19% |
| 23.0 | A | 0.0046 | 0.0260 | 0.390 | 0.376 | 0.25 | 1.7 | Hg 43%, Cl 24%, Cs 17% |
| 24.0 | A | 0 | 0.0334 | 0.234 | 0.498 | 0.75 | 2.1 | Hg 44%, Cl 22%, Au 20% |
| 24.6 | A | 0.0043 | 0.401 | 3.00 | 2.80 | 0.67 | 11.3 | Hg 40%, Cl 22%, Cs 21% |
| 25.5 | A | 0.0006 | 0.0677 | 0.501 | 0.419 | 0.68 | 1.6 | Au 38%, Hg 28%, Cl 25% |
| 26.2 | A | 0.0010 | 0.0271 | 0.236 | 0.286 | 0.53 | 1.0 | Hg 48%, Cs 26%, Cl 18% |
| 26.8 | A | 0.0001 | 0.0315 | 0.223 | 0.206 | 0.73 | 0.7 | Hg 63%, Cl 21% |
| 29.2 | A | 0.0010 | 0.0071 | 0.0941 | 0.110 | 0.29 | 0.3 | Hg 55%, Cl 25% |
| 29.8 | A | 0.0024 | 0.114 | 0.906 | 0.894 | 0.60 | 2.5 | Hg 42%, Cs 28%, Cl 18% |
| 31.2 | A | 0.0007 | 0.388 | 2.75 | 2.66 | 0.74 | 6.8 | Hg 45%, Cl 27% |
| 33.5 | A | 0.0002 | 0.0699 | 0.497 | 1.08 | 0.73 | 2.4 | Hg 57%, Cl 18%, Au 15% |
| 34.1 | A | 0.0031 | 0.856 | 6.13 | 5.54 | 0.72 | 11.9 | Hg 51%, Cl 23%, Cs 19% |
| 35.5 | A | 0 | 0.195 | 1.37 | 1.83 | 0.75 | 3.6 | Hg 53%, Cl 18%, Cs 16% |
| 35.7 | A | 0 | 0.302 | 2.11 | 1.92 | 0.75 | 3.8 | Hg 68%, Cl 16% |
| 36.4 | A | 0.0005 | 0.382 | 2.70 | 2.02 | 0.74 | 3.8 | Hg 58%, Cl 23% |
| 36.5 | A | 0.0008 | 0.0051 | 0.0725 | 0.803 | 0.26 | 1.5 | Hg 54%, Cs 20% |
| 37.8 | A | 0.0015 | 0.205 | 1.50 | 1.87 | 0.69 | 3.3 | Hg 36%, Cs 26%, Cl 17% |
| 39.4 | A | 0.0005 | 0.544 | 3.83 | 5.09 | 0.74 | 8.3 | Hg 69%, Cl 21% |
| 40.7 | A | 0.0017 | 0.287 | 2.08 | 1.82 | 0.70 | 2.8 | Hg 55%, Cl 16%, Cs 16% |
| 41.0 | A | 0.0029 | 0.331 | 2.45 | 3.35 | 0.68 | 5.0 | Hg 48%, Au 25%, Cl 22% |
| 41.8 | A | 0 | 0.775 | 5.42 | 4.81 | 0.75 | 7.0 | Hg 58%, Cl 22% |
| 42.1 | A | 0.0023 | 1.71 | 12.1 | 10.2 | 0.74 | 14.6 | Hg 69% |
| 44.0 | A | 0.0013 | 0.227 | 1.65 | 1.57 | 0.71 | 2.1 | Hg 59%, Cl 24% |
| 45.0 | A | 0.0005 | 0.100 | 0.724 | 0.818 | 0.71 | 1.0 | Hg 54%, Cs 21%, Cl 19% |
| 46.1 | A | 0.0042 | 0.348 | 2.63 | 2.69 | 0.66 | 3.2 | Hg 45%, Cl 25%, Cs 19% |
| 46.4 | A | 0.0055 | 0.297 | 2.32 | 3.46 | 0.62 | 4.1 | Hg 47%, Cl 22%, Cs 19% |
| 47.4 | A | 0.0136 | 0.629 | 5.01 | 3.91 | 0.60 | 4.5 | Cl 43%, Hg 35% |
| 47.4 | A | 0.0081 | 0.219 | 1.90 | 2.16 | 0.53 | 2.5 | Hg 57%, Cl 20%, Cs 15% |
| 49.4 | A | 0.0019 | 0.306 | 2.23 | 2.95 | 0.70 | 3.1 | Hg 46%, Cl 21%, Cs 17% |
| 51.0 | A | 0.0018 | 0.787 | 5.59 | 4.33 | 0.73 | 4.3 | Hg 39%, Cl 30%, Cs 19% |
| 52.5 | A | 0.0052 | 0.125 | 1.11 | 1.05 | 0.51 | 1.0 | Cs 39%, Cl 29%, Hg 26% |
| 52.8 | A | 0.0004 | 0.319 | 2.25 | 2.90 | 0.74 | 2.7 | Hg 33%, Cl 33% |
| 54.3 | A | 0.0814 | 1.79 | 16.2 | 15.0 | 0.50 | 13.2 | Hg 36%, Cl 30%, Cs 18% |
| 54.7 | A | 0.0149 | 0.428 | 3.67 | 3.43 | 0.54 | 3.0 | Hg 35%, Cl 30%, Cs 21% |
| 55.9 | A | 0.0028 | 0.134 | 1.06 | 1.36 | 0.61 | 1.1 | Hg 27%, Au 26%, Cl 23% |
| 57.3 | A | 0 | 0.0977 | 0.684 | 1.49 | 0.75 | 1.2 | Hg 34%, Cl 30%, Cs 27% |
| 58.4 | A | 0.0076 | 0.232 | 1.97 | 2.09 | 0.55 | 1.6 | Cl 62%, Hg 18% |
| 59.1 | A | 0.0020 | 0.562 | 4.02 | 3.72 | 0.72 | 2.8 | Cl 40%, Hg 40% |
| 61.4 | A | 0.0005 | 0.151 | 1.08 | 1.33 | 0.72 | 0.9 | Cl 57%, Cs 18%, Hg 18% |
| 63.3 | A | 0.0422 | 0.342 | 4.29 | 4.38 | 0.31 | 2.9 | Cl 51%, Hg 19%, K 19% |
| 64.9 | A | 0.0452 | 0.783 | 7.52 | 8.76 | 0.45 | 5.5 | Cl 49%, Cs 17%, Hg 15% |
| 66.7 | A | 0.0145 | 1.10 | 8.35 | 7.37 | 0.65 | 4.4 | Cl 57% |
| 67.3 | A | 0.103 | 0.330 | 6.94 | 5.21 | 0.17 | 3.1 | Cl 48%, Hg 18%, K 16% |
| 69.5 | A | 0.0415 | 0.228 | 3.46 | 4.33 | 0.25 | 2.4 | Cl 43%, Hg 28% |
| 70.6 | A | 0.0095 | 0.557 | 4.33 | 4.89 | 0.63 | 2.6 | Cl 71% |
| 70.9 | A | 0.0208 | 0.297 | 3.02 | 2.59 | 0.42 | 1.4 | Cl 42%, Hg 33% |
| 74.2 | A | 0.0189 | 0.336 | 3.21 | 3.31 | 0.46 | 1.6 | Cl 48%, K 25%, Hg 16% |
| 75.5 | A | 0.0117 | 0.589 | 4.65 | 4.35 | 0.61 | 2.1 | Cl 55%, Cs 19% |
| 76.5 | A | 0 | 0.138 | 0.963 | 1.30 | 0.75 | 0.6 | Cl 47%, K 20%, Hg 18% |
| 77.9 | A | 0.0282 | 0.186 | 2.57 | 2.22 | 0.28 | 1.0 | Cl 48%, Hg 27% |
| 80.8 | A | 0.0104 | 1.27 | 9.33 | 9.30 | 0.69 | 3.9 | Cl 61%, K 16% |
| 81.7 | A | 0.0001 | 0.239 | 1.68 | 2.39 | 0.75 | 1.0 | Cl 43%, K 43% |
| 83.5 | A | 0.0293 | 0.237 | 2.98 | 3.04 | 0.31 | 1.2 | Cl 70% |
| 85.8 | A | 0.0279 | 0.455 | 4.44 | 4.10 | 0.44 | 1.5 | Cl 68%, K 16% |
| 86.3 | A | 0.0414 | 0.342 | 4.26 | 3.91 | 0.32 | 1.5 | Cl 69%, K 21% |
| 90.6 | A | 0.0018 | 0.298 | 2.17 | 2.20 | 0.70 | 0.8 | Cl 67%, K 24% |
| 91.5 | A | 0.0155 | 0.738 | 5.86 | 5.40 | 0.61 | 1.8 | Cl 73%, K 19% |
| 92.2 | A | 0.0274 | 0.397 | 4.01 | 5.22 | 0.42 | 1.7 | Cl 54%, K 27% |
| 93.3 | A | 0.0080 | 0.416 | 3.27 | 3.20 | 0.62 | 1.0 | Cl 73%, K 18% |
| 94.5 | A | 0.0008 | 0.276 | 1.97 | 2.32 | 0.73 | 0.7 | Cl 63%, K 25% |
| 95.3 | A | 0.0030 | 0.988 | 7.05 | 6.30 | 0.73 | 2.0 | Cl 74%, K 16% |
| 96.7 | A | 0.0015 | 0.475 | 3.40 | 4.46 | 0.72 | 1.4 | Cl 76%, K 16% |
| 98.9 | A | 0.0132 | 1.85 | 13.5 | 10.7 | 0.69 | 3.1 | Cl 81% |
| 100.2 | A | 0.0018 | 0.255 | 1.87 | 3.52 | 0.70 | 1.0 | Cl 70% |
| 103.0 | A | 0.0319 | 0.673 | 6.15 | 5.72 | 0.49 | 1.6 | Cl 75% |
| 104.6 | A | 0.0020 | 0.289 | 2.11 | 2.63 | 0.70 | 0.7 | Cl 74%, K 17% |
| 105.1 | A | 0.0034 | 0.594 | 4.31 | 3.64 | 0.70 | 1.0 | Cl 81% |
| 107.4 | A | 0.0003 | 0.630 | 4.42 | 4.23 | 0.75 | 1.1 | Cl 69%, K 23% |
| 109.0 | A | 0.0216 | 1.20 | 9.36 | 8.03 | 0.62 | 2.0 | Cl 75% |
| 109.7 | A | 0.0002 | 0.0228 | 0.170 | 2.11 | 0.68 | 0.5 | Cl 85% |
| 111.6 | A | 0.0093 | 0.177 | 1.66 | 2.85 | 0.47 | 0.7 | Cl 90% |
| 112.6 | A | 0.0091 | 1.33 | 9.74 | 7.86 | 0.70 | 1.8 | Cl 90% |
| 115.0 | A | 0.0061 | 0.562 | 4.21 | 8.53 | 0.67 | 1.9 | Cl 75%, K 19% |
| 116.5 | A | 0.0075 | 3.80 | 26.9 | 21.7 | 0.73 | 4.7 | Cl 84% |
| 118.6 | A | 0 | 0.641 | 4.49 | 3.92 | 0.75 | 0.8 | Cl 84% |
| 119.0 | A | 0 | 0.433 | 3.03 | 3.80 | 0.75 | 0.8 | Cl 85% |
| 120.4 | A | 0.0023 | 0.0486 | 0.443 | 2.52 | 0.49 | 0.5 | Cl 82% |
| 120.9 | A | 0.0002 | 0.912 | 6.39 | 5.58 | 0.75 | 1.1 | Cl 70%, K 19% |
| 123.5 | A | 0.0003 | 1.21 | 8.47 | 6.76 | 0.75 | 1.3 | Cl 86% |
| 124.0 | A | 0.0012 | 0.623 | 4.42 | 4.57 | 0.73 | 0.9 | Cl 77%, K 20% |
| 126.2 | A | 0.0038 | 0.653 | 4.74 | 4.15 | 0.70 | 0.8 | Cl 80%, K 16% |
| 128.7 | A | 0.0034 | 0.207 | 1.60 | 2.65 | 0.63 | 0.5 | Cl 84% |
| 130.0 | A | 0.0176 | 0.183 | 2.07 | 2.17 | 0.36 | 0.4 | Cl 67%, K 31% |
| 132.0 | A | 0.0353 | 0.295 | 3.65 | 3.04 | 0.32 | 0.5 | Cl 79% |
| 133.2 | A | 0.0011 | 0.282 | 2.02 | 1.98 | 0.72 | 0.3 | Cl 86% |
| 135.5 | A | 0.0011 | 0.642 | 4.54 | 3.99 | 0.74 | 0.7 | Cl 81%, K 16% |
| 136.3 | A | 0.0010 | 0.772 | 5.45 | 5.68 | 0.74 | 0.9 | Cl 79%, K 16% |
| 137.5 | A | 0.0025 | 0.926 | 6.59 | 6.70 | 0.73 | 1.1 | Cl 91% |
| 138.9 | A | 0.0085 | 0.121 | 1.23 | 1.82 | 0.42 | 0.3 | Cl 80%, K 18% |
| 140.0 | A | 0.0030 | 0.233 | 1.77 | 2.28 | 0.66 | 0.4 | Cl 83% |
| 141.5 | A | 0 | 0.600 | 4.20 | 2.51 | 0.75 | 0.4 | Cl 77%, K 21% |
| 141.9 | A | 0.0001 | 0.0962 | 0.678 | 1.14 | 0.74 | 0.2 | Cl 84% |
| 143.2 | A | 0.0001 | 0.107 | 0.757 | 1.58 | 0.74 | 0.2 | Cl 85% |
| 144.9 | A | 0.0035 | 0.694 | 5.01 | 4.70 | 0.71 | 0.7 | Cl 93% |
| 147.5 | A | 0.0064 | 1.36 | 9.79 | 8.14 | 0.71 | 1.2 | Cl 91% |
| 149.7 | A | 0.0009 | 0.382 | 2.72 | 4.04 | 0.73 | 0.6 | Cl 90% |
| 150.0 | A | 0.0011 | 1.40 | 9.81 | 9.32 | 0.74 | 1.3 | Cl 92% |
| 155.6 | A | 0.0063 | 0.127 | 1.17 | 1.24 | 0.48 | 0.2 | Cl 93% |
| 157.2 | A | 0.0240 | 0.407 | 3.93 | 3.45 | 0.45 | 0.4 | Cl 80%, K 19% |
| 157.4 | A | 0.0020 | 0.450 | 3.24 | 3.29 | 0.71 | 0.4 | Cl 86% |
| 160.5 | A | 0.0088 | 0.244 | 2.10 | 1.90 | 0.53 | 0.2 | Cl 75%, K 22% |
| 163.6 | A | 0.0076 | 0.0886 | 0.963 | 1.28 | 0.38 | 0.2 | Cl 91% |
| 166.2 | A | 0.0036 | 0.183 | 1.44 | 1.33 | 0.61 | 0.2 | Cl 87% |
| 168.9 | A | 0.0010 | 0.285 | 2.04 | 1.93 | 0.72 | 0.2 | Cl 84%, K 15% |
| 171.4 | A | 0.0069 | 0.0751 | 0.836 | 0.881 | 0.37 | 0.1 | Cl 95% |
| 174.8 | A | 0.0037 | 0.193 | 1.52 | 1.29 | 0.62 | 0.1 | Cl 78%, K 21% |
| 180.1 | A | 0.0001 | 0.0731 | 0.517 | 0.572 | 0.74 | 0.1 | Cl 62%, K 37% |
| 264.6 | A | 0.335 | 0.170 | 16.3 | 16.4 | 0.03 | 0.9 | Cl 100%; stretches Hg–Cl |
| 270.2 | A | 0.563 | 0.362 | 27.9 | 27.4 | 0.04 | 1.5 | Cl 99%; stretches Hg–Cl |
| 275.2 | A | 2.58 | 2.70 | 135 | 136 | 0.06 | 7.1 | Cl 99%; stretches Hg–Cl |
| 279.2 | A | 8.86 | 6.51 | 444 | 444 | 0.05 | 22.6 | Cl 100%; stretches Hg–Cl |
| 288.0 | A | 3.87 | 4.25 | 204 | 204 | 0.07 | 9.9 | Cl 100%; stretches Hg–Cl |
| 295.9 | A | 0.700 | 1.08 | 39.1 | 39.0 | 0.09 | 1.8 | Cl 100%; stretches Hg–Cl |
| 298.5 | A | 0.770 | 1.50 | 45.1 | 45.1 | 0.11 | 2.1 | Cl 99%; stretches Hg–Cl |
| 302.1 | A | 1.99 | 1.67 | 101 | 101 | 0.05 | 4.6 | Cl 99%; stretches Hg–Cl |
| 306.3 | A | 42.7 | 49.1 | 2265 | 2265 | 0.07 | 100.0 | Cl 100%; stretches Hg–Cl |
| 313.3 | A | 0.177 | 2.93 | 28.5 | 28.4 | 0.45 | 1.2 | Cl 100%; stretches Au–Cl |
| 317.3 | A | 0.0481 | 2.94 | 22.7 | 22.8 | 0.63 | 1.0 | Cl 100%; stretches Au–Cl |
| 321.0 | A | 0.0655 | 0.0619 | 3.38 | 3.05 | 0.06 | 0.1 | Cl 77%, Hg 23%; stretches Hg–Cl |
| 326.8 | A | 0.0429 | 0.101 | 2.64 | 2.62 | 0.13 | 0.1 | Cl 77%, Hg 23%; stretches Hg–Cl |
| 328.3 | A | 0.0184 | 0.232 | 2.45 | 2.31 | 0.40 | 0.1 | Cl 78%, Hg 22%; stretches Hg–Cl |
| 331.6 | A | 0.0009 | 0.103 | 0.762 | 2.23 | 0.68 | 0.1 | Cl 75%, Au 20%; stretches Au–Cl |
| 332.1 | A | 0.0964 | 0.423 | 7.30 | 5.70 | 0.21 | 0.2 | Cl 76%, Hg 19%; stretches Hg–Cl |
| 335.5 | A | 0.0001 | 0.0363 | 0.257 | 0.605 | 0.74 | 0.0 | Cl 75%, Au 24%; stretches Au–Cl |
| 339.5 | A | 0.0531 | 0.281 | 4.35 | 4.48 | 0.24 | 0.2 | Cl 77%, Hg 23%; stretches Hg–Cl |
| 350.5 | A | 0.113 | 0.425 | 8.06 | 7.93 | 0.19 | 0.3 | Cl 75%, Hg 24%; stretches Hg–Cl |
| 354.4 | A | 0.328 | 0.937 | 21.3 | 20.7 | 0.15 | 0.7 | Cl 76%, Hg 24%; stretches Hg–Cl |
| 356.3 | A | 0.0881 | 0.111 | 4.74 | 4.58 | 0.08 | 0.2 | Cl 77%, Hg 23%; stretches Hg–Cl |
| 360.5 | A | 0.0252 | 0.125 | 2.01 | 2.05 | 0.23 | 0.1 | Cl 77%, Hg 23%; stretches Hg–Cl |

The Raman tensors are static ones, which hold for a laser well below the crystal's electronic transitions. On its k-mesh, r²SCAN+rVV10 gives a gap of 2.69 eV and a smallest direct gap of 2.72 eV. The r²SCAN run for the field gives a gap of 2.70 eV on its own mesh. The laser's 2.33 eV is 0.36 eV below the smallest calculated gap, where the approach to resonance can already strengthen some lines more than others.

These gaps are only a guide to where absorption starts, since semilocal functionals tend to make gaps too small, a k-mesh can miss the band edges, and excitons are left out. The modes' frequencies and symmetries don't depend on the laser, but the strengths are those of scattering far from resonance, and a spectrum measured with this laser may have different ones.

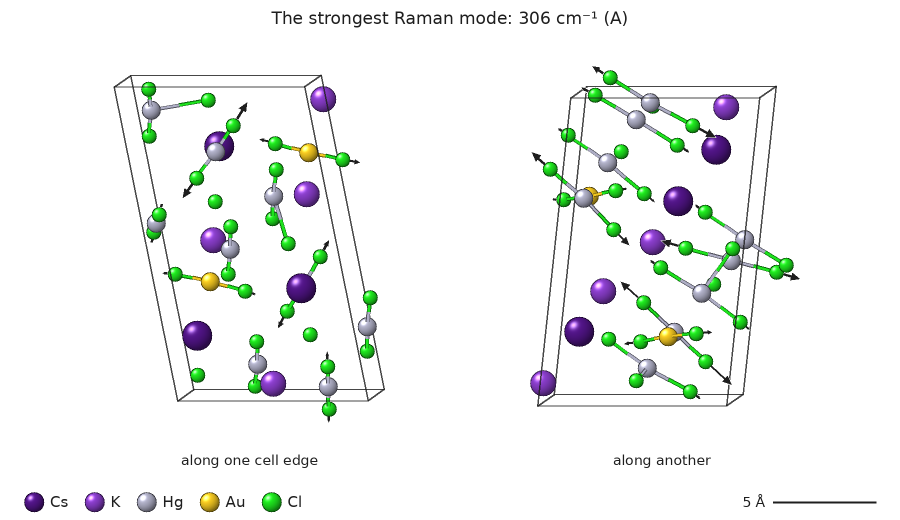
The strongest Raman mode of ordering F1-4 (P1), at 306 cm⁻¹ (A). Its kinetic energy and motion: Cl 100%; stretches Hg–Cl. The arrows give the atoms' displacements, much enlarged and seen along two edges of the cell. Those under 15% of the largest are left out.

With each line a Lorentzian of 6 cm⁻¹, an assumed width, the spectrum's peaks are as follows, in % of the tallest.

| cm⁻¹ | Height |
| --- | --- |
| 24 | 28.0 |
| 36 | 40.7 |
| 42 | 48.4 |
| 54 | 31.2 |
| 66 | 20.1 |
| 81 | 10.5 |
| 93 | 10.0 |
| 116 | 10.4 |
| 137 | 4.5 |
| 148 | 3.8 |
| 156 | 2.1 |
| 279 | 27.0 |
| 288 | 15.5 |
| 306 | 100.0 |
| 354 | 1.5 |

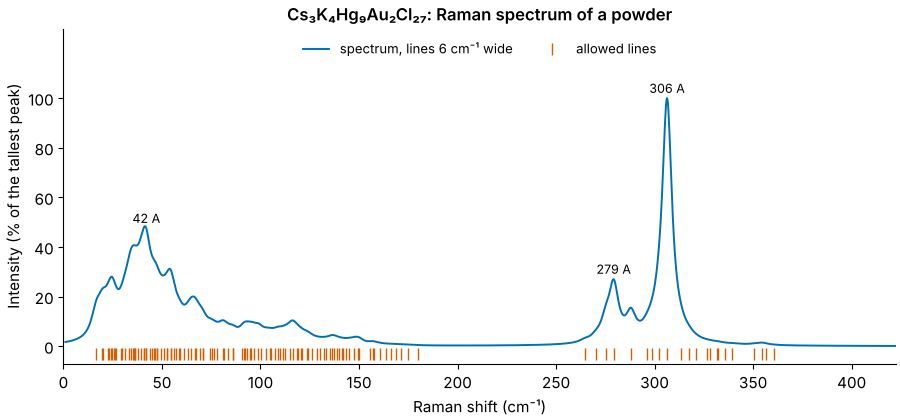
The Stokes Raman spectrum of a powder of ordering F1-4 (P1), for a laser at 532 nm and 300 K, with resonance left out, with an assumed width of 6 cm⁻¹. The ticks mark every real line that symmetry allows.

#### Error bars

The program's bound of 0.302 Å² is 2% of the largest slope, 16 Å². An area goes as a slope's square, so the strongest lines' areas are within about 4%, and weak lines' less well.

The error bars are numerical, and rounded up. They leave out the functional's own error, which is usually the larger, and all effects of temperature.

### The polymorph's average

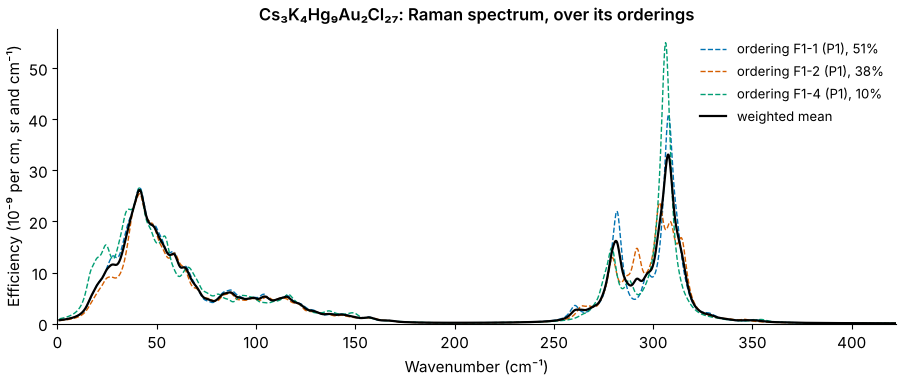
The Raman spectrum of each ordering that was calculated, with the share of the polymorph that it stands for at 300 K, and their mean, weighted by those shares alone. Real disorder would also widen the lines.

```
Our DFT code, r²SCAN, the Raman tensors by third-order perturbation theory: 45 atoms (P1 at rest), 3×3×2 k-points, 500 eV, 8.2 min on one NVIDIA GB200 GPU
Our DFT code, r²SCAN, ε∞ of a frozen mode: 45 atoms (P1 at rest), 2×2×2 k-points, 500 eV, 97 s (median of 264 runs) on one NVIDIA H100 GPU
Our DFT code, r²SCAN, ε∞ of a frozen mode, from a finer mesh: 45 atoms (P1 at rest), 3×3×2 k-points, 500 eV, 173 s (median of 4 runs) on one NVIDIA H100 GPU
Our DFT code, r²SCAN, the Raman tensors by third-order perturbation theory: 45 atoms (P1 at rest), 3×3×2 k-points, 500 eV, 7.8 min on one NVIDIA GB200 GPU
```

### Limits

The polarisability is the static one. Widths are assumed, and overtones and longitudinal lines are left out.
